# Simulated properties of CrGaPRu3O9, polymorph S34 (part 2 of 3)

The nominal charges in CrGaPRu3O9 are Cr +3, Ga +3, P +3, Ru +3 and O -2. A structure search gave the polymorphs and their orderings their names. “The learned potential” is the interatomic potential of that search. PET-MAD and PET-OMat are open learned potentials, and are named wherever they're used. Our DFT code, like VASP, is a plane-wave DFT code. These logs supplement a report on the compound, whose other calculations supply the inputs that aren't derived here.

## Molecular dynamics of CrGaPRu3O9, polymorph S34

Classical molecular dynamics in a learned interatomic potential, by velocity Verlet with stochastic rescaling of the velocities and of the cell, which sample the constant-temperature, constant-pressure ensemble. It asks whether the structure survives heat, where it melts, and how its atoms move. The nuclei are classical, which overstates the heat capacity and the expansion of light or stiffly bound atoms near room temperature, and understates their motion. The potential has no explicit electrons or spins. The runs last tens of picoseconds in small boxes, so surviving them shows that nothing happens quickly, and says nothing of slow decomposition.

### The box

Relaxed again in the learned potential, the cell has 30 atoms, with a = 5.709, b = 6.994 and c = 8.735 Å, α = 70.3°, β = 80.0° and γ = 66.3°. Its volume is 10.012 Å³ per atom, 1.1% less than in r²SCAN+rVV10. This is the smallest cell with its shortest edges, and all directions below refer to it.

| Atom | Element | x | y | z |
| --- | --- | --- | --- | --- |
| 1 | O | 0.9734 | 0.9879 | 0.0356 |
| 2 | O | 0.8731 | 0.9969 | 0.3205 |
| 3 | O | 0.2039 | 0.3328 | 0.4319 |
| 4 | O | 0.3072 | 0.6793 | 0.2665 |
| 5 | O | 0.8244 | 0.6519 | 0.2587 |
| 6 | O | 0.6638 | 0.3369 | 0.4472 |
| 7 | O | 0.3846 | 0.0052 | 0.3250 |
| 8 | O | 0.4504 | 0.0053 | 0.0277 |
| 9 | O | 0.8933 | 0.3059 | 0.7524 |
| 10 | O | 0.9745 | 0.6546 | 0.5907 |
| 11 | O | 0.5117 | 0.6350 | 0.5966 |
| 12 | O | 0.3474 | 0.3177 | 0.7707 |
| 13 | O | 0.7099 | 0.9851 | 0.7726 |
| 14 | O | 0.1395 | 0.9945 | 0.5829 |
| 15 | O | 0.5416 | 0.3111 | 0.0946 |
| 16 | O | 0.6409 | 0.6455 | 0.9408 |
| 17 | O | 0.1829 | 0.6423 | 0.9173 |
| 18 | O | 0.0170 | 0.3358 | 0.1038 |
| 19 | P | 0.4282 | 0.0481 | 0.8440 |
| 20 | P | 0.3635 | 0.0631 | 0.4846 |
| 21 | Cr | 0.6872 | 0.9839 | 0.1731 |
| 22 | Cr | 0.1552 | 0.0096 | 0.1813 |
| 23 | Ga | 0.8329 | 0.5003 | 0.5036 |
| 24 | Ga | 0.3231 | 0.5374 | 0.5083 |
| 25 | Ru | 0.6459 | 0.4927 | 0.1848 |
| 26 | Ru | 0.5470 | 0.4696 | 0.8447 |
| 27 | Ru | 0.9805 | 0.4900 | 0.8484 |
| 28 | Ru | 0.1987 | 0.4960 | 0.1746 |
| 29 | Ru | 0.7642 | 0.0069 | 0.5351 |
| 30 | Ru | 0.0793 | 0.9834 | 0.8189 |

It was repeated 3×2×2 times, which gives 360 atoms and a box 12.2 Å wide at its narrowest. The time step was 2 fs, set by the lightest atom.

### Heating until it flows

Three independent runs began at 100 K and were heated at 20 K/ps at zero pressure, with the cell free to change size and shape. The first run's table has every element. Each row is a mean over 2 ps. An element's order is the projection of its 20 strongest Bragg amplitudes on those of the crystal at rest, Re Σ F(hkl) F₀(hkl)* / Σ |F₀(hkl)|². Vibration lowers it gently, and melting takes it to 0. Its move is the mean squared shift, in Å², of its atoms' mean positions since two rows before. The order counts as lost from where its mean over the atoms stays under 0.25, which sliding layers or turning groups can bring about too. The box flows from where every element's move stays over 1.5 Å².

| T (K) | Enthalpy (meV/atom) | V (Å³/atom) | O order | P order | Cr order | Ga order | Ru order | Mean order | O move | P move | Cr move | Ga move | Ru move |
| --- | --- | --- | --- | --- | --- | --- | --- | --- | --- | --- | --- | --- | --- |
| 120 | 0.0 | 10.044 | 0.99 | 1.00 | 1.00 | 1.00 | 1.00 | 0.99 | 0.00 | 0.00 | 0.00 | 0.00 | 0.00 |
| 160 | 10.5 | 10.052 | 0.99 | 1.00 | 1.00 | 1.00 | 0.99 | 0.99 | 0.00 | 0.00 | 0.00 | 0.00 | 0.00 |
| 200 | 19.2 | 10.055 | 0.99 | 1.00 | 1.00 | 1.00 | 0.99 | 0.99 | 0.00 | 0.00 | 0.00 | 0.00 | 0.00 |
| 240 | 31.0 | 10.070 | 0.99 | 1.00 | 1.00 | 0.99 | 0.99 | 0.99 | 0.00 | 0.00 | 0.00 | 0.00 | 0.00 |
| 280 | 42.2 | 10.070 | 0.98 | 0.99 | 1.00 | 0.99 | 0.99 | 0.99 | 0.00 | 0.00 | 0.00 | 0.00 | 0.00 |
| 320 | 51.6 | 10.082 | 0.98 | 0.99 | 1.00 | 0.99 | 0.99 | 0.99 | 0.00 | 0.00 | 0.00 | 0.00 | 0.00 |
| 360 | 62.1 | 10.097 | 0.98 | 0.99 | 0.99 | 0.99 | 0.99 | 0.98 | 0.00 | 0.00 | 0.00 | 0.00 | 0.00 |
| 400 | 72.4 | 10.107 | 0.98 | 0.99 | 0.99 | 0.99 | 0.99 | 0.98 | 0.00 | 0.00 | 0.00 | 0.00 | 0.00 |
| 440 | 83.3 | 10.130 | 0.97 | 0.99 | 0.99 | 0.99 | 0.99 | 0.98 | 0.00 | 0.00 | 0.00 | 0.00 | 0.00 |
| 480 | 93.1 | 10.121 | 0.97 | 0.99 | 0.99 | 0.99 | 0.99 | 0.98 | 0.00 | 0.00 | 0.00 | 0.00 | 0.00 |
| 520 | 102.8 | 10.134 | 0.97 | 0.99 | 0.99 | 0.99 | 0.99 | 0.98 | 0.00 | 0.00 | 0.00 | 0.00 | 0.00 |
| 560 | 118.2 | 10.154 | 0.96 | 0.99 | 0.99 | 0.98 | 0.99 | 0.97 | 0.00 | 0.00 | 0.00 | 0.00 | 0.00 |
| 600 | 124.7 | 10.153 | 0.96 | 0.99 | 0.99 | 0.98 | 0.98 | 0.97 | 0.00 | 0.00 | 0.00 | 0.00 | 0.00 |
| 640 | 132.7 | 10.160 | 0.96 | 0.99 | 0.99 | 0.98 | 0.98 | 0.97 | 0.00 | 0.00 | 0.00 | 0.00 | 0.00 |
| 680 | 149.2 | 10.179 | 0.95 | 0.98 | 0.99 | 0.98 | 0.98 | 0.96 | 0.00 | 0.01 | 0.00 | 0.00 | 0.00 |
| 720 | 160.3 | 10.181 | 0.95 | 0.95 | 0.99 | 0.97 | 0.98 | 0.96 | 0.00 | 0.06 | 0.00 | 0.01 | 0.00 |
| 760 | 162.7 | 10.195 | 0.95 | 0.93 | 0.99 | 0.97 | 0.98 | 0.96 | 0.00 | 0.08 | 0.00 | 0.01 | 0.00 |
| 800 | 185.6 | 10.195 | 0.94 | 0.94 | 0.99 | 0.97 | 0.98 | 0.95 | 0.00 | 0.03 | 0.00 | 0.00 | 0.00 |
| 840 | 190.2 | 10.215 | 0.94 | 0.93 | 0.99 | 0.98 | 0.97 | 0.95 | 0.00 | 0.03 | 0.00 | 0.00 | 0.00 |
| 880 | 198.6 | 10.260 | 0.94 | 0.94 | 0.99 | 0.97 | 0.97 | 0.95 | 0.00 | 0.00 | 0.00 | 0.00 | 0.00 |
| 920 | 211.3 | 10.245 | 0.93 | 0.94 | 0.99 | 0.97 | 0.97 | 0.94 | 0.00 | 0.00 | 0.00 | 0.00 | 0.00 |
| 960 | 230.6 | 10.257 | 0.93 | 0.95 | 0.99 | 0.97 | 0.97 | 0.94 | 0.00 | 0.05 | 0.00 | 0.00 | 0.00 |
| 1000 | 237.6 | 10.285 | 0.92 | 0.95 | 0.98 | 0.96 | 0.97 | 0.94 | 0.00 | 0.07 | 0.00 | 0.01 | 0.00 |
| 1040 | 253.4 | 10.301 | 0.91 | 0.91 | 0.98 | 0.95 | 0.97 | 0.93 | 0.00 | 0.07 | 0.00 | 0.01 | 0.00 |
| 1080 | 260.0 | 10.310 | 0.91 | 0.88 | 0.98 | 0.96 | 0.97 | 0.93 | 0.00 | 0.12 | 0.00 | 0.01 | 0.00 |
| 1120 | 279.4 | 10.316 | 0.91 | 0.88 | 0.98 | 0.96 | 0.96 | 0.93 | 0.00 | 0.11 | 0.00 | 0.01 | 0.00 |
| 1160 | 290.6 | 10.335 | 0.91 | 0.85 | 0.98 | 0.95 | 0.96 | 0.92 | 0.00 | 0.08 | 0.00 | 0.01 | 0.00 |
| 1200 | 313.2 | 10.370 | 0.89 | 0.86 | 0.98 | 0.95 | 0.96 | 0.91 | 0.01 | 0.17 | 0.00 | 0.02 | 0.00 |
| 1240 | 306.8 | 10.362 | 0.90 | 0.89 | 0.98 | 0.95 | 0.96 | 0.92 | 0.01 | 0.14 | 0.00 | 0.01 | 0.00 |
| 1280 | 325.7 | 10.342 | 0.90 | 0.90 | 0.98 | 0.96 | 0.96 | 0.92 | 0.01 | 0.16 | 0.00 | 0.01 | 0.00 |
| 1320 | 327.8 | 10.345 | 0.90 | 0.91 | 0.98 | 0.96 | 0.96 | 0.92 | 0.01 | 0.17 | 0.00 | 0.02 | 0.00 |
| 1360 | 343.8 | 10.396 | 0.90 | 0.84 | 0.98 | 0.95 | 0.95 | 0.91 | 0.00 | 0.14 | 0.00 | 0.02 | 0.00 |
| 1400 | 355.1 | 10.398 | 0.89 | 0.83 | 0.98 | 0.94 | 0.95 | 0.91 | 0.00 | 0.15 | 0.00 | 0.02 | 0.00 |
| 1440 | 367.4 | 10.438 | 0.88 | 0.82 | 0.98 | 0.94 | 0.96 | 0.90 | 0.00 | 0.06 | 0.00 | 0.00 | 0.00 |
| 1480 | 377.9 | 10.409 | 0.88 | 0.82 | 0.98 | 0.94 | 0.94 | 0.90 | 0.00 | 0.11 | 0.00 | 0.01 | 0.00 |
| 1520 | 389.9 | 10.438 | 0.88 | 0.79 | 0.98 | 0.93 | 0.96 | 0.90 | 0.00 | 0.12 | 0.00 | 0.01 | 0.00 |
| 1560 | 398.1 | 10.489 | 0.87 | 0.78 | 0.97 | 0.93 | 0.94 | 0.89 | 0.01 | 0.13 | 0.00 | 0.02 | 0.00 |
| 1600 | 405.4 | 10.435 | 0.86 | 0.79 | 0.97 | 0.93 | 0.94 | 0.89 | 0.00 | 0.07 | 0.00 | 0.01 | 0.00 |
| 1640 | 420.5 | 10.483 | 0.86 | 0.78 | 0.97 | 0.93 | 0.95 | 0.89 | 0.01 | 0.11 | 0.00 | 0.01 | 0.00 |
| 1680 | 420.4 | 10.467 | 0.86 | 0.82 | 0.97 | 0.93 | 0.95 | 0.89 | 0.01 | 0.14 | 0.00 | 0.02 | 0.00 |
| 1720 | 452.0 | 10.539 | 0.85 | 0.85 | 0.97 | 0.93 | 0.93 | 0.88 | 0.01 | 0.23 | 0.00 | 0.03 | 0.01 |
| 1760 | 451.3 | 10.508 | 0.86 | 0.87 | 0.97 | 0.94 | 0.94 | 0.89 | 0.01 | 0.16 | 0.00 | 0.02 | 0.00 |
| 1800 | 474.3 | 10.524 | 0.84 | 0.84 | 0.97 | 0.93 | 0.92 | 0.87 | 0.01 | 0.24 | 0.00 | 0.03 | 0.01 |
| 1840 | 507.4 | 10.572 | 0.83 | 0.81 | 0.96 | 0.91 | 0.92 | 0.86 | 0.01 | 0.21 | 0.00 | 0.02 | 0.01 |
| 1880 | 493.6 | 10.590 | 0.84 | 0.83 | 0.96 | 0.93 | 0.92 | 0.87 | 0.01 | 0.15 | 0.00 | 0.01 | 0.00 |
| 1920 | 511.7 | 10.645 | 0.83 | 0.82 | 0.96 | 0.91 | 0.92 | 0.86 | 0.01 | 0.14 | 0.00 | 0.02 | 0.00 |
| 1960 | 525.2 | 10.662 | 0.82 | 0.80 | 0.97 | 0.91 | 0.92 | 0.85 | 0.01 | 0.22 | 0.00 | 0.02 | 0.01 |
| 2000 | 547.3 | 10.626 | 0.82 | 0.82 | 0.96 | 0.93 | 0.91 | 0.85 | 0.01 | 0.11 | 0.00 | 0.01 | 0.00 |
| 2040 | 577.5 | 10.710 | 0.79 | 0.79 | 0.96 | 0.91 | 0.90 | 0.83 | 0.01 | 0.14 | 0.00 | 0.01 | 0.00 |
| 2080 | 582.6 | 10.731 | 0.80 | 0.84 | 0.95 | 0.90 | 0.90 | 0.84 | 0.01 | 0.22 | 0.00 | 0.03 | 0.01 |
| 2120 | 579.6 | 10.715 | 0.81 | 0.85 | 0.96 | 0.91 | 0.90 | 0.85 | 0.01 | 0.12 | 0.00 | 0.02 | 0.01 |
| 2160 | 596.4 | 10.741 | 0.81 | 0.83 | 0.96 | 0.92 | 0.91 | 0.85 | 0.01 | 0.06 | 0.00 | 0.01 | 0.00 |
| 2200 | 617.9 | 10.774 | 0.78 | 0.75 | 0.96 | 0.87 | 0.89 | 0.82 | 0.01 | 0.19 | 0.00 | 0.03 | 0.01 |
| 2240 | 637.3 | 10.817 | 0.76 | 0.75 | 0.95 | 0.87 | 0.88 | 0.80 | 0.01 | 0.13 | 0.00 | 0.03 | 0.01 |
| 2280 | 612.4 | 10.754 | 0.80 | 0.79 | 0.96 | 0.90 | 0.89 | 0.83 | 0.01 | 0.16 | 0.00 | 0.02 | 0.01 |
| 2320 | 659.2 | 10.780 | 0.77 | 0.79 | 0.96 | 0.90 | 0.89 | 0.82 | 0.01 | 0.09 | 0.00 | 0.01 | 0.01 |
| 2360 | 667.5 | 10.855 | 0.75 | 0.78 | 0.95 | 0.86 | 0.87 | 0.79 | 0.01 | 0.11 | 0.00 | 0.02 | 0.01 |
| 2400 | 671.6 | 10.852 | 0.75 | 0.76 | 0.95 | 0.86 | 0.87 | 0.80 | 0.01 | 0.10 | 0.00 | 0.02 | 0.01 |
| 2440 | 707.1 | 10.890 | 0.74 | 0.77 | 0.94 | 0.87 | 0.86 | 0.79 | 0.01 | 0.12 | 0.00 | 0.02 | 0.01 |
| 2480 | 772.8 | 11.139 | 0.67 | 0.77 | 0.93 | 0.84 | 0.80 | 0.73 | 0.06 | 0.14 | 0.01 | 0.05 | 0.08 |
| 2520 | 771.8 | 11.198 | 0.63 | 0.73 | 0.92 | 0.79 | 0.75 | 0.69 | 0.26 | 0.22 | 0.04 | 0.07 | 0.36 |
| 2560 | 780.3 | 11.248 | 0.64 | 0.71 | 0.93 | 0.80 | 0.75 | 0.70 | 0.15 | 0.18 | 0.01 | 0.07 | 0.26 |
| 2600 | 801.1 | 11.240 | 0.63 | 0.73 | 0.93 | 0.81 | 0.74 | 0.69 | 0.19 | 0.12 | 0.03 | 0.06 | 0.25 |
| 2640 | 828.6 | 11.384 | 0.60 | 0.73 | 0.91 | 0.82 | 0.70 | 0.66 | 0.14 | 0.23 | 0.01 | 0.05 | 0.37 |
| 2680 | 846.4 | 11.466 | 0.51 | 0.69 | 0.89 | 0.73 | 0.62 | 0.59 | 0.45 | 0.36 | 0.03 | 0.31 | 0.63 |
| 2720 | 946.1 | 12.103 | 0.35 | 0.59 | 0.68 | 0.50 | 0.48 | 0.42 | 1.00 | 0.34 | 0.57 | 1.25 | 1.07 |
| 2760 | 1112.6 | 13.338 | 0.05 | 0.23 | 0.24 | 0.22 | 0.11 | 0.10 | 4.97 | 1.86 | 3.76 | 4.97 | 4.39 |
| 2800 | 1108.7 | 13.686 | -0.01 | 0.00 | 0.06 | 0.06 | -0.01 | 0.00 | 14.05 | 7.88 | 11.02 | 13.52 | 12.82 |
| 2840 | 1144.2 | 14.259 | 0.01 | -0.03 | 0.07 | -0.01 | 0.00 | 0.01 | 18.22 | 11.22 | 21.13 | 18.40 | 18.95 |
| 2880 | 1126.5 | 14.400 | 0.00 | 0.00 | 0.01 | -0.02 | -0.01 | 0.00 | 20.98 | 14.44 | 19.56 | 17.49 | 20.83 |
| 2920 | 1149.5 | 14.592 | 0.00 | -0.01 | -0.01 | -0.01 | -0.01 | 0.00 | 20.20 | 11.60 | 19.96 | 21.55 | 19.80 |

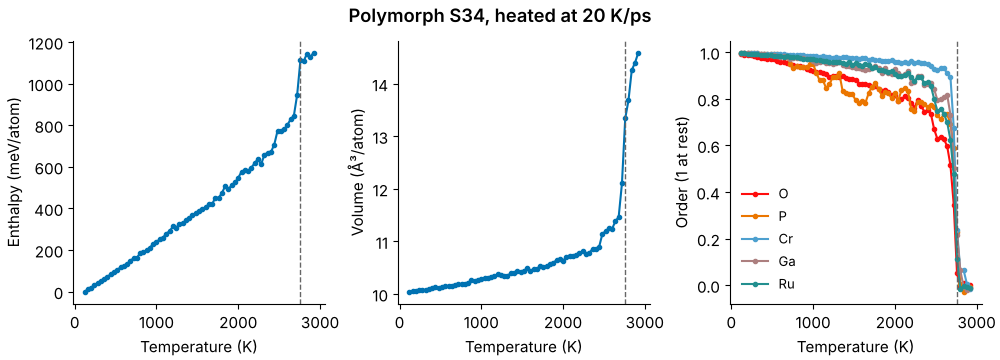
The enthalpy (from the first point), volume and each element's order as polymorph S34 is heated at 20 K/ps in the learned potential. The dashed line, at 2760 K, is where the order's mean over the atoms falls under 0.25 for good.

Heated at 20 K/ps, the crystal lost its order at about 2760 K and flowed from there. A perfect crystal with no surface superheats at this rate, so it would melt below where it flowed.

Another run, with the order's mean over the atoms, and the least move among the elements:

| T (K) | Enthalpy (meV/atom) | V (Å³/atom) | Mean order | Move |
| --- | --- | --- | --- | --- |
| 120 | 0.0 | 10.034 | 0.99 | 0.00 |
| 160 | 12.0 | 10.050 | 0.99 | 0.00 |
| 200 | 21.8 | 10.062 | 0.99 | 0.00 |
| 240 | 31.6 | 10.073 | 0.99 | 0.00 |
| 280 | 43.5 | 10.079 | 0.99 | 0.00 |
| 320 | 52.6 | 10.088 | 0.98 | 0.00 |
| 360 | 64.4 | 10.090 | 0.98 | 0.00 |
| 400 | 75.1 | 10.097 | 0.98 | 0.00 |
| 440 | 84.7 | 10.118 | 0.98 | 0.00 |
| 480 | 96.8 | 10.141 | 0.97 | 0.00 |
| 520 | 106.3 | 10.124 | 0.97 | 0.00 |
| 560 | 119.1 | 10.155 | 0.97 | 0.00 |
| 600 | 130.5 | 10.157 | 0.97 | 0.00 |
| 640 | 137.0 | 10.172 | 0.97 | 0.00 |
| 680 | 152.3 | 10.165 | 0.96 | 0.00 |
| 720 | 162.5 | 10.210 | 0.96 | 0.00 |
| 760 | 179.9 | 10.209 | 0.95 | 0.00 |
| 800 | 187.3 | 10.199 | 0.95 | 0.00 |
| 840 | 193.9 | 10.214 | 0.95 | 0.00 |
| 880 | 199.8 | 10.218 | 0.95 | 0.00 |
| 920 | 214.9 | 10.260 | 0.94 | 0.00 |
| 960 | 227.5 | 10.249 | 0.94 | 0.00 |
| 1000 | 238.6 | 10.283 | 0.94 | 0.00 |
| 1040 | 251.8 | 10.290 | 0.93 | 0.00 |
| 1080 | 275.1 | 10.310 | 0.92 | 0.00 |
| 1120 | 278.2 | 10.342 | 0.92 | 0.00 |
| 1160 | 288.1 | 10.324 | 0.92 | 0.00 |
| 1200 | 287.4 | 10.314 | 0.92 | 0.00 |
| 1240 | 303.4 | 10.326 | 0.92 | 0.00 |
| 1280 | 318.7 | 10.380 | 0.92 | 0.00 |
| 1320 | 332.6 | 10.389 | 0.91 | 0.00 |
| 1360 | 339.1 | 10.351 | 0.91 | 0.00 |
| 1400 | 358.7 | 10.395 | 0.91 | 0.00 |
| 1440 | 369.7 | 10.445 | 0.90 | 0.00 |
| 1480 | 377.2 | 10.418 | 0.90 | 0.00 |
| 1520 | 376.0 | 10.409 | 0.90 | 0.00 |
| 1560 | 395.8 | 10.472 | 0.89 | 0.00 |
| 1600 | 419.5 | 10.446 | 0.89 | 0.00 |
| 1640 | 437.5 | 10.489 | 0.88 | 0.00 |
| 1680 | 428.9 | 10.506 | 0.88 | 0.00 |
| 1720 | 464.8 | 10.532 | 0.88 | 0.00 |
| 1760 | 465.5 | 10.534 | 0.87 | 0.00 |
| 1800 | 484.3 | 10.572 | 0.87 | 0.00 |
| 1840 | 493.8 | 10.584 | 0.86 | 0.00 |
| 1880 | 502.1 | 10.549 | 0.86 | 0.00 |
| 1920 | 508.3 | 10.629 | 0.87 | 0.00 |
| 1960 | 516.0 | 10.644 | 0.86 | 0.00 |
| 2000 | 542.5 | 10.668 | 0.85 | 0.00 |
| 2040 | 566.5 | 10.702 | 0.84 | 0.00 |
| 2080 | 563.2 | 10.724 | 0.84 | 0.00 |
| 2120 | 595.0 | 10.740 | 0.83 | 0.00 |
| 2160 | 593.7 | 10.724 | 0.83 | 0.00 |
| 2200 | 624.7 | 10.798 | 0.83 | 0.00 |
| 2240 | 623.6 | 10.746 | 0.83 | 0.00 |
| 2280 | 638.0 | 10.762 | 0.82 | 0.00 |
| 2320 | 650.4 | 10.861 | 0.80 | 0.00 |
| 2360 | 696.6 | 11.023 | 0.78 | 0.00 |
| 2400 | 668.5 | 10.851 | 0.82 | 0.00 |
| 2440 | 701.5 | 10.972 | 0.78 | 0.01 |
| 2480 | 733.0 | 11.010 | 0.78 | 0.01 |
| 2520 | 765.8 | 11.109 | 0.74 | 0.00 |
| 2560 | 794.9 | 11.150 | 0.73 | 0.01 |
| 2600 | 783.0 | 11.175 | 0.70 | 0.01 |
| 2640 | 806.4 | 11.157 | 0.72 | 0.01 |
| 2680 | 869.0 | 11.401 | 0.66 | 0.01 |
| 2720 | 997.6 | 12.413 | 0.34 | 0.76 |
| 2760 | 1094.8 | 13.629 | 0.06 | 3.38 |
| 2800 | 1163.7 | 14.624 | 0.01 | 7.57 |
| 2840 | 1124.8 | 14.700 | 0.01 | 9.05 |
| 2880 | 1141.2 | 14.669 | 0.00 | 9.50 |
| 2920 | 1157.9 | 15.006 | 0.00 | 11.58 |

Another run, with the order's mean over the atoms, and the least move among the elements:

| T (K) | Enthalpy (meV/atom) | V (Å³/atom) | Mean order | Move |
| --- | --- | --- | --- | --- |
| 120 | 0.0 | 10.037 | 0.99 | 0.00 |
| 160 | 10.3 | 10.042 | 0.99 | 0.00 |
| 200 | 22.3 | 10.054 | 0.99 | 0.00 |
| 240 | 31.8 | 10.067 | 0.99 | 0.00 |
| 280 | 41.5 | 10.084 | 0.99 | 0.00 |
| 320 | 53.7 | 10.097 | 0.98 | 0.00 |
| 360 | 65.4 | 10.107 | 0.98 | 0.00 |
| 400 | 76.7 | 10.110 | 0.98 | 0.00 |
| 440 | 81.3 | 10.110 | 0.98 | 0.00 |
| 480 | 89.0 | 10.104 | 0.98 | 0.00 |
| 520 | 106.6 | 10.141 | 0.97 | 0.00 |
| 560 | 117.5 | 10.144 | 0.97 | 0.00 |
| 600 | 127.0 | 10.159 | 0.96 | 0.00 |
| 640 | 135.6 | 10.148 | 0.97 | 0.00 |
| 680 | 140.9 | 10.177 | 0.97 | 0.00 |
| 720 | 161.3 | 10.214 | 0.96 | 0.00 |
| 760 | 169.9 | 10.199 | 0.96 | 0.00 |
| 800 | 180.7 | 10.199 | 0.95 | 0.00 |
| 840 | 196.4 | 10.229 | 0.95 | 0.00 |
| 880 | 205.6 | 10.241 | 0.95 | 0.00 |
| 920 | 219.2 | 10.244 | 0.94 | 0.00 |
| 960 | 234.2 | 10.276 | 0.94 | 0.00 |
| 1000 | 232.7 | 10.300 | 0.94 | 0.00 |
| 1040 | 244.0 | 10.254 | 0.94 | 0.00 |
| 1080 | 264.2 | 10.284 | 0.93 | 0.00 |
| 1120 | 278.2 | 10.316 | 0.93 | 0.00 |
| 1160 | 278.2 | 10.316 | 0.93 | 0.00 |
| 1200 | 287.3 | 10.301 | 0.93 | 0.00 |
| 1240 | 303.9 | 10.341 | 0.92 | 0.00 |
| 1280 | 327.0 | 10.364 | 0.91 | 0.00 |
| 1320 | 334.7 | 10.384 | 0.90 | 0.00 |
| 1360 | 337.6 | 10.382 | 0.90 | 0.00 |
| 1400 | 343.8 | 10.405 | 0.90 | 0.00 |
| 1440 | 358.1 | 10.414 | 0.90 | 0.00 |
| 1480 | 379.8 | 10.445 | 0.90 | 0.00 |
| 1520 | 395.0 | 10.460 | 0.89 | 0.00 |
| 1560 | 400.4 | 10.433 | 0.89 | 0.00 |
| 1600 | 416.0 | 10.493 | 0.88 | 0.00 |
| 1640 | 422.6 | 10.514 | 0.89 | 0.00 |
| 1680 | 438.3 | 10.555 | 0.88 | 0.00 |
| 1720 | 452.9 | 10.534 | 0.88 | 0.00 |
| 1760 | 474.9 | 10.530 | 0.87 | 0.00 |
| 1800 | 487.7 | 10.577 | 0.86 | 0.00 |
| 1840 | 499.7 | 10.574 | 0.87 | 0.00 |
| 1880 | 502.9 | 10.621 | 0.86 | 0.00 |
| 1920 | 529.1 | 10.655 | 0.86 | 0.00 |
| 1960 | 515.6 | 10.604 | 0.86 | 0.00 |
| 2000 | 535.4 | 10.663 | 0.85 | 0.00 |
| 2040 | 544.4 | 10.631 | 0.85 | 0.00 |
| 2080 | 563.4 | 10.696 | 0.84 | 0.00 |
| 2120 | 594.0 | 10.724 | 0.83 | 0.00 |
| 2160 | 606.2 | 10.775 | 0.83 | 0.00 |
| 2200 | 625.1 | 10.821 | 0.82 | 0.00 |
| 2240 | 625.7 | 10.812 | 0.80 | 0.00 |
| 2280 | 621.3 | 10.778 | 0.82 | 0.00 |
| 2320 | 644.0 | 10.822 | 0.81 | 0.00 |
| 2360 | 662.7 | 10.857 | 0.81 | 0.00 |
| 2400 | 663.2 | 10.838 | 0.82 | 0.00 |
| 2440 | 684.5 | 10.903 | 0.79 | 0.00 |
| 2480 | 727.9 | 11.015 | 0.77 | 0.00 |
| 2520 | 749.0 | 11.002 | 0.76 | 0.00 |
| 2560 | 781.8 | 11.155 | 0.76 | 0.01 |
| 2600 | 769.0 | 11.021 | 0.76 | 0.00 |
| 2640 | 789.1 | 10.996 | 0.75 | 0.00 |
| 2680 | 785.6 | 11.119 | 0.75 | 0.01 |
| 2720 | 809.6 | 11.203 | 0.72 | 0.01 |
| 2760 | 834.8 | 11.229 | 0.69 | 0.01 |
| 2800 | 886.4 | 11.482 | 0.62 | 0.01 |
| 2840 | 930.5 | 11.629 | 0.57 | 0.03 |
| 2880 | 1028.1 | 12.349 | 0.36 | 0.52 |
| 2920 | 1168.3 | 13.930 | 0.05 | 4.90 |
| 2960 | 1168.3 | 14.429 | 0.00 | 9.96 |
| 3000 | 1164.5 | 14.854 | 0.00 | 9.40 |
| 3040 | 1179.7 | 14.846 | -0.01 | 11.74 |
| 3080 | 1218.2 | 14.944 | 0.01 | 10.88 |

Read in the same way, the runs give:

| Run | Order lost (K) | Flows (K) |
| --- | --- | --- |
| 1 | 2760 | 2760 |
| 2 | 2760 | 2760 |
| 3 | 2920 | 2920 |

Over 3 independent heating runs the order was lost at 2813 ± 53 K. That error is the runs' scatter, and leaves out the potential's own. It is the standard error of the mean, or half the step between rows if that is larger.

### The crystal beside its own melt

A second copy of the box was melted, and cooled to 1920 K. That melt and the crystal were each followed there for 8 ps at zero pressure. The enthalpy is from the crystal at rest. Errors are from five blocks, and are doubled, since blocks so short are correlated.

|  | Enthalpy (meV/atom) | V (Å³/atom) |
| --- | --- | --- |
| Crystal | 550.8 ± 3.1 | 10.637 ± 0.024 |
| Melt | 746.5 ± 4.3 | 13.028 ± 0.067 |

So the heat of melting at that temperature is 746.5 − 550.8 = 196 ± 5 meV per atom, and the volume changes by 13.028/10.637 − 1 = 22%. A melt that is thick at that temperature may not have had time to settle, which those errors leave out.

A surface takes away the barrier to melting, so such a melt was stacked on a slab of the crystal 32.0 Å thick, cut across the a axis where that leaves the least dipole. That gave 1080 atoms, 52.6 Å long, with two interfaces of 240 Å². Copies settled for 4 ps at each temperature and then ran for 40 ps at zero pressure. Melting takes up heat and freezing gives it out, so the enthalpy shows which side grows. The table has it in meV per atom, from the mean of each run's first three values.

| Time (ps) | 1550 K | 1740 K | 1930 K | 2130 K | 2320 K | 2510 K |
| --- | --- | --- | --- | --- | --- | --- |
| 1 | 7.5 | 1.6 | -0.4 | 2.2 | -8.5 | -31.1 |
| 3 | 5.3 | 3.2 | 0.3 | 5.8 | 5.8 | -1.1 |
| 5 | -12.7 | -4.8 | 0.1 | -8.0 | 2.7 | 32.1 |
| 7 | -9.0 | -1.8 | -7.3 | -9.5 | -3.6 | 46.8 |
| 9 | -5.0 | -2.2 | -14.2 | -5.3 | 22.0 | 59.9 |
| 11 | -12.3 | 0.1 | -4.9 | -8.5 | 27.8 | 79.2 |
| 13 | -8.5 | 3.9 | 2.9 | 0.9 | 32.4 | 58.7 |
| 15 | -9.6 | -9.4 | -4.8 | -4.1 | 53.3 | 78.1 |
| 17 | -21.1 | -9.7 | -17.5 | -1.1 | 61.0 | 63.2 |
| 19 | -19.4 | -17.9 | -36.0 | 6.2 | 67.8 | 47.3 |
| 21 | -14.0 | -15.7 | -28.7 | 14.0 | 45.2 | 48.8 |
| 23 | -27.1 | -7.6 | -15.9 | 10.1 | 57.1 | 37.3 |
| 25 | -15.1 | -11.1 | -3.2 | 2.7 | 63.8 | 45.1 |
| 27 | -26.1 | -9.1 | -3.5 | 7.3 | 79.8 | 45.1 |
| 29 | -33.3 | -11.4 | -4.7 | 25.0 | 91.2 | 40.5 |
| 31 | -25.9 | -10.5 | -2.8 | 16.0 | 118.3 | 30.5 |
| 33 | -31.0 | -25.7 | -16.9 | 6.7 | 114.6 | 26.5 |
| 35 | -31.4 | -28.2 | -5.8 | 2.9 | 115.4 | 24.9 |
| 37 | -31.6 | -23.1 | -5.6 | 15.6 | 112.3 | 23.8 |
| 39 | -28.3 | -21.1 | -5.8 | 13.4 | 109.1 | 18.6 |

The mean of the last three values, over the heat of melting of 196 meV per atom, is the run's rise, which is about the share of the box that melted between those times. It misses what melted sooner, so it can be small in a hot run whose slab has gone. Its error is from the scatter between successive values, taken 1.6 times since they are correlated. The table also gives the share of each element's atoms in the slab that ended within 1.5 Å of where they began, and the share of the melt's atoms within 0.7 Å of the crystal's lattice, carried on beyond its faces, at the start and at the end. A run melts if its rise is over 6% and over twice its error. If instead no element kept 30% of its places, its slab counts as gone, by melting while it settled, provided that a colder run melted. Otherwise it has only left its places, as sliding would do too. It grows if half the melt ends on the lattice, or if the enthalpy fell by 6% and the share on the lattice rose by 10 points, since a cold melt also gives out heat by relaxing.

| T (K) | Rise (%) | O kept (%) | P kept (%) | Cr kept (%) | Ga kept (%) | Ru kept (%) | Melt on the lattice (%) | Verdict |
| --- | --- | --- | --- | --- | --- | --- | --- | --- |
| 1550 | -16 ± 4 | 97 | 100 | 98 | 100 | 97 | 7 to 13 | steady |
| 1740 | -12 ± 3 | 95 | 96 | 96 | 94 | 93 | 7 to 7 | steady |
| 1930 | -3 ± 4 | 92 | 96 | 98 | 83 | 92 | 8 to 7 | steady |
| 2130 | 5 ± 4 | 66 | 77 | 73 | 62 | 69 | 5 to 7 | steady |
| 2320 | 57 ± 6 | 2 | 6 | 0 | 4 | 2 | 6 to 7 | melts |
| 2510 | 11 ± 7 | 0 | 0 | 4 | 0 | 0 | 7 to 4 | slab gone |

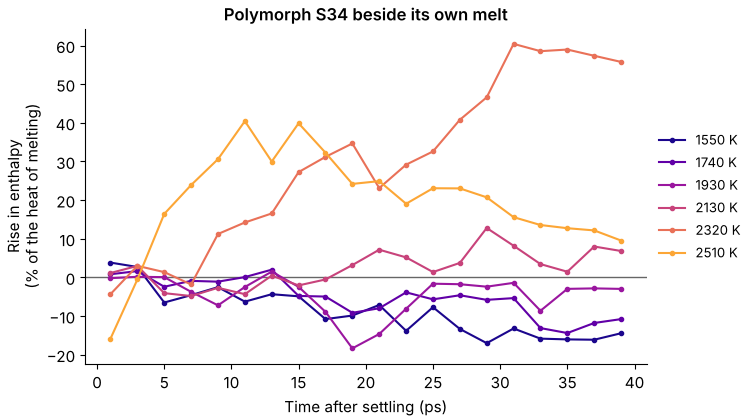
The enthalpy of a box of polymorph S34 and its melt against time, at 6 temperatures, from each run's start and as a share of the heat of melting. A rising line is melting, and a falling one is growth or a relaxing melt. A level line is a slab that neither melts nor grows, or one that has already gone. At 2510 K the slab had gone, but any rise from the run's start to its end is too small or too uncertain to show by itself that it melted.

Beside its own melt it melted from 2320 K, and at 2130 K did not clearly melt in 40 ps. It was never seen to grow, so the melting point may be well below 2320 K, and below runs in which the slab stood. A complex crystal grows far more slowly than it melts, and a slab this thin can melt a little below the bulk. This is melting to a liquid of the same composition, and a real sample may first split into other compounds, which takes longer than any of these runs.

### Runs at fixed temperatures

Independent runs began from the crystal at rest. Each settled for 10 ps and was measured for 20 ps at zero pressure, and then ran for 20 ps in its mean cell with a weak thermostat, so that the vibrations are undisturbed. The temperatures were chosen from the runs above. The enthalpy is measured from the crystal at rest, and errors are from five blocks.

| T set (K) | T found (K) | Enthalpy (meV/atom) | V (Å³/atom) | a (Å) | b (Å) | c (Å) | α (°) | β (°) | γ (°) |
| --- | --- | --- | --- | --- | --- | --- | --- | --- | --- |
| 300 | 305 | 79.7 ± 0.7 | 10.086 ± 0.002 | 5.723 ± 0.002 | 7.011 ± 0.002 | 8.752 ± 0.003 | 70.42 ± 0.03 | 79.99 ± 0.02 | 66.26 ± 0.02 |
| 750 | 766 | 203.9 ± 0.6 | 10.205 ± 0.003 | 5.743 ± 0.002 | 7.045 ± 0.004 | 8.778 ± 0.002 | 70.52 ± 0.07 | 80.02 ± 0.04 | 66.26 ± 0.04 |
| 1200 | 1196 | 326.0 ± 3.3 | 10.344 ± 0.009 | 5.775 ± 0.003 | 7.099 ± 0.008 | 8.805 ± 0.004 | 69.83 ± 0.09 | 79.87 ± 0.04 | 66.46 ± 0.11 |
| 1675 | 1698 | 477.9 ± 4.4 | 10.517 ± 0.009 | 5.808 ± 0.004 | 7.138 ± 0.005 | 8.843 ± 0.010 | 70.16 ± 0.09 | 80.00 ± 0.07 | 66.33 ± 0.14 |
| 2125 | 2105 | 609.9 ± 9.8 | 10.701 ± 0.012 | 5.845 ± 0.004 | 7.198 ± 0.005 | 8.887 ± 0.006 | 70.25 ± 0.10 | 79.86 ± 0.06 | 65.97 ± 0.09 |

A run that is still changing shows a drift. These are successive tenths of each measured stretch, as the enthalpy in meV per atom and V in Å³ per atom.

| Tenth | 300 K | 750 K | 1200 K | 1675 K | 2125 K |
| --- | --- | --- | --- | --- | --- |
| 1 | 79.9, 10.087 | 198.7, 10.199 | 324.5, 10.323 | 469.3, 10.494 | 607.1, 10.675 |
| 2 | 80.0, 10.078 | 213.8, 10.207 | 314.2, 10.321 | 469.0, 10.548 | 601.5, 10.682 |
| 3 | 78.5, 10.102 | 205.1, 10.206 | 326.0, 10.365 | 486.1, 10.500 | 604.1, 10.735 |
| 4 | 79.5, 10.084 | 200.1, 10.213 | 331.1, 10.354 | 455.6, 10.474 | 619.0, 10.717 |
| 5 | 78.7, 10.090 | 200.9, 10.208 | 321.1, 10.333 | 466.2, 10.534 | 643.2, 10.739 |
| 6 | 81.2, 10.082 | 206.3, 10.215 | 313.6, 10.333 | 482.9, 10.557 | 641.9, 10.723 |
| 7 | 77.5, 10.092 | 204.4, 10.212 | 330.9, 10.353 | 496.0, 10.533 | 623.7, 10.717 |
| 8 | 77.9, 10.074 | 203.0, 10.182 | 329.1, 10.322 | 490.8, 10.507 | 595.9, 10.679 |
| 9 | 81.9, 10.091 | 205.1, 10.199 | 333.9, 10.369 | 484.5, 10.500 | 579.6, 10.680 |
| 10 | 82.1, 10.079 | 201.6, 10.209 | 335.2, 10.369 | 479.0, 10.526 | 583.0, 10.664 |

Straight lines were put through the runs at 300, 750, 1200 and 1675 K. They take the two coldest runs, and further ones for as long as the framework stands, no element diffuses and the relaxed frame stays within 3 meV per atom of the coldest's (below). A line's slope is Σ (T − T̄) y / Σ (T − T̄)², where T is the temperature found and Σ (T − T̄)² = 1063095 K². With y = ln V, the volume's expansion is 32.117/1063095 = 30 ± 1 × 10⁻⁶/K. The same for a, b and c gives 11 ± 1, 13 ± 1 and 7 ± 1 × 10⁻⁶/K. With y the enthalpy in meV, the heat capacity is 303878/1063095 = 0.2858 meV/K per atom, or 3.32 ± 0.06 k. The errors are from the blocks' errors, or from the points' scatter about the line where that is larger. These are means over that range with classical nuclei, and a classical harmonic crystal has exactly 3 k.

### Whether it survives

The last frame of each run was relaxed at 0 K, cell and all. A crystal that only vibrated returns to its starting energy, one that gathered defects ends above it, and an end below it is a lower structure or distortion that this box can hold. The framework counts as standing if the order's mean over the atoms is over 0.2 and some element's is over 0.3.

| T (K) | O order | P order | Cr order | Ga order | Ru order | Mean order | Relaxed energy (meV/atom) | Relaxed V (Å³/atom) | Atoms off their sites |
| --- | --- | --- | --- | --- | --- | --- | --- | --- | --- |
| 300 | 0.98 | 0.99 | 1.00 | 0.99 | 0.99 | 0.99 | 0.0 | 10.011 | 0 |
| 750 | 0.94 | 0.97 | 0.99 | 0.98 | 0.97 | 0.95 | 0.8 | 10.010 | 0 |
| 1200 | 0.90 | 0.82 | 0.98 | 0.94 | 0.96 | 0.92 | 1.8 | 10.016 | 9 P |
| 1675 | 0.86 | 0.84 | 0.97 | 0.94 | 0.94 | 0.89 | 0.8 | 10.013 | 7 P |
| 2125 | 0.80 | 0.79 | 0.96 | 0.91 | 0.90 | 0.84 | 7.1 | 10.004 | 11 P |

The framework stood for 50 ps at 300, 750, 1200, 1675 and 2125 K. Relaxed at 0 K, the last frame from 300 K returned to the starting structure. That from 2125 K ended 7.1 meV per atom above the starting structure, with 11 atoms more than 0.7 Å from any starting site of their element, and 750, 1200 and 1675 K gave a higher state too. No element's own diffusion was resolved while the framework stood.

### Thermal motion

The atoms' paths were followed over the last 40 ps of each run.

The mean squared displacement of O, in Å²:

| Time (ps) | 300 K | 750 K | 1200 K | 1675 K | 2125 K |
| --- | --- | --- | --- | --- | --- |
| 0.05 | 0.020 | 0.054 | 0.091 | 0.143 | 0.202 |
| 0.10 | 0.022 | 0.059 | 0.098 | 0.154 | 0.221 |
| 0.15 | 0.019 | 0.054 | 0.090 | 0.147 | 0.219 |
| 0.25 | 0.018 | 0.052 | 0.086 | 0.139 | 0.211 |
| 0.45 | 0.018 | 0.049 | 0.083 | 0.131 | 0.193 |
| 0.75 | 0.018 | 0.053 | 0.088 | 0.140 | 0.208 |
| 1.35 | 0.018 | 0.049 | 0.083 | 0.138 | 0.213 |
| 2.30 | 0.018 | 0.050 | 0.085 | 0.144 | 0.212 |
| 4.00 | 0.018 | 0.052 | 0.089 | 0.142 | 0.215 |
| 6.00 | 0.018 | 0.052 | 0.090 | 0.145 | 0.215 |
| 8.00 | 0.018 | 0.050 | 0.091 | 0.144 | 0.217 |
| 10.00 | 0.018 | 0.051 | 0.088 | 0.144 | 0.215 |
| 12.00 | 0.018 | 0.052 | 0.091 | 0.142 | 0.218 |
| 14.00 | 0.018 | 0.051 | 0.089 | 0.146 | 0.208 |
| 16.00 | 0.018 | 0.053 | 0.091 | 0.140 | 0.213 |

The mean squared displacement of P, in Å²:

| Time (ps) | 300 K | 750 K | 1200 K | 1675 K | 2125 K |
| --- | --- | --- | --- | --- | --- |
| 0.05 | 0.015 | 0.041 | 0.068 | 0.098 | 0.129 |
| 0.10 | 0.015 | 0.041 | 0.073 | 0.117 | 0.167 |
| 0.15 | 0.015 | 0.044 | 0.083 | 0.137 | 0.193 |
| 0.25 | 0.012 | 0.039 | 0.083 | 0.148 | 0.216 |
| 0.45 | 0.013 | 0.040 | 0.098 | 0.172 | 0.249 |
| 0.75 | 0.014 | 0.044 | 0.120 | 0.216 | 0.306 |
| 1.35 | 0.013 | 0.046 | 0.146 | 0.260 | 0.368 |
| 2.30 | 0.013 | 0.051 | 0.185 | 0.303 | 0.407 |
| 4.00 | 0.013 | 0.058 | 0.220 | 0.336 | 0.417 |
| 6.00 | 0.013 | 0.053 | 0.238 | 0.373 | 0.402 |
| 8.00 | 0.013 | 0.057 | 0.255 | 0.374 | 0.388 |
| 10.00 | 0.013 | 0.060 | 0.256 | 0.391 | 0.401 |
| 12.00 | 0.013 | 0.056 | 0.250 | 0.367 | 0.398 |
| 14.00 | 0.012 | 0.063 | 0.244 | 0.378 | 0.395 |
| 16.00 | 0.013 | 0.067 | 0.263 | 0.354 | 0.427 |

The mean squared displacement of Cr, in Å²:

| Time (ps) | 300 K | 750 K | 1200 K | 1675 K | 2125 K |
| --- | --- | --- | --- | --- | --- |
| 0.05 | 0.016 | 0.043 | 0.069 | 0.104 | 0.136 |
| 0.10 | 0.016 | 0.045 | 0.076 | 0.125 | 0.178 |
| 0.15 | 0.013 | 0.037 | 0.059 | 0.101 | 0.152 |
| 0.25 | 0.013 | 0.039 | 0.063 | 0.104 | 0.151 |
| 0.45 | 0.014 | 0.036 | 0.058 | 0.092 | 0.130 |
| 0.75 | 0.014 | 0.038 | 0.064 | 0.100 | 0.139 |
| 1.35 | 0.013 | 0.036 | 0.057 | 0.095 | 0.145 |
| 2.30 | 0.014 | 0.036 | 0.059 | 0.097 | 0.141 |
| 4.00 | 0.012 | 0.038 | 0.062 | 0.097 | 0.140 |
| 6.00 | 0.012 | 0.039 | 0.060 | 0.094 | 0.141 |
| 8.00 | 0.013 | 0.036 | 0.062 | 0.100 | 0.144 |
| 10.00 | 0.013 | 0.038 | 0.060 | 0.096 | 0.146 |
| 12.00 | 0.015 | 0.036 | 0.063 | 0.096 | 0.150 |
| 14.00 | 0.013 | 0.036 | 0.060 | 0.096 | 0.136 |
| 16.00 | 0.013 | 0.037 | 0.068 | 0.095 | 0.143 |

The mean squared displacement of Ga, in Å²:

| Time (ps) | 300 K | 750 K | 1200 K | 1675 K | 2125 K |
| --- | --- | --- | --- | --- | --- |
| 0.05 | 0.019 | 0.048 | 0.076 | 0.109 | 0.137 |
| 0.10 | 0.037 | 0.095 | 0.154 | 0.232 | 0.305 |
| 0.15 | 0.033 | 0.091 | 0.155 | 0.255 | 0.363 |
| 0.25 | 0.017 | 0.054 | 0.091 | 0.173 | 0.297 |
| 0.45 | 0.027 | 0.067 | 0.110 | 0.183 | 0.261 |
| 0.75 | 0.025 | 0.070 | 0.117 | 0.189 | 0.285 |
| 1.35 | 0.021 | 0.060 | 0.110 | 0.187 | 0.294 |
| 2.30 | 0.026 | 0.064 | 0.112 | 0.198 | 0.293 |
| 4.00 | 0.023 | 0.068 | 0.120 | 0.201 | 0.293 |
| 6.00 | 0.022 | 0.067 | 0.122 | 0.206 | 0.300 |
| 8.00 | 0.027 | 0.067 | 0.131 | 0.210 | 0.286 |
| 10.00 | 0.024 | 0.067 | 0.117 | 0.202 | 0.318 |
| 12.00 | 0.023 | 0.067 | 0.118 | 0.204 | 0.327 |
| 14.00 | 0.022 | 0.064 | 0.123 | 0.207 | 0.302 |
| 16.00 | 0.023 | 0.067 | 0.135 | 0.201 | 0.281 |

The mean squared displacement of Ru, in Å²:

| Time (ps) | 300 K | 750 K | 1200 K | 1675 K | 2125 K |
| --- | --- | --- | --- | --- | --- |
| 0.05 | 0.011 | 0.030 | 0.048 | 0.071 | 0.093 |
| 0.10 | 0.016 | 0.044 | 0.076 | 0.127 | 0.186 |
| 0.15 | 0.011 | 0.034 | 0.058 | 0.107 | 0.179 |
| 0.25 | 0.011 | 0.035 | 0.058 | 0.097 | 0.151 |
| 0.45 | 0.011 | 0.029 | 0.051 | 0.087 | 0.133 |
| 0.75 | 0.012 | 0.033 | 0.057 | 0.095 | 0.146 |
| 1.35 | 0.011 | 0.029 | 0.051 | 0.091 | 0.152 |
| 2.30 | 0.011 | 0.030 | 0.052 | 0.096 | 0.151 |
| 4.00 | 0.010 | 0.032 | 0.056 | 0.096 | 0.147 |
| 6.00 | 0.011 | 0.033 | 0.055 | 0.097 | 0.148 |
| 8.00 | 0.011 | 0.031 | 0.057 | 0.095 | 0.154 |
| 10.00 | 0.011 | 0.033 | 0.057 | 0.096 | 0.155 |
| 12.00 | 0.012 | 0.032 | 0.055 | 0.101 | 0.151 |
| 14.00 | 0.011 | 0.031 | 0.055 | 0.094 | 0.145 |
| 16.00 | 0.010 | 0.032 | 0.055 | 0.093 | 0.154 |

U is the variance of an atom's position along one direction, for the atoms that kept to one site, with their mean position over each picosecond within 1 Å of it, and B = 8π²U is the thermal factor that diffraction would measure. Their errors are from the scatter among copies of one site, and from how far the run was off its temperature, and are doubled, since the copies don't move independently. The counts and the furthest move compare an atom's mean position in the last picosecond with that in the first, so they leave out vibration and fast turning. D is a sixth of the slope of the mean squared displacement, between a tenth and four tenths of the run. It is resolved if it's over three times its error, from resampling the atoms, and ten atoms went beyond 2 Å, or if it's over twice its error and five went beyond 6 Å. The element then diffuses if two went beyond 6 Å, and otherwise D is an upper limit. Short of that, it changes place if any atom went beyond 2 Å, and strays if over a quarter of its atoms didn't keep to one site. Otherwise it vibrates, off its site if half its atoms ended over 0.5 Å from any.

| T (K) | Element | Atoms | Kept one site | Median from a site (Å) | U (Å²) | B (Å²) | Over 2 Å | Over 6 Å | Furthest (Å) | D (cm²/s) | Verdict |
| --- | --- | --- | --- | --- | --- | --- | --- | --- | --- | --- | --- |
| 300 | O | 216 | 216 | 0.01 | 0.0030 ± 0.0001 | 0.24 ± 0.01 | 0 | 0 | 0.1 | not resolved | vibrates |
| 300 | P | 24 | 24 | 0.01 | 0.0021 ± 0.0001 | 0.17 ± 0.01 | 0 | 0 | 0.0 | not resolved | vibrates |
| 300 | Cr | 24 | 24 | 0.01 | 0.0022 ± 0.0001 | 0.18 ± 0.01 | 0 | 0 | 0.0 | not resolved | vibrates |
| 300 | Ga | 24 | 24 | 0.01 | 0.0039 ± 0.0002 | 0.31 ± 0.01 | 0 | 0 | 0.0 | not resolved | vibrates |
| 300 | Ru | 72 | 72 | 0.00 | 0.0018 ± 0.0001 | 0.14 ± 0.01 | 0 | 0 | 0.0 | not resolved | vibrates |
| 750 | O | 216 | 216 | 0.02 | 0.0085 ± 0.0004 | 0.67 ± 0.03 | 0 | 0 | 0.2 | not resolved | vibrates |
| 750 | P | 24 | 24 | 0.02 | 0.0102 ± 0.0041 | 0.81 ± 0.33 | 0 | 0 | 0.7 | not resolved | vibrates |
| 750 | Cr | 24 | 24 | 0.01 | 0.0061 ± 0.0003 | 0.48 ± 0.02 | 0 | 0 | 0.0 | not resolved | vibrates |
| 750 | Ga | 24 | 24 | 0.02 | 0.0109 ± 0.0006 | 0.86 ± 0.04 | 0 | 0 | 0.1 | not resolved | vibrates |
| 750 | Ru | 72 | 72 | 0.01 | 0.0053 ± 0.0002 | 0.42 ± 0.02 | 0 | 0 | 0.1 | not resolved | vibrates |
| 1200 | O | 216 | 216 | 0.06 | 0.0147 ± 0.0001 | 1.16 ± 0.01 | 0 | 0 | 0.3 | not resolved | vibrates |
| 1200 | P | 24 | 24 | 0.50 | 0.0390 ± 0.0059 | 3.08 ± 0.47 | 0 | 0 | 0.8 | not resolved | vibrates off its site |
| 1200 | Cr | 24 | 24 | 0.02 | 0.0100 ± 0.0002 | 0.79 ± 0.01 | 0 | 0 | 0.1 | not resolved | vibrates |
| 1200 | Ga | 24 | 24 | 0.18 | 0.0203 ± 0.0006 | 1.60 ± 0.05 | 0 | 0 | 0.2 | not resolved | vibrates |
| 1200 | Ru | 72 | 72 | 0.05 | 0.0092 ± 0.0001 | 0.73 ± 0.01 | 0 | 0 | 0.2 | not resolved | vibrates |
| 1675 | O | 216 | 216 | 0.06 | 0.0238 ± 0.0007 | 1.88 ± 0.05 | 0 | 0 | 0.3 | not resolved | vibrates |
| 1675 | P | 24 | 24 | 0.13 | 0.0566 ± 0.0037 | 4.47 ± 0.29 | 0 | 0 | 0.8 | not resolved | vibrates |
| 1675 | Cr | 24 | 24 | 0.02 | 0.0163 ± 0.0005 | 1.29 ± 0.04 | 0 | 0 | 0.1 | not resolved | vibrates |
| 1675 | Ga | 24 | 24 | 0.17 | 0.0330 ± 0.0013 | 2.61 ± 0.10 | 0 | 0 | 0.3 | not resolved | vibrates |
| 1675 | Ru | 72 | 72 | 0.06 | 0.0158 ± 0.0005 | 1.25 ± 0.04 | 0 | 0 | 0.2 | not resolved | vibrates |
| 2125 | O | 216 | 216 | 0.08 | 0.0351 ± 0.0007 | 2.77 ± 0.06 | 0 | 0 | 0.4 | not resolved | vibrates |
| 2125 | P | 24 | 24 | 0.36 | 0.0682 ± 0.0030 | 5.38 ± 0.24 | 0 | 0 | 0.8 | not resolved | vibrates |
| 2125 | Cr | 24 | 24 | 0.04 | 0.0234 ± 0.0006 | 1.85 ± 0.05 | 0 | 0 | 0.1 | not resolved | vibrates |
| 2125 | Ga | 24 | 24 | 0.21 | 0.0487 ± 0.0016 | 3.85 ± 0.12 | 0 | 0 | 0.3 | not resolved | vibrates |
| 2125 | Ru | 72 | 72 | 0.11 | 0.0247 ± 0.0007 | 1.95 ± 0.06 | 0 | 0 | 0.1 | not resolved | vibrates |

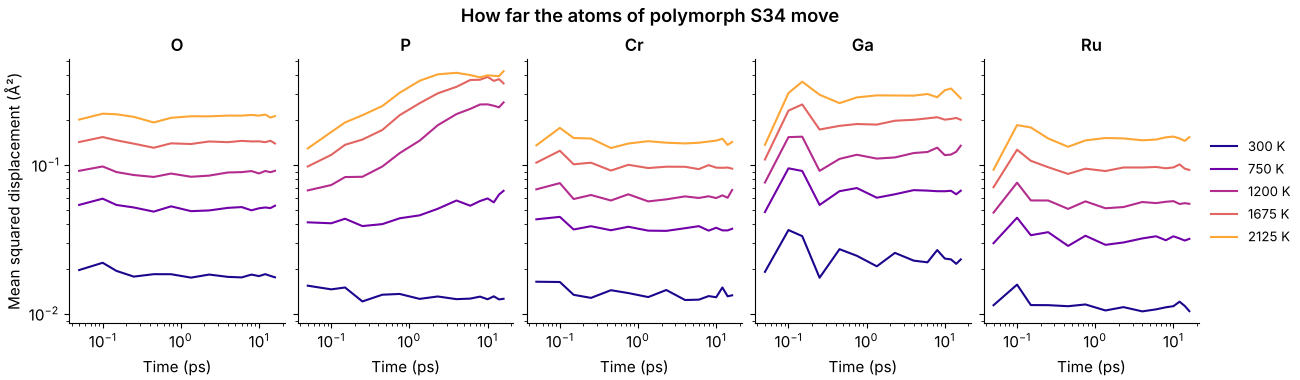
Each element's mean squared displacement against time in polymorph S34, with no defects put in. A level line is bounded motion, such as vibration or a group's turning, and one that keeps rising is hopping, diffusion or the sliding of layers or chains.

### Radial distributions

g(r) is the density of one element's atoms at a distance r from another's, over their mean density. It was gathered in the mean cell in steps of 0.05 Å, and is printed in steps of 0.1 Å from the first that isn't empty.

At 300 K:

| r (Å) | O–O | O–P | O–Cr | O–Ga | O–Ru | P–P | P–Cr | P–Ga | P–Ru | Cr–Cr | Cr–Ga | Cr–Ru | Ga–Ga | Ga–Ru | Ru–Ru |
| --- | --- | --- | --- | --- | --- | --- | --- | --- | --- | --- | --- | --- | --- | --- | --- |
| 1.45 | 0 | 0.16 | 0 | 0 | 0 | 0 | 0 | 0 | 0 | 0 | 0 | 0 | 0 | 0 | 0 |
| 1.55 | 0 | 10.35 | 0 | 0 | 0 | 0 | 0 | 0 | 0 | 0 | 0 | 0 | 0 | 0 | 0 |
| 1.65 | 0 | 4.35 | 0 | 0 | 0 | 0 | 0 | 0 | 0 | 0 | 0 | 0 | 0 | 0 | 0 |
| 1.75 | 0 | 0.97 | 0.45 | 0.16 | 0 | 0 | 0 | 0 | 0 | 0 | 0 | 0 | 0 | 0 | 0 |
| 1.85 | 0 | 0.01 | 6.80 | 3.60 | 0.80 | 0 | 0 | 0 | 0 | 0 | 0 | 0 | 0 | 0 | 0 |
| 1.95 | 0 | 0 | 8.77 | 6.11 | 3.39 | 0 | 0 | 0 | 0 | 0 | 0 | 0 | 0 | 0 | 0 |
| 2.05 | 0 | 0 | 4.69 | 5.34 | 7.41 | 0 | 0 | 0 | 0 | 0 | 0 | 0 | 0 | 0 | 0 |
| 2.15 | 0 | 0 | 0.54 | 2.63 | 4.70 | 0 | 0 | 0 | 0.47 | 0 | 0 | 0 | 0 | 0 | 0 |
| 2.25 | 0 | 0.01 | 0.01 | 1.08 | 1.30 | 0 | 0 | 0 | 5.21 | 0 | 0 | 0 | 0 | 0 | 0 |
| 2.35 | 0.29 | 0.15 | 0 | 0.52 | 0.13 | 0 | 0 | 0 | 2.05 | 0 | 0 | 0 | 0 | 0 | 0 |
| 2.45 | 1.36 | 0.56 | 0 | 0.19 | 0.01 | 0 | 0 | 0 | 0.05 | 0 | 0 | 0 | 0 | 0 | 0.32 |
| 2.55 | 2.07 | 0.64 | 0 | 0.02 | 0 | 0 | 0 | 0 | 0 | 0 | 0 | 0 | 0 | 0 | 3.09 |
| 2.65 | 3.30 | 0.48 | 0 | 0 | 0 | 0 | 0 | 0 | 0 | 0.90 | 0 | 0 | 0.17 | 0 | 0.67 |
| 2.75 | 3.24 | 0.21 | 0 | 0 | 0 | 0 | 0 | 0 | 0 | 10.56 | 0 | 0 | 5.44 | 0 | 0.01 |
| 2.85 | 2.11 | 0.58 | 0 | 0.01 | 0.03 | 0 | 0 | 0 | 0 | 5.47 | 0 | 0 | 12.70 | 0 | 0 |
| 2.95 | 1.54 | 1.86 | 0 | 0.10 | 0.28 | 0 | 0.54 | 0 | 0.31 | 9.45 | 0 | 0 | 9.07 | 0.05 | 0 |
| 3.05 | 1.51 | 0.62 | 0 | 0.33 | 0.78 | 0.51 | 7.14 | 0 | 3.14 | 2.94 | 0 | 0 | 1.77 | 1.40 | 0.26 |
| 3.15 | 1.45 | 0.34 | 0 | 0.72 | 0.92 | 5.53 | 5.40 | 0.30 | 3.16 | 0.04 | 0 | 0.01 | 0 | 5.35 | 3.63 |
| 3.25 | 1.05 | 0.73 | 0.16 | 0.94 | 0.84 | 5.47 | 7.29 | 3.04 | 2.42 | 0 | 0.10 | 0.73 | 0 | 6.64 | 4.05 |
| 3.35 | 0.61 | 0.50 | 0.98 | 1.03 | 1.22 | 0.27 | 3.47 | 5.19 | 1.00 | 0 | 1.00 | 3.03 | 0 | 2.23 | 1.26 |
| 3.45 | 0.17 | 1.54 | 1.91 | 1.55 | 1.07 | 0 | 0.02 | 2.75 | 0.77 | 0 | 3.40 | 7.83 | 0 | 1.85 | 1.52 |
| 3.55 | 0.03 | 2.36 | 1.45 | 1.66 | 0.76 | 0 | 0 | 2.50 | 1.99 | 0 | 3.85 | 9.57 | 0 | 3.45 | 1.95 |
| 3.65 | 0.13 | 2.10 | 1.22 | 1.31 | 0.97 | 0 | 0 | 4.24 | 0.50 | 0 | 1.32 | 1.81 | 0 | 1.99 | 2.85 |
| 3.75 | 0.60 | 1.04 | 2.02 | 1.03 | 1.42 | 0 | 0 | 4.11 | 0.58 | 0 | 0.12 | 0.08 | 0 | 0.45 | 0.78 |
| 3.85 | 1.05 | 0.81 | 2.70 | 0.69 | 1.49 | 0 | 0 | 1.79 | 2.08 | 0 | 0 | 0 | 0 | 0.05 | 0.01 |
| 3.95 | 1.14 | 1.18 | 1.74 | 0.37 | 1.43 | 0 | 0 | 0.17 | 2.02 | 0 | 0 | 0 | 0 | 0 | 0 |
| 4.05 | 1.24 | 2.29 | 0.45 | 0.33 | 0.98 | 0 | 0 | 0 | 0.84 | 0 | 0 | 0 | 0 | 0 | 0 |
| 4.15 | 0.94 | 2.31 | 0.16 | 0.85 | 0.72 | 0 | 0 | 0.05 | 0.62 | 0 | 0.02 | 0 | 0 | 0 | 0.05 |
| 4.25 | 0.67 | 1.18 | 0.89 | 1.08 | 0.99 | 0 | 0 | 0.62 | 0.28 | 0 | 0.25 | 0.08 | 0 | 0.03 | 0.53 |
| 4.35 | 0.70 | 0.29 | 2.44 | 1.25 | 1.51 | 0 | 0 | 1.46 | 0.05 | 0 | 1.33 | 0.66 | 0 | 0.24 | 1.09 |
| 4.45 | 0.67 | 0.39 | 2.18 | 1.38 | 1.23 | 0 | 0 | 0.98 | 0.39 | 0 | 3.40 | 1.05 | 0 | 0.83 | 1.00 |
| 4.55 | 0.67 | 0.24 | 0.98 | 1.45 | 0.82 | 0 | 0 | 1.04 | 1.24 | 0 | 3.50 | 0.69 | 0 | 0.68 | 0.57 |
| 4.65 | 0.68 | 0.43 | 0.41 | 1.31 | 1.08 | 0 | 0.31 | 1.33 | 1.74 | 0 | 2.65 | 0.64 | 0 | 0.18 | 0.18 |
| 4.75 | 0.92 | 1.17 | 0.55 | 1.05 | 1.14 | 0 | 2.85 | 0.74 | 1.63 | 0 | 2.18 | 0.91 | 0 | 0.05 | 0.10 |
| 4.85 | 1.22 | 1.13 | 0.42 | 1.12 | 0.90 | 0 | 2.03 | 1.40 | 0.48 | 0 | 0.94 | 0.66 | 0 | 0.55 | 0.67 |
| 4.95 | 1.54 | 0.93 | 0.07 | 1.39 | 1.00 | 0 | 0.06 | 0.81 | 0.15 | 0 | 0.11 | 0.43 | 0 | 2.20 | 1.10 |
| 5.05 | 1.79 | 1.05 | 0 | 1.26 | 1.24 | 0 | 0 | 0.28 | 0.89 | 0 | 0.21 | 1.47 | 0 | 2.29 | 0.92 |
| 5.15 | 1.82 | 0.98 | 0.07 | 1.07 | 0.89 | 0 | 0 | 1.52 | 1.82 | 0 | 0.81 | 2.14 | 0 | 0.71 | 1.41 |
| 5.25 | 1.61 | 0.47 | 0.65 | 0.96 | 0.68 | 0 | 0.32 | 2.12 | 1.58 | 0 | 0.94 | 1.21 | 0 | 1.33 | 1.02 |
| 5.35 | 1.31 | 0.54 | 1.76 | 0.90 | 1.17 | 0 | 2.15 | 0.64 | 1.20 | 0 | 0.25 | 0.45 | 0 | 1.60 | 0.40 |
| 5.45 | 0.96 | 0.70 | 1.48 | 0.73 | 1.17 | 0.24 | 1.59 | 0.80 | 1.68 | 0 | 0.01 | 1.54 | 0.01 | 0.45 | 0.62 |
| 5.55 | 0.84 | 0.81 | 1.19 | 0.62 | 0.71 | 2.31 | 0.09 | 1.87 | 1.12 | 0.14 | 0.25 | 1.99 | 0.20 | 0.32 | 0.65 |
| 5.65 | 0.75 | 1.15 | 1.11 | 0.63 | 0.65 | 4.72 | 0 | 1.44 | 0.74 | 2.34 | 1.89 | 2.03 | 2.48 | 1.32 | 1.85 |
| 5.75 | 0.74 | 1.14 | 0.93 | 0.68 | 0.74 | 6.54 | 0.10 | 1.66 | 1.32 | 4.29 | 3.57 | 1.31 | 3.77 | 1.45 | 2.71 |
| 5.85 | 0.47 | 1.04 | 0.74 | 0.73 | 0.59 | 1.06 | 1.73 | 2.40 | 0.72 | 0.59 | 3.45 | 1.26 | 0.89 | 1.15 | 1.67 |
| 5.95 | 0.26 | 1.13 | 0.82 | 1.01 | 0.84 | 0.01 | 3.63 | 1.64 | 0.81 | 0.01 | 2.99 | 1.12 | 0.25 | 0.68 | 1.08 |

At 750 K:

| r (Å) | O–O | O–P | O–Cr | O–Ga | O–Ru | P–P | P–Cr | P–Ga | P–Ru | Cr–Cr | Cr–Ga | Cr–Ru | Ga–Ga | Ga–Ru | Ru–Ru |
| --- | --- | --- | --- | --- | --- | --- | --- | --- | --- | --- | --- | --- | --- | --- | --- |
| 1.45 | 0 | 0.87 | 0 | 0 | 0 | 0 | 0 | 0 | 0 | 0 | 0 | 0 | 0 | 0 | 0 |
| 1.55 | 0 | 9.21 | 0 | 0 | 0 | 0 | 0 | 0 | 0 | 0 | 0 | 0 | 0 | 0 | 0 |
| 1.65 | 0 | 4.40 | 0.01 | 0 | 0 | 0 | 0 | 0 | 0 | 0 | 0 | 0 | 0 | 0 | 0 |
| 1.75 | 0 | 1.27 | 1.32 | 0.60 | 0.04 | 0 | 0 | 0 | 0 | 0 | 0 | 0 | 0 | 0 | 0 |
| 1.85 | 0 | 0.20 | 5.97 | 3.79 | 0.94 | 0 | 0 | 0 | 0 | 0 | 0 | 0 | 0 | 0 | 0 |
| 1.95 | 0 | 0.02 | 7.78 | 5.78 | 3.82 | 0 | 0 | 0 | 0 | 0 | 0 | 0 | 0 | 0 | 0 |
| 2.05 | 0 | 0.01 | 4.68 | 4.43 | 6.29 | 0 | 0 | 0 | 0.02 | 0 | 0 | 0 | 0 | 0 | 0 |
| 2.15 | 0 | 0.02 | 1.31 | 2.58 | 4.34 | 0 | 0 | 0 | 1.30 | 0 | 0 | 0 | 0 | 0 | 0 |
| 2.25 | 0.05 | 0.06 | 0.23 | 1.38 | 1.80 | 0 | 0 | 0 | 3.58 | 0 | 0 | 0 | 0 | 0 | 0 |
| 2.35 | 0.45 | 0.19 | 0.04 | 0.62 | 0.47 | 0 | 0 | 0 | 2.53 | 0 | 0 | 0 | 0 | 0 | 0.03 |
| 2.45 | 1.33 | 0.42 | 0.01 | 0.36 | 0.09 | 0 | 0 | 0 | 0.39 | 0 | 0 | 0 | 0 | 0 | 0.59 |
| 2.55 | 2.20 | 0.50 | 0 | 0.15 | 0.01 | 0 | 0 | 0 | 0.02 | 0.19 | 0 | 0 | 0.12 | 0 | 2.14 |
| 2.65 | 2.82 | 0.45 | 0 | 0.04 | 0.01 | 0 | 0 | 0 | 0 | 2.26 | 0 | 0 | 1.00 | 0 | 1.13 |
| 2.75 | 2.85 | 0.38 | 0 | 0.03 | 0.02 | 0 | 0.01 | 0 | 0 | 7.26 | 0 | 0 | 5.14 | 0 | 0.20 |
| 2.85 | 2.30 | 0.77 | 0 | 0.08 | 0.10 | 0 | 0.10 | 0 | 0.08 | 7.47 | 0 | 0 | 10.47 | 0.02 | 0.01 |
| 2.95 | 1.77 | 1.21 | 0 | 0.17 | 0.29 | 0.11 | 1.32 | 0.03 | 0.63 | 6.87 | 0 | 0 | 8.44 | 0.45 | 0.08 |
| 3.05 | 1.57 | 0.91 | 0.01 | 0.37 | 0.64 | 1.13 | 5.69 | 0.29 | 2.49 | 4.57 | 0 | 0.01 | 3.41 | 2.07 | 0.73 |
| 3.15 | 1.37 | 0.62 | 0.06 | 0.61 | 0.89 | 3.79 | 6.04 | 1.11 | 2.82 | 0.85 | 0.02 | 0.13 | 0.59 | 4.31 | 2.96 |
| 3.25 | 1.05 | 0.64 | 0.33 | 0.82 | 0.88 | 4.55 | 6.23 | 2.84 | 2.38 | 0.04 | 0.44 | 1.07 | 0.06 | 4.89 | 3.42 |
| 3.35 | 0.65 | 0.79 | 0.84 | 1.04 | 1.05 | 1.91 | 3.88 | 3.62 | 1.30 | 0 | 1.22 | 3.34 | 0 | 3.52 | 1.99 |
| 3.45 | 0.31 | 1.35 | 1.52 | 1.32 | 1.03 | 0.26 | 0.71 | 3.41 | 1.14 | 0 | 2.64 | 6.56 | 0 | 2.53 | 1.53 |
| 3.55 | 0.14 | 1.93 | 1.57 | 1.54 | 0.99 | 0.02 | 0.04 | 2.86 | 1.56 | 0 | 2.75 | 7.46 | 0 | 2.53 | 1.94 |
| 3.65 | 0.23 | 1.91 | 1.55 | 1.35 | 1.06 | 0 | 0 | 3.04 | 0.96 | 0 | 1.78 | 3.67 | 0 | 2.00 | 2.08 |
| 3.75 | 0.57 | 1.36 | 1.96 | 1.08 | 1.27 | 0 | 0 | 3.17 | 0.87 | 0 | 0.73 | 0.81 | 0 | 0.94 | 1.34 |
| 3.85 | 0.92 | 1.02 | 2.16 | 0.74 | 1.39 | 0 | 0 | 2.42 | 1.49 | 0 | 0.15 | 0.10 | 0 | 0.22 | 0.29 |
| 3.95 | 1.07 | 1.35 | 1.62 | 0.53 | 1.34 | 0 | 0 | 0.95 | 1.63 | 0 | 0.05 | 0.01 | 0 | 0.07 | 0.04 |
| 4.05 | 1.10 | 1.92 | 0.87 | 0.57 | 1.05 | 0 | 0 | 0.41 | 1.22 | 0 | 0.03 | 0 | 0 | 0.01 | 0.02 |
| 4.15 | 0.99 | 1.95 | 0.47 | 0.76 | 0.88 | 0 | 0 | 0.31 | 0.64 | 0 | 0.18 | 0.02 | 0 | 0.02 | 0.13 |
| 4.25 | 0.78 | 1.26 | 1.02 | 1.00 | 1.05 | 0 | 0 | 0.67 | 0.38 | 0 | 0.54 | 0.16 | 0 | 0.10 | 0.47 |
| 4.35 | 0.69 | 0.67 | 1.83 | 1.21 | 1.25 | 0 | 0 | 0.93 | 0.25 | 0 | 1.41 | 0.52 | 0 | 0.30 | 0.86 |
| 4.45 | 0.67 | 0.40 | 1.97 | 1.33 | 1.20 | 0 | 0 | 1.08 | 0.53 | 0 | 2.48 | 0.79 | 0 | 0.52 | 0.93 |
| 4.55 | 0.69 | 0.36 | 1.26 | 1.31 | 1.02 | 0 | 0.06 | 1.01 | 1.10 | 0 | 2.94 | 0.82 | 0 | 0.54 | 0.63 |
| 4.65 | 0.74 | 0.54 | 0.68 | 1.32 | 1.05 | 0 | 0.67 | 1.11 | 1.44 | 0 | 2.73 | 0.73 | 0 | 0.36 | 0.34 |
| 4.75 | 0.93 | 0.93 | 0.50 | 1.20 | 1.06 | 0 | 1.93 | 1.06 | 1.38 | 0 | 2.30 | 0.81 | 0 | 0.32 | 0.25 |
| 4.85 | 1.20 | 1.07 | 0.40 | 1.19 | 1.02 | 0 | 1.84 | 1.16 | 0.78 | 0 | 1.15 | 0.65 | 0 | 0.74 | 0.56 |
| 4.95 | 1.45 | 0.99 | 0.17 | 1.26 | 1.02 | 0 | 0.71 | 0.88 | 0.49 | 0 | 0.62 | 0.78 | 0 | 1.59 | 0.91 |
| 5.05 | 1.66 | 1.00 | 0.08 | 1.19 | 1.07 | 0 | 0.08 | 0.89 | 0.83 | 0 | 0.45 | 1.29 | 0 | 1.79 | 1.06 |
| 5.15 | 1.71 | 0.90 | 0.19 | 1.14 | 0.93 | 0 | 0.10 | 1.14 | 1.41 | 0 | 0.63 | 1.66 | 0 | 1.44 | 1.23 |
| 5.25 | 1.60 | 0.67 | 0.69 | 0.95 | 0.85 | 0 | 0.58 | 1.48 | 1.53 | 0 | 0.69 | 1.29 | 0 | 1.23 | 1.09 |
| 5.35 | 1.36 | 0.59 | 1.31 | 0.88 | 1.02 | 0.06 | 1.49 | 1.21 | 1.41 | 0 | 0.37 | 0.97 | 0.01 | 1.26 | 0.61 |
| 5.45 | 1.11 | 0.66 | 1.44 | 0.79 | 1.05 | 0.51 | 1.36 | 1.18 | 1.45 | 0.01 | 0.25 | 1.32 | 0.07 | 0.82 | 0.54 |
| 5.55 | 0.91 | 0.86 | 1.27 | 0.69 | 0.86 | 1.98 | 0.58 | 1.33 | 1.25 | 0.47 | 0.66 | 1.85 | 0.58 | 0.67 | 0.81 |
| 5.65 | 0.80 | 1.02 | 1.10 | 0.65 | 0.71 | 4.22 | 0.13 | 1.60 | 0.96 | 1.94 | 1.71 | 1.91 | 1.87 | 0.99 | 1.61 |
| 5.75 | 0.69 | 1.08 | 0.96 | 0.67 | 0.69 | 4.92 | 0.33 | 1.59 | 1.05 | 2.97 | 2.92 | 1.51 | 2.70 | 1.25 | 2.29 |
| 5.85 | 0.52 | 1.09 | 0.85 | 0.77 | 0.71 | 2.66 | 1.49 | 1.96 | 1.00 | 1.70 | 3.16 | 1.20 | 1.75 | 1.13 | 1.85 |
| 5.95 | 0.39 | 1.18 | 0.97 | 0.97 | 0.81 | 0.56 | 2.40 | 1.69 | 0.81 | 0.32 | 2.50 | 1.07 | 0.72 | 0.86 | 1.16 |

At 1200 K:

| r (Å) | O–O | O–P | O–Cr | O–Ga | O–Ru | P–P | P–Cr | P–Ga | P–Ru | Cr–Cr | Cr–Ga | Cr–Ru | Ga–Ga | Ga–Ru | Ru–Ru |
| --- | --- | --- | --- | --- | --- | --- | --- | --- | --- | --- | --- | --- | --- | --- | --- |
| 1.45 | 0 | 1.66 | 0 | 0 | 0 | 0 | 0 | 0 | 0 | 0 | 0 | 0 | 0 | 0 | 0 |
| 1.55 | 0 | 7.91 | 0 | 0 | 0 | 0 | 0 | 0 | 0 | 0 | 0 | 0 | 0 | 0 | 0 |
| 1.65 | 0 | 4.50 | 0.07 | 0.07 | 0 | 0 | 0 | 0 | 0 | 0 | 0 | 0 | 0 | 0 | 0 |
| 1.75 | 0 | 1.42 | 1.54 | 1.11 | 0.08 | 0 | 0 | 0 | 0 | 0 | 0 | 0 | 0 | 0 | 0 |
| 1.85 | 0 | 0.44 | 5.79 | 3.85 | 1.15 | 0 | 0 | 0 | 0 | 0 | 0 | 0 | 0 | 0 | 0 |
| 1.95 | 0 | 0.11 | 6.99 | 5.30 | 3.91 | 0 | 0 | 0 | 0 | 0 | 0 | 0 | 0 | 0 | 0 |
| 2.05 | 0 | 0.05 | 4.54 | 4.06 | 5.57 | 0 | 0 | 0 | 0.19 | 0 | 0 | 0 | 0 | 0 | 0 |
| 2.15 | 0.02 | 0.05 | 1.83 | 2.70 | 4.10 | 0 | 0 | 0 | 1.59 | 0 | 0 | 0 | 0 | 0 | 0 |
| 2.25 | 0.13 | 0.06 | 0.50 | 1.49 | 1.97 | 0 | 0 | 0 | 3.00 | 0 | 0 | 0 | 0 | 0 | 0 |
| 2.35 | 0.53 | 0.16 | 0.15 | 0.75 | 0.75 | 0 | 0 | 0 | 2.13 | 0 | 0 | 0 | 0 | 0 | 0.03 |
| 2.45 | 1.34 | 0.30 | 0.02 | 0.35 | 0.26 | 0 | 0 | 0 | 0.82 | 0.10 | 0 | 0 | 0 | 0 | 0.55 |
| 2.55 | 2.10 | 0.40 | 0.01 | 0.18 | 0.08 | 0 | 0 | 0 | 0.15 | 0.41 | 0 | 0 | 0.25 | 0 | 1.47 |
| 2.65 | 2.51 | 0.45 | 0 | 0.11 | 0.03 | 0 | 0 | 0 | 0.02 | 2.35 | 0 | 0 | 2.07 | 0 | 1.20 |
| 2.75 | 2.63 | 0.52 | 0 | 0.11 | 0.03 | 0.03 | 0.01 | 0.01 | 0.01 | 5.57 | 0 | 0 | 5.17 | 0.02 | 0.55 |
| 2.85 | 2.39 | 0.77 | 0 | 0.14 | 0.09 | 0 | 0.38 | 0.02 | 0.09 | 7.81 | 0 | 0 | 7.25 | 0.23 | 0.19 |
| 2.95 | 2.00 | 1.00 | 0 | 0.19 | 0.28 | 0.07 | 2.00 | 0.42 | 0.60 | 6.69 | 0 | 0 | 7.44 | 0.96 | 0.36 |
| 3.05 | 1.63 | 0.93 | 0.02 | 0.28 | 0.56 | 0.53 | 4.88 | 1.23 | 1.95 | 4.37 | 0 | 0.03 | 4.64 | 2.48 | 1.06 |
| 3.15 | 1.34 | 0.78 | 0.11 | 0.40 | 0.76 | 1.82 | 5.65 | 2.42 | 2.47 | 1.79 | 0.13 | 0.24 | 1.81 | 3.84 | 2.39 |
| 3.25 | 1.00 | 0.78 | 0.34 | 0.69 | 0.87 | 3.47 | 5.50 | 3.18 | 2.13 | 0.37 | 0.24 | 1.28 | 0.51 | 4.14 | 3.04 |
| 3.35 | 0.66 | 0.85 | 0.81 | 1.03 | 0.93 | 3.20 | 3.89 | 2.99 | 1.72 | 0.09 | 0.88 | 3.29 | 0.13 | 3.31 | 2.37 |
| 3.45 | 0.40 | 1.25 | 1.33 | 1.30 | 1.07 | 1.89 | 1.56 | 2.52 | 1.65 | 0 | 1.37 | 5.62 | 0 | 2.83 | 1.73 |
| 3.55 | 0.28 | 1.56 | 1.60 | 1.56 | 1.10 | 0.35 | 0.34 | 1.98 | 1.44 | 0 | 2.11 | 6.09 | 0 | 2.41 | 1.81 |
| 3.65 | 0.31 | 1.78 | 1.56 | 1.49 | 1.20 | 0.03 | 0.02 | 1.61 | 1.27 | 0 | 1.87 | 4.22 | 0 | 1.77 | 1.71 |
| 3.75 | 0.55 | 1.51 | 1.81 | 1.18 | 1.31 | 0 | 0 | 1.79 | 1.14 | 0 | 1.38 | 1.84 | 0 | 1.14 | 1.29 |
| 3.85 | 0.84 | 1.37 | 1.92 | 0.86 | 1.32 | 0 | 0 | 2.02 | 1.20 | 0 | 0.97 | 0.49 | 0 | 0.50 | 0.62 |
| 3.95 | 1.02 | 1.44 | 1.71 | 0.70 | 1.24 | 0 | 0 | 1.84 | 1.35 | 0 | 0.36 | 0.12 | 0 | 0.19 | 0.20 |
| 4.05 | 1.03 | 1.72 | 1.08 | 0.65 | 1.06 | 0 | 0 | 1.64 | 1.21 | 0 | 0.18 | 0.01 | 0 | 0.10 | 0.15 |
| 4.15 | 0.95 | 1.69 | 0.82 | 0.74 | 0.92 | 0 | 0 | 1.19 | 0.97 | 0 | 0.20 | 0.04 | 0 | 0.13 | 0.26 |
| 4.25 | 0.80 | 1.28 | 1.06 | 0.86 | 0.99 | 0 | 0 | 1.01 | 0.52 | 0 | 0.52 | 0.17 | 0 | 0.18 | 0.47 |
| 4.35 | 0.67 | 0.84 | 1.45 | 1.01 | 1.15 | 0 | 0 | 0.95 | 0.42 | 0 | 1.00 | 0.44 | 0 | 0.26 | 0.58 |
| 4.45 | 0.66 | 0.53 | 1.68 | 1.13 | 1.17 | 0 | 0.02 | 0.82 | 0.64 | 0 | 1.75 | 0.69 | 0 | 0.28 | 0.62 |
| 4.55 | 0.71 | 0.44 | 1.30 | 1.20 | 1.11 | 0 | 0.23 | 0.96 | 1.02 | 0 | 2.55 | 0.83 | 0 | 0.35 | 0.50 |
| 4.65 | 0.82 | 0.56 | 0.89 | 1.26 | 1.11 | 0 | 0.72 | 1.05 | 1.36 | 0 | 2.85 | 0.80 | 0 | 0.38 | 0.41 |
| 4.75 | 0.99 | 0.83 | 0.60 | 1.31 | 1.13 | 0 | 1.67 | 1.11 | 1.10 | 0 | 2.41 | 0.69 | 0 | 0.55 | 0.47 |
| 4.85 | 1.21 | 0.98 | 0.41 | 1.37 | 1.08 | 0 | 1.64 | 1.05 | 0.80 | 0 | 1.84 | 0.67 | 0 | 0.80 | 0.64 |
| 4.95 | 1.38 | 1.00 | 0.25 | 1.25 | 1.00 | 0 | 0.83 | 0.77 | 0.51 | 0 | 1.31 | 0.80 | 0 | 1.24 | 0.92 |
| 5.05 | 1.55 | 0.92 | 0.17 | 1.16 | 0.98 | 0 | 0.21 | 0.67 | 0.73 | 0 | 0.84 | 1.16 | 0 | 1.44 | 1.14 |
| 5.15 | 1.62 | 0.85 | 0.27 | 1.03 | 0.94 | 0 | 0.18 | 0.85 | 1.18 | 0 | 0.65 | 1.37 | 0 | 1.42 | 1.10 |
| 5.25 | 1.55 | 0.74 | 0.64 | 1.02 | 0.90 | 0.01 | 0.52 | 1.18 | 1.45 | 0 | 0.49 | 1.39 | 0 | 1.39 | 0.94 |
| 5.35 | 1.40 | 0.66 | 1.06 | 0.93 | 0.98 | 0.06 | 1.02 | 1.43 | 1.44 | 0 | 0.44 | 1.20 | 0.03 | 1.16 | 0.71 |
| 5.45 | 1.17 | 0.74 | 1.31 | 0.90 | 1.03 | 0.45 | 1.17 | 1.50 | 1.19 | 0.14 | 0.79 | 1.38 | 0.27 | 1.00 | 0.64 |
| 5.55 | 0.97 | 0.82 | 1.29 | 0.84 | 0.91 | 1.61 | 0.92 | 1.42 | 1.20 | 0.52 | 1.48 | 1.64 | 0.55 | 0.88 | 0.94 |
| 5.65 | 0.82 | 0.91 | 1.15 | 0.74 | 0.76 | 3.49 | 0.36 | 1.28 | 1.14 | 1.43 | 2.25 | 1.74 | 1.45 | 1.05 | 1.50 |
| 5.75 | 0.69 | 1.08 | 1.03 | 0.70 | 0.71 | 4.14 | 0.36 | 1.30 | 1.22 | 2.24 | 2.83 | 1.71 | 1.90 | 1.07 | 1.97 |
| 5.85 | 0.56 | 1.16 | 0.97 | 0.72 | 0.72 | 3.83 | 0.86 | 1.33 | 1.21 | 1.91 | 2.63 | 1.52 | 1.86 | 1.05 | 1.82 |
| 5.95 | 0.45 | 1.24 | 1.02 | 0.85 | 0.81 | 2.28 | 1.39 | 1.53 | 1.20 | 0.98 | 1.89 | 1.14 | 1.30 | 0.93 | 1.24 |

At 1675 K:

| r (Å) | O–O | O–P | O–Cr | O–Ga | O–Ru | P–P | P–Cr | P–Ga | P–Ru | Cr–Cr | Cr–Ga | Cr–Ru | Ga–Ga | Ga–Ru | Ru–Ru |
| --- | --- | --- | --- | --- | --- | --- | --- | --- | --- | --- | --- | --- | --- | --- | --- |
| 1.35 | 0 | 0.02 | 0 | 0 | 0 | 0 | 0 | 0 | 0 | 0 | 0 | 0 | 0 | 0 | 0 |
| 1.45 | 0 | 2.01 | 0 | 0 | 0 | 0 | 0 | 0 | 0 | 0 | 0 | 0 | 0 | 0 | 0 |
| 1.55 | 0 | 7.39 | 0 | 0 | 0 | 0 | 0 | 0 | 0 | 0 | 0 | 0 | 0 | 0 | 0 |
| 1.65 | 0 | 4.58 | 0.14 | 0.17 | 0 | 0 | 0 | 0 | 0 | 0 | 0 | 0 | 0 | 0 | 0 |
| 1.75 | 0 | 1.58 | 1.85 | 1.49 | 0.17 | 0 | 0 | 0 | 0 | 0 | 0 | 0 | 0 | 0 | 0 |
| 1.85 | 0 | 0.46 | 5.38 | 3.83 | 1.39 | 0 | 0 | 0 | 0 | 0 | 0 | 0 | 0 | 0 | 0 |
| 1.95 | 0 | 0.19 | 6.39 | 4.58 | 3.90 | 0 | 0 | 0 | 0.01 | 0 | 0 | 0 | 0 | 0 | 0 |
| 2.05 | 0 | 0.06 | 4.36 | 3.83 | 4.94 | 0 | 0 | 0 | 0.35 | 0 | 0 | 0 | 0 | 0 | 0 |
| 2.15 | 0.03 | 0.08 | 2.18 | 2.66 | 3.86 | 0 | 0 | 0 | 1.42 | 0 | 0 | 0 | 0 | 0 | 0 |
| 2.25 | 0.18 | 0.07 | 0.88 | 1.44 | 2.12 | 0 | 0 | 0 | 2.66 | 0 | 0 | 0 | 0 | 0 | 0 |
| 2.35 | 0.64 | 0.13 | 0.24 | 0.85 | 0.97 | 0 | 0 | 0 | 2.29 | 0.08 | 0 | 0 | 0 | 0 | 0.08 |
| 2.45 | 1.35 | 0.23 | 0.07 | 0.52 | 0.40 | 0 | 0 | 0 | 0.97 | 0.14 | 0 | 0 | 0.10 | 0 | 0.41 |
| 2.55 | 1.89 | 0.37 | 0.04 | 0.34 | 0.16 | 0 | 0 | 0 | 0.22 | 0.51 | 0 | 0 | 0.48 | 0 | 0.96 |
| 2.65 | 2.35 | 0.46 | 0 | 0.24 | 0.09 | 0 | 0.01 | 0 | 0.04 | 1.78 | 0 | 0 | 1.89 | 0 | 1.05 |
| 2.75 | 2.49 | 0.52 | 0.01 | 0.18 | 0.07 | 0 | 0.14 | 0.04 | 0.06 | 5.50 | 0 | 0 | 4.58 | 0.07 | 0.81 |
| 2.85 | 2.36 | 0.67 | 0 | 0.17 | 0.14 | 0 | 0.61 | 0.15 | 0.14 | 7.39 | 0 | 0 | 6.73 | 0.44 | 0.52 |
| 2.95 | 2.05 | 0.92 | 0.01 | 0.23 | 0.27 | 0.09 | 2.05 | 0.41 | 0.69 | 6.39 | 0.01 | 0.01 | 6.09 | 1.19 | 0.73 |
| 3.05 | 1.70 | 0.96 | 0.04 | 0.31 | 0.53 | 0.51 | 4.33 | 1.09 | 1.56 | 4.39 | 0.04 | 0.11 | 5.13 | 2.28 | 1.37 |
| 3.15 | 1.33 | 0.96 | 0.17 | 0.44 | 0.70 | 1.97 | 5.25 | 2.05 | 2.27 | 2.47 | 0.22 | 0.51 | 2.75 | 3.27 | 2.09 |
| 3.25 | 1.06 | 0.84 | 0.37 | 0.69 | 0.82 | 2.85 | 5.20 | 3.02 | 2.29 | 0.77 | 0.43 | 1.54 | 1.21 | 3.81 | 2.42 |
| 3.35 | 0.73 | 0.94 | 0.74 | 0.95 | 0.88 | 3.08 | 4.21 | 2.71 | 1.87 | 0.17 | 0.93 | 3.17 | 0.23 | 3.42 | 2.24 |
| 3.45 | 0.49 | 1.18 | 1.14 | 1.15 | 1.05 | 1.92 | 1.88 | 2.46 | 1.66 | 0.12 | 1.26 | 4.60 | 0.12 | 2.89 | 1.98 |
| 3.55 | 0.36 | 1.47 | 1.51 | 1.33 | 1.15 | 0.75 | 0.70 | 1.93 | 1.53 | 0 | 1.53 | 5.26 | 0 | 2.33 | 1.81 |
| 3.65 | 0.39 | 1.56 | 1.66 | 1.32 | 1.24 | 0.20 | 0.10 | 1.81 | 1.21 | 0 | 1.59 | 4.15 | 0 | 1.80 | 1.70 |
| 3.75 | 0.55 | 1.48 | 1.77 | 1.20 | 1.26 | 0.03 | 0.01 | 2.02 | 1.17 | 0 | 1.32 | 2.46 | 0 | 1.28 | 1.26 |
| 3.85 | 0.77 | 1.44 | 1.80 | 0.96 | 1.27 | 0 | 0 | 1.95 | 1.20 | 0 | 0.94 | 1.10 | 0 | 0.66 | 0.73 |
| 3.95 | 0.91 | 1.54 | 1.58 | 0.85 | 1.17 | 0.01 | 0 | 1.88 | 1.26 | 0 | 0.63 | 0.40 | 0 | 0.39 | 0.40 |
| 4.05 | 0.99 | 1.59 | 1.22 | 0.77 | 1.09 | 0 | 0 | 1.57 | 1.16 | 0 | 0.45 | 0.10 | 0 | 0.20 | 0.18 |
| 4.15 | 0.92 | 1.57 | 1.00 | 0.76 | 1.03 | 0 | 0 | 1.26 | 0.98 | 0 | 0.36 | 0.06 | 0 | 0.13 | 0.26 |
| 4.25 | 0.85 | 1.32 | 1.08 | 0.89 | 1.02 | 0 | 0 | 1.06 | 0.69 | 0 | 0.65 | 0.21 | 0 | 0.18 | 0.38 |
| 4.35 | 0.74 | 0.94 | 1.32 | 1.00 | 1.13 | 0 | 0 | 1.04 | 0.58 | 0 | 1.04 | 0.33 | 0 | 0.20 | 0.56 |
| 4.45 | 0.70 | 0.65 | 1.51 | 1.11 | 1.16 | 0 | 0.07 | 0.77 | 0.68 | 0 | 1.61 | 0.60 | 0 | 0.31 | 0.60 |
| 4.55 | 0.74 | 0.52 | 1.33 | 1.16 | 1.14 | 0 | 0.21 | 0.87 | 0.87 | 0 | 2.10 | 0.72 | 0 | 0.36 | 0.54 |
| 4.65 | 0.79 | 0.61 | 1.07 | 1.26 | 1.12 | 0 | 0.65 | 0.96 | 1.12 | 0 | 2.35 | 0.77 | 0 | 0.43 | 0.50 |
| 4.75 | 0.96 | 0.78 | 0.72 | 1.24 | 1.10 | 0 | 1.20 | 1.01 | 0.99 | 0 | 2.24 | 0.76 | 0 | 0.50 | 0.49 |
| 4.85 | 1.12 | 0.91 | 0.48 | 1.28 | 1.06 | 0 | 1.44 | 0.97 | 0.90 | 0 | 1.94 | 0.71 | 0 | 0.79 | 0.65 |
| 4.95 | 1.33 | 0.94 | 0.30 | 1.28 | 1.03 | 0 | 1.03 | 1.05 | 0.72 | 0 | 1.54 | 0.91 | 0 | 1.07 | 0.80 |
| 5.05 | 1.47 | 0.95 | 0.25 | 1.24 | 0.98 | 0 | 0.62 | 1.02 | 0.86 | 0 | 1.08 | 1.08 | 0 | 1.33 | 1.01 |
| 5.15 | 1.55 | 0.86 | 0.35 | 1.10 | 0.93 | 0 | 0.32 | 1.12 | 1.05 | 0 | 0.83 | 1.15 | 0 | 1.48 | 1.09 |
| 5.25 | 1.53 | 0.81 | 0.59 | 1.02 | 0.90 | 0.02 | 0.47 | 1.16 | 1.34 | 0.01 | 0.70 | 1.26 | 0.02 | 1.40 | 1.00 |
| 5.35 | 1.41 | 0.73 | 0.89 | 0.90 | 0.94 | 0.11 | 0.87 | 1.27 | 1.34 | 0.03 | 0.59 | 1.35 | 0.09 | 1.20 | 0.81 |
| 5.45 | 1.24 | 0.72 | 1.16 | 0.89 | 0.99 | 0.58 | 1.16 | 1.66 | 1.18 | 0.08 | 0.92 | 1.48 | 0.23 | 1.08 | 0.76 |
| 5.55 | 1.05 | 0.80 | 1.21 | 0.80 | 0.93 | 1.43 | 0.93 | 1.44 | 1.19 | 0.43 | 1.39 | 1.64 | 0.66 | 0.98 | 0.92 |
| 5.65 | 0.89 | 0.91 | 1.18 | 0.75 | 0.83 | 2.43 | 0.56 | 1.50 | 1.11 | 1.01 | 2.00 | 1.67 | 1.04 | 1.01 | 1.34 |
| 5.75 | 0.74 | 1.01 | 1.08 | 0.72 | 0.74 | 3.51 | 0.41 | 1.48 | 1.17 | 2.03 | 2.15 | 1.68 | 1.58 | 1.01 | 1.68 |
| 5.85 | 0.62 | 1.09 | 1.00 | 0.78 | 0.76 | 3.71 | 0.89 | 1.24 | 1.22 | 2.09 | 2.42 | 1.41 | 1.88 | 1.00 | 1.64 |
| 5.95 | 0.54 | 1.21 | 1.06 | 0.91 | 0.79 | 2.56 | 1.37 | 1.28 | 1.15 | 1.17 | 2.05 | 1.24 | 1.51 | 1.02 | 1.35 |

At 2125 K:

| r (Å) | O–O | O–P | O–Cr | O–Ga | O–Ru | P–P | P–Cr | P–Ga | P–Ru | Cr–Cr | Cr–Ga | Cr–Ru | Ga–Ga | Ga–Ru | Ru–Ru |
| --- | --- | --- | --- | --- | --- | --- | --- | --- | --- | --- | --- | --- | --- | --- | --- |
| 1.35 | 0 | 0.09 | 0 | 0 | 0 | 0 | 0 | 0 | 0 | 0 | 0 | 0 | 0 | 0 | 0 |
| 1.45 | 0 | 2.42 | 0 | 0 | 0 | 0 | 0 | 0 | 0 | 0 | 0 | 0 | 0 | 0 | 0 |
| 1.55 | 0 | 6.82 | 0.01 | 0.01 | 0 | 0 | 0 | 0 | 0 | 0 | 0 | 0 | 0 | 0 | 0 |
| 1.65 | 0 | 4.72 | 0.34 | 0.26 | 0.02 | 0 | 0 | 0 | 0 | 0 | 0 | 0 | 0 | 0 | 0 |
| 1.75 | 0 | 1.72 | 2.20 | 1.84 | 0.32 | 0 | 0 | 0 | 0 | 0 | 0 | 0 | 0 | 0 | 0 |
| 1.85 | 0 | 0.46 | 4.85 | 3.86 | 1.75 | 0 | 0 | 0 | 0 | 0 | 0 | 0 | 0 | 0 | 0 |
| 1.95 | 0 | 0.17 | 5.83 | 4.24 | 3.86 | 0 | 0 | 0 | 0.02 | 0 | 0 | 0 | 0 | 0 | 0 |
| 2.05 | 0.01 | 0.12 | 4.21 | 3.39 | 4.40 | 0 | 0 | 0 | 0.42 | 0 | 0 | 0 | 0 | 0 | 0 |
| 2.15 | 0.06 | 0.11 | 2.36 | 2.28 | 3.47 | 0 | 0 | 0 | 1.63 | 0 | 0 | 0 | 0 | 0 | 0 |
| 2.25 | 0.29 | 0.11 | 1.02 | 1.51 | 2.09 | 0 | 0 | 0 | 2.12 | 0 | 0 | 0 | 0 | 0 | 0 |
| 2.35 | 0.72 | 0.13 | 0.49 | 0.94 | 1.10 | 0 | 0 | 0 | 1.97 | 0.08 | 0 | 0 | 0 | 0 | 0.09 |
| 2.45 | 1.32 | 0.23 | 0.18 | 0.68 | 0.56 | 0 | 0 | 0 | 1.05 | 0.35 | 0 | 0 | 0.14 | 0.01 | 0.39 |
| 2.55 | 1.84 | 0.31 | 0.10 | 0.46 | 0.31 | 0 | 0 | 0 | 0.55 | 0.59 | 0 | 0 | 0.49 | 0.01 | 0.64 |
| 2.65 | 2.12 | 0.33 | 0.04 | 0.33 | 0.20 | 0 | 0 | 0.01 | 0.19 | 2.38 | 0 | 0.01 | 1.45 | 0.03 | 0.85 |
| 2.75 | 2.31 | 0.47 | 0.02 | 0.28 | 0.14 | 0.03 | 0.17 | 0.03 | 0.15 | 4.81 | 0 | 0 | 3.17 | 0.21 | 0.83 |
| 2.85 | 2.24 | 0.71 | 0.01 | 0.25 | 0.21 | 0.11 | 1.00 | 0.21 | 0.21 | 6.10 | 0.04 | 0.01 | 5.82 | 0.57 | 0.90 |
| 2.95 | 2.06 | 0.93 | 0.03 | 0.27 | 0.31 | 0.22 | 2.04 | 0.51 | 0.71 | 5.66 | 0.01 | 0.04 | 7.02 | 1.08 | 1.16 |
| 3.05 | 1.76 | 0.92 | 0.07 | 0.33 | 0.48 | 0.57 | 3.76 | 1.21 | 1.38 | 4.59 | 0.15 | 0.20 | 5.34 | 2.27 | 1.52 |
| 3.15 | 1.40 | 0.99 | 0.22 | 0.53 | 0.64 | 1.47 | 4.97 | 2.14 | 1.99 | 3.14 | 0.33 | 0.83 | 3.10 | 2.91 | 2.03 |
| 3.25 | 1.06 | 0.99 | 0.42 | 0.67 | 0.77 | 2.17 | 4.71 | 2.56 | 2.00 | 1.39 | 0.45 | 1.68 | 1.66 | 3.36 | 2.21 |
| 3.35 | 0.80 | 0.95 | 0.75 | 0.82 | 0.86 | 2.65 | 4.27 | 2.67 | 2.09 | 0.59 | 0.76 | 3.25 | 0.57 | 3.25 | 2.05 |
| 3.45 | 0.58 | 1.16 | 1.09 | 1.04 | 1.03 | 2.33 | 2.35 | 2.13 | 1.71 | 0.18 | 1.26 | 4.12 | 0.29 | 2.88 | 1.92 |
| 3.55 | 0.48 | 1.36 | 1.41 | 1.12 | 1.15 | 1.23 | 0.95 | 2.13 | 1.54 | 0 | 1.32 | 4.42 | 0.05 | 2.32 | 1.73 |
| 3.65 | 0.46 | 1.45 | 1.57 | 1.21 | 1.23 | 0.50 | 0.39 | 2.03 | 1.35 | 0 | 1.44 | 3.84 | 0.05 | 1.97 | 1.50 |
| 3.75 | 0.58 | 1.49 | 1.81 | 1.19 | 1.22 | 0.14 | 0.08 | 1.95 | 1.12 | 0 | 0.99 | 2.59 | 0 | 1.35 | 1.22 |
| 3.85 | 0.71 | 1.43 | 1.69 | 1.05 | 1.25 | 0.01 | 0.01 | 1.78 | 1.16 | 0 | 0.90 | 1.43 | 0 | 0.87 | 0.88 |
| 3.95 | 0.87 | 1.60 | 1.49 | 0.95 | 1.19 | 0 | 0 | 1.73 | 1.15 | 0 | 0.79 | 0.72 | 0 | 0.58 | 0.55 |
| 4.05 | 0.92 | 1.53 | 1.27 | 0.90 | 1.10 | 0 | 0 | 1.57 | 1.10 | 0 | 0.55 | 0.34 | 0 | 0.32 | 0.35 |
| 4.15 | 0.89 | 1.51 | 1.10 | 0.89 | 1.05 | 0 | 0 | 1.48 | 0.94 | 0 | 0.60 | 0.23 | 0 | 0.19 | 0.27 |
| 4.25 | 0.83 | 1.25 | 1.11 | 0.85 | 1.07 | 0 | 0 | 1.11 | 0.85 | 0 | 0.84 | 0.21 | 0 | 0.19 | 0.36 |
| 4.35 | 0.78 | 0.97 | 1.25 | 1.01 | 1.12 | 0 | 0.02 | 1.20 | 0.75 | 0 | 1.12 | 0.36 | 0 | 0.21 | 0.46 |
| 4.45 | 0.73 | 0.77 | 1.34 | 1.09 | 1.14 | 0 | 0.08 | 0.89 | 0.77 | 0 | 1.47 | 0.49 | 0 | 0.27 | 0.52 |
| 4.55 | 0.76 | 0.66 | 1.28 | 1.18 | 1.14 | 0 | 0.25 | 0.95 | 0.84 | 0 | 1.67 | 0.69 | 0 | 0.33 | 0.55 |
| 4.65 | 0.84 | 0.64 | 1.16 | 1.18 | 1.10 | 0 | 0.55 | 1.02 | 1.04 | 0 | 2.10 | 0.74 | 0 | 0.44 | 0.53 |
| 4.75 | 0.97 | 0.74 | 0.81 | 1.26 | 1.10 | 0 | 1.00 | 0.88 | 0.94 | 0 | 2.08 | 0.77 | 0 | 0.57 | 0.54 |
| 4.85 | 1.11 | 0.88 | 0.57 | 1.25 | 1.07 | 0 | 1.28 | 1.03 | 0.92 | 0 | 1.87 | 0.74 | 0 | 0.74 | 0.71 |
| 4.95 | 1.24 | 0.90 | 0.42 | 1.24 | 1.03 | 0 | 1.07 | 1.06 | 0.87 | 0 | 1.74 | 0.86 | 0 | 0.92 | 0.85 |
| 5.05 | 1.39 | 0.97 | 0.37 | 1.19 | 0.99 | 0 | 0.80 | 0.98 | 0.88 | 0 | 1.41 | 0.97 | 0.01 | 1.18 | 1.00 |
| 5.15 | 1.47 | 0.87 | 0.41 | 1.07 | 0.94 | 0 | 0.47 | 1.00 | 1.07 | 0 | 1.13 | 1.14 | 0.02 | 1.33 | 0.98 |
| 5.25 | 1.47 | 0.81 | 0.59 | 0.97 | 0.90 | 0.02 | 0.57 | 1.19 | 1.24 | 0.02 | 0.78 | 1.24 | 0.03 | 1.44 | 1.01 |
| 5.35 | 1.38 | 0.77 | 0.81 | 0.97 | 0.92 | 0.17 | 0.81 | 1.32 | 1.18 | 0.03 | 0.86 | 1.29 | 0.11 | 1.29 | 0.89 |
| 5.45 | 1.25 | 0.76 | 1.01 | 0.86 | 0.93 | 0.56 | 1.05 | 1.28 | 1.27 | 0.12 | 1.01 | 1.51 | 0.30 | 1.18 | 0.87 |
| 5.55 | 1.09 | 0.79 | 1.13 | 0.85 | 0.91 | 1.64 | 0.80 | 1.39 | 1.17 | 0.45 | 1.32 | 1.68 | 0.58 | 1.14 | 1.00 |
| 5.65 | 0.96 | 0.92 | 1.11 | 0.81 | 0.85 | 2.16 | 0.66 | 1.44 | 1.08 | 0.98 | 1.86 | 1.69 | 0.90 | 1.01 | 1.21 |
| 5.75 | 0.81 | 0.99 | 1.08 | 0.78 | 0.82 | 3.11 | 0.66 | 1.38 | 1.16 | 1.42 | 1.83 | 1.55 | 1.46 | 1.02 | 1.39 |
| 5.85 | 0.71 | 1.09 | 1.09 | 0.81 | 0.78 | 3.05 | 0.80 | 1.38 | 1.16 | 1.81 | 2.14 | 1.43 | 1.49 | 0.99 | 1.49 |
| 5.95 | 0.64 | 1.14 | 1.06 | 0.86 | 0.82 | 2.70 | 0.98 | 1.36 | 1.20 | 1.36 | 1.88 | 1.23 | 1.49 | 0.97 | 1.33 |

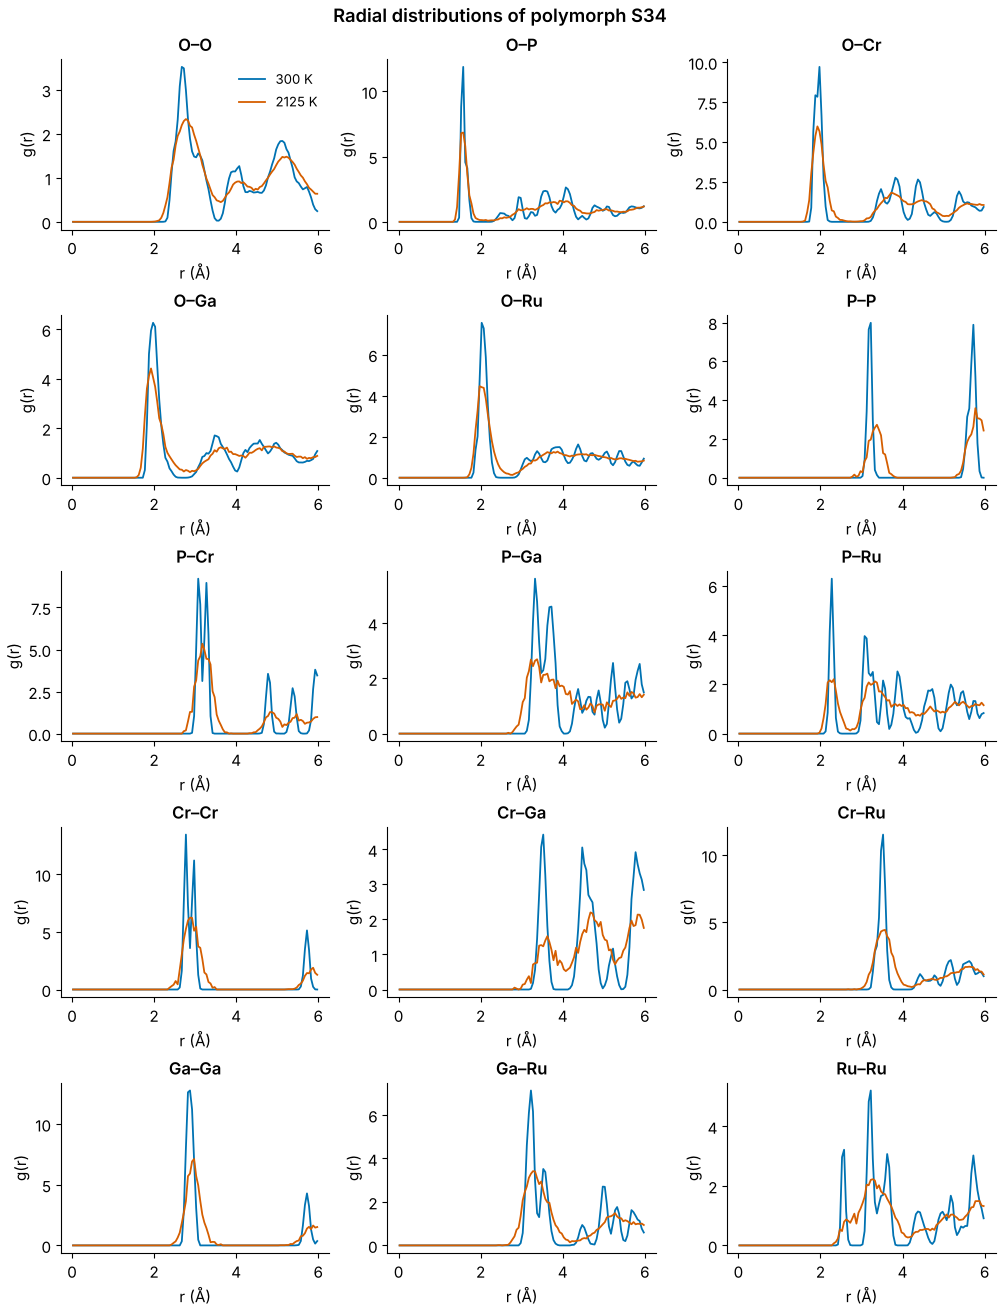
The radial distribution of each pair of elements in polymorph S34, at 300 and 2125 K.

The number of neighbours is the integral of 4πr²ρ g(r) out to the minimum after the first peak, on the finer steps. A peak under 0.8 doesn't count, and a pair is left out unless g(r), smoothed, then falls to under 1 and under 0.6 of the peak within the range gathered.

| T (K) | Pair | Peak (Å) | Height | Minimum (Å) | Of the second round the first | Of the first round the second |
| --- | --- | --- | --- | --- | --- | --- |
| 300 | O–O | 2.68 | 3.5 | 3.60 | 11.23 | 11.23 |
| 750 | O–O | 2.73 | 2.9 | 3.60 | 11.26 | 11.26 |
| 1200 | O–O | 2.78 | 2.6 | 3.60 | 11.25 | 11.25 |
| 1675 | O–O | 2.78 | 2.5 | 3.60 | 11.19 | 11.19 |
| 2125 | O–O | 2.78 | 2.3 | 3.65 | 11.31 | 11.31 |
| 300 | O–P | 1.58 | 11.9 | 2.00 | 0.33 | 3.00 |
| 750 | O–P | 1.58 | 10.1 | 2.10 | 0.33 | 3.00 |
| 1200 | O–P | 1.58 | 8.6 | 2.15 | 0.33 | 3.01 |
| 1675 | O–P | 1.58 | 7.8 | 2.15 | 0.33 | 3.01 |
| 2125 | O–P | 1.58 | 6.8 | 2.25 | 0.34 | 3.05 |
| 300 | O–Cr | 1.98 | 9.7 | 2.40 | 0.67 | 6.00 |
| 750 | O–Cr | 1.93 | 7.9 | 2.60 | 0.67 | 6.00 |
| 1200 | O–Cr | 1.93 | 7.2 | 2.70 | 0.67 | 6.00 |
| 1675 | O–Cr | 1.93 | 6.6 | 2.85 | 0.67 | 6.00 |
| 2125 | O–Cr | 1.93 | 6.0 | 2.85 | 0.67 | 6.00 |
| 300 | O–Ga | 1.98 | 6.3 | 2.75 | 0.67 | 6.00 |
| 750 | O–Ga | 1.98 | 5.9 | 2.75 | 0.67 | 6.00 |
| 1200 | O–Ga | 1.93 | 5.4 | 2.70 | 0.67 | 5.99 |
| 1675 | O–Ga | 1.93 | 4.7 | 2.85 | 0.68 | 6.09 |
| 2125 | O–Ga | 1.93 | 4.4 | 2.90 | 0.68 | 6.12 |
| 300 | O–Ru | 2.02 | 7.5 | 2.65 | 1.89 | 5.67 |
| 750 | O–Ru | 2.02 | 6.4 | 2.65 | 1.89 | 5.67 |
| 1200 | O–Ru | 2.08 | 5.6 | 2.70 | 1.89 | 5.67 |
| 1675 | O–Ru | 2.02 | 5.1 | 2.75 | 1.89 | 5.67 |
| 2125 | O–Ru | 1.98 | 4.5 | 2.75 | 1.88 | 5.65 |
| 300 | P–P | 3.23 | 8.0 | 3.55 | 1.00 | 1.00 |
| 750 | P–P | 3.23 | 5.3 | 3.75 | 1.00 | 1.00 |
| 1200 | P–P | 3.28 | 3.6 | 3.85 | 1.00 | 1.00 |
| 1675 | P–P | 3.33 | 3.4 | 4.10 | 1.00 | 1.00 |
| 2125 | P–P | 3.38 | 2.7 | 4.00 | 1.00 | 1.00 |
| 300 | P–Cr | 3.08 | 9.2 | 3.60 | 2.00 | 2.00 |
| 750 | P–Cr | 3.08 | 6.9 | 3.70 | 2.00 | 2.00 |
| 1200 | P–Cr | 3.18 | 5.7 | 3.80 | 2.00 | 2.00 |
| 1675 | P–Cr | 3.23 | 5.6 | 3.95 | 2.00 | 2.00 |
| 2125 | P–Cr | 3.18 | 5.3 | 4.05 | 2.00 | 2.00 |
| 750 | P–Ga | 3.43 | 3.9 | 4.15 | 2.51 | 2.51 |
| 1675 | P–Ga | 3.28 | 3.3 | 4.50 | 2.90 | 2.90 |
| 2125 | P–Ga | 3.38 | 2.7 | 4.55 | 2.96 | 2.96 |
| 300 | P–Ru | 2.27 | 6.3 | 2.65 | 1.00 | 0.33 |
| 750 | P–Ru | 2.23 | 3.6 | 2.70 | 1.00 | 0.33 |
| 1200 | P–Ru | 2.27 | 3.2 | 2.75 | 1.00 | 0.33 |
| 1675 | P–Ru | 2.27 | 2.7 | 2.75 | 1.00 | 0.33 |
| 2125 | P–Ru | 2.33 | 2.2 | 2.75 | 1.00 | 0.33 |
| 300 | Cr–Cr | 2.78 | 13.4 | 3.30 | 2.00 | 2.00 |
| 750 | Cr–Cr | 2.83 | 8.6 | 3.45 | 2.00 | 2.00 |
| 1200 | Cr–Cr | 2.83 | 8.0 | 3.50 | 2.00 | 2.00 |
| 1675 | Cr–Cr | 2.88 | 7.7 | 3.65 | 2.00 | 2.00 |
| 2125 | Cr–Cr | 2.88 | 6.2 | 3.65 | 2.00 | 2.00 |
| 300 | Cr–Ga | 3.53 | 4.4 | 3.95 | 1.00 | 1.00 |
| 750 | Cr–Ga | 3.48 | 3.0 | 4.05 | 1.00 | 1.00 |
| 1200 | Cr–Ga | 3.62 | 2.2 | 4.10 | 1.00 | 1.00 |
| 1675 | Cr–Ga | 3.58 | 1.7 | 4.15 | 1.00 | 1.00 |
| 2125 | Cr–Ga | 3.62 | 1.5 | 4.10 | 0.92 | 0.92 |
| 300 | Cr–Ru | 3.53 | 11.5 | 3.95 | 7.00 | 2.33 |
| 750 | Cr–Ru | 3.53 | 8.1 | 4.05 | 7.00 | 2.33 |
| 1200 | Cr–Ru | 3.53 | 6.2 | 4.10 | 7.00 | 2.33 |
| 1675 | Cr–Ru | 3.53 | 5.3 | 4.15 | 7.01 | 2.34 |
| 2125 | Cr–Ru | 3.58 | 4.4 | 4.25 | 7.07 | 2.36 |
| 300 | Ga–Ga | 2.88 | 12.8 | 3.25 | 2.00 | 2.00 |
| 750 | Ga–Ga | 2.88 | 10.6 | 3.40 | 2.00 | 2.00 |
| 1200 | Ga–Ga | 2.98 | 7.8 | 3.55 | 2.00 | 2.00 |
| 1675 | Ga–Ga | 2.83 | 6.9 | 3.65 | 2.00 | 2.00 |
| 2125 | Ga–Ga | 2.98 | 7.1 | 3.80 | 2.00 | 2.00 |
| 750 | Ga–Ru | 3.23 | 5.0 | 4.10 | 6.50 | 2.17 |
| 1200 | Ga–Ru | 3.28 | 4.1 | 4.10 | 6.51 | 2.17 |
| 1675 | Ga–Ru | 3.23 | 4.0 | 4.20 | 6.54 | 2.18 |
| 2125 | Ga–Ru | 3.28 | 3.4 | 4.25 | 6.55 | 2.18 |
| 300 | Ru–Ru | 2.58 | 3.2 | 2.90 | 0.67 | 0.67 |
| 750 | Ru–Ru | 2.58 | 2.5 | 2.90 | 0.67 | 0.67 |
| 1200 | Ru–Ru | 2.58 | 1.6 | 2.90 | 0.66 | 0.66 |
| 2125 | Ru–Ru | 3.28 | 2.2 | 4.15 | 5.38 | 5.38 |

### Vibrational spectra

Each element's spectrum is the power of the Fourier transform of its velocities, in overlapping windows of 4 ps, with the frequencies corrected for the time step. For comparison the 1080 harmonic modes of the same box were found at 0 K by finite displacements, up to 31.2 THz, and none is imaginary beyond 0.3i THz. The difference between the two is from expansion and anharmonic motion.

The spectrum of O in 1/THz, smoothed by a Gaussian of σ = 0.30 THz, up to 35.8 THz and without the empty rows:

| THz | Harmonic | 300 K | 750 K | 1200 K | 1675 K | 2125 K |
| --- | --- | --- | --- | --- | --- | --- |
| 0.25 | 0.001 | 0.000 | 0.000 | 0.000 | 0.000 | 0.000 |
| 1.25 | 0.000 | 0.000 | 0.000 | 0.000 | 0.001 | 0.001 |
| 1.75 | 0.001 | 0.000 | 0.002 | 0.001 | 0.002 | 0.005 |
| 2.25 | 0.003 | 0.002 | 0.006 | 0.004 | 0.006 | 0.009 |
| 2.75 | 0.004 | 0.005 | 0.007 | 0.007 | 0.009 | 0.011 |
| 3.25 | 0.007 | 0.009 | 0.008 | 0.010 | 0.010 | 0.013 |
| 3.75 | 0.008 | 0.009 | 0.008 | 0.010 | 0.012 | 0.016 |
| 4.25 | 0.008 | 0.010 | 0.012 | 0.014 | 0.016 | 0.019 |
| 4.75 | 0.013 | 0.014 | 0.015 | 0.016 | 0.018 | 0.021 |
| 5.25 | 0.014 | 0.016 | 0.017 | 0.017 | 0.020 | 0.024 |
| 5.75 | 0.015 | 0.019 | 0.018 | 0.020 | 0.023 | 0.026 |
| 6.25 | 0.019 | 0.022 | 0.022 | 0.024 | 0.025 | 0.029 |
| 6.75 | 0.022 | 0.026 | 0.026 | 0.026 | 0.029 | 0.033 |
| 7.25 | 0.028 | 0.030 | 0.028 | 0.031 | 0.033 | 0.037 |
| 7.75 | 0.031 | 0.030 | 0.029 | 0.032 | 0.036 | 0.039 |
| 8.25 | 0.025 | 0.026 | 0.027 | 0.031 | 0.040 | 0.044 |
| 8.75 | 0.022 | 0.026 | 0.033 | 0.035 | 0.044 | 0.048 |
| 9.25 | 0.032 | 0.035 | 0.039 | 0.042 | 0.045 | 0.048 |
| 9.75 | 0.034 | 0.036 | 0.041 | 0.044 | 0.044 | 0.048 |
| 10.25 | 0.037 | 0.036 | 0.039 | 0.040 | 0.043 | 0.050 |
| 10.75 | 0.037 | 0.033 | 0.033 | 0.038 | 0.045 | 0.055 |
| 11.25 | 0.030 | 0.026 | 0.030 | 0.043 | 0.052 | 0.062 |
| 11.75 | 0.019 | 0.025 | 0.040 | 0.052 | 0.059 | 0.067 |
| 12.25 | 0.036 | 0.043 | 0.052 | 0.058 | 0.066 | 0.073 |
| 12.75 | 0.054 | 0.053 | 0.061 | 0.064 | 0.076 | 0.082 |
| 13.25 | 0.058 | 0.060 | 0.071 | 0.074 | 0.086 | 0.087 |
| 13.75 | 0.071 | 0.078 | 0.087 | 0.092 | 0.092 | 0.087 |
| 14.25 | 0.095 | 0.096 | 0.099 | 0.104 | 0.093 | 0.084 |
| 14.75 | 0.098 | 0.106 | 0.102 | 0.100 | 0.090 | 0.079 |
| 15.25 | 0.106 | 0.110 | 0.105 | 0.090 | 0.084 | 0.075 |
| 15.75 | 0.111 | 0.114 | 0.103 | 0.085 | 0.079 | 0.074 |
| 16.25 | 0.113 | 0.101 | 0.089 | 0.085 | 0.076 | 0.068 |
| 16.75 | 0.092 | 0.084 | 0.080 | 0.078 | 0.069 | 0.060 |
| 17.25 | 0.084 | 0.082 | 0.068 | 0.063 | 0.061 | 0.052 |
| 17.75 | 0.087 | 0.068 | 0.046 | 0.052 | 0.055 | 0.046 |
| 18.25 | 0.048 | 0.029 | 0.036 | 0.053 | 0.051 | 0.043 |
| 18.75 | 0.008 | 0.023 | 0.052 | 0.059 | 0.045 | 0.039 |
| 19.25 | 0.033 | 0.059 | 0.062 | 0.054 | 0.040 | 0.031 |
| 19.75 | 0.070 | 0.071 | 0.057 | 0.045 | 0.032 | 0.025 |
| 20.25 | 0.067 | 0.059 | 0.050 | 0.036 | 0.025 | 0.023 |
| 20.75 | 0.055 | 0.052 | 0.040 | 0.025 | 0.020 | 0.022 |
| 21.25 | 0.055 | 0.043 | 0.028 | 0.017 | 0.020 | 0.020 |
| 21.75 | 0.043 | 0.031 | 0.018 | 0.013 | 0.020 | 0.018 |
| 22.25 | 0.024 | 0.014 | 0.010 | 0.014 | 0.017 | 0.016 |
| 22.75 | 0.004 | 0.006 | 0.010 | 0.018 | 0.014 | 0.014 |
| 23.25 | 0.001 | 0.004 | 0.017 | 0.014 | 0.014 | 0.013 |
| 23.75 | 0.002 | 0.013 | 0.015 | 0.013 | 0.013 | 0.010 |
| 24.25 | 0.019 | 0.015 | 0.013 | 0.014 | 0.009 | 0.009 |
| 24.75 | 0.012 | 0.009 | 0.016 | 0.010 | 0.007 | 0.009 |
| 25.25 | 0.012 | 0.018 | 0.008 | 0.006 | 0.007 | 0.009 |
| 25.75 | 0.020 | 0.008 | 0.004 | 0.005 | 0.008 | 0.010 |
| 26.25 | 0.003 | 0.002 | 0.003 | 0.006 | 0.010 | 0.011 |
| 26.75 | 0.000 | 0.001 | 0.005 | 0.009 | 0.012 | 0.012 |
| 27.25 | 0.000 | 0.002 | 0.009 | 0.013 | 0.014 | 0.013 |
| 27.75 | 0.002 | 0.011 | 0.014 | 0.015 | 0.014 | 0.013 |
| 28.25 | 0.019 | 0.019 | 0.016 | 0.015 | 0.012 | 0.012 |
| 28.75 | 0.019 | 0.018 | 0.015 | 0.014 | 0.011 | 0.010 |
| 29.25 | 0.013 | 0.012 | 0.014 | 0.012 | 0.011 | 0.008 |
| 29.75 | 0.011 | 0.013 | 0.012 | 0.011 | 0.009 | 0.006 |
| 30.25 | 0.015 | 0.013 | 0.011 | 0.009 | 0.006 | 0.004 |
| 30.75 | 0.016 | 0.013 | 0.007 | 0.006 | 0.004 | 0.003 |
| 31.25 | 0.014 | 0.005 | 0.004 | 0.003 | 0.003 | 0.003 |
| 31.75 | 0.002 | 0.002 | 0.002 | 0.002 | 0.002 | 0.002 |
| 32.25 | 0.000 | 0.001 | 0.001 | 0.002 | 0.002 | 0.002 |
| 32.75 | 0.000 | 0.000 | 0.001 | 0.001 | 0.001 | 0.002 |
| 33.25 | 0.000 | 0.000 | 0.001 | 0.001 | 0.001 | 0.001 |
| 33.75 | 0.000 | 0.000 | 0.001 | 0.001 | 0.001 | 0.001 |
| 34.25 | 0.000 | 0.000 | 0.001 | 0.001 | 0.001 | 0.001 |
| 34.75 | 0.000 | 0.000 | 0.001 | 0.001 | 0.001 | 0.001 |
| 35.25 | 0.000 | 0.000 | 0.001 | 0.001 | 0.001 | 0.001 |
| 35.75 | 0.000 | 0.000 | 0.000 | 0.001 | 0.001 | 0.001 |

The spectrum of P in 1/THz, smoothed by a Gaussian of σ = 0.30 THz, up to 35.8 THz and without the empty rows:

| THz | Harmonic | 300 K | 750 K | 1200 K | 1675 K | 2125 K |
| --- | --- | --- | --- | --- | --- | --- |
| 0.25 | 0.002 | 0.000 | 0.000 | 0.001 | 0.002 | 0.002 |
| 0.75 | 0.000 | 0.000 | 0.000 | 0.002 | 0.004 | 0.005 |
| 1.25 | 0.000 | 0.000 | 0.001 | 0.003 | 0.004 | 0.007 |
| 1.75 | 0.001 | 0.001 | 0.003 | 0.005 | 0.008 | 0.011 |
| 2.25 | 0.005 | 0.004 | 0.010 | 0.009 | 0.014 | 0.018 |
| 2.75 | 0.008 | 0.010 | 0.012 | 0.016 | 0.019 | 0.022 |
| 3.25 | 0.014 | 0.019 | 0.015 | 0.020 | 0.020 | 0.023 |
| 3.75 | 0.015 | 0.017 | 0.016 | 0.020 | 0.023 | 0.028 |
| 4.25 | 0.018 | 0.020 | 0.024 | 0.029 | 0.029 | 0.032 |
| 4.75 | 0.027 | 0.027 | 0.029 | 0.029 | 0.030 | 0.032 |
| 5.25 | 0.025 | 0.026 | 0.029 | 0.027 | 0.030 | 0.032 |
| 5.75 | 0.024 | 0.029 | 0.031 | 0.029 | 0.032 | 0.032 |
| 6.25 | 0.032 | 0.035 | 0.035 | 0.033 | 0.034 | 0.039 |
| 6.75 | 0.033 | 0.038 | 0.037 | 0.041 | 0.041 | 0.051 |
| 7.25 | 0.039 | 0.045 | 0.043 | 0.051 | 0.049 | 0.053 |
| 7.75 | 0.052 | 0.050 | 0.047 | 0.048 | 0.049 | 0.052 |
| 8.25 | 0.042 | 0.042 | 0.041 | 0.038 | 0.053 | 0.060 |
| 8.75 | 0.030 | 0.039 | 0.042 | 0.047 | 0.066 | 0.065 |
| 9.25 | 0.040 | 0.048 | 0.055 | 0.068 | 0.072 | 0.062 |
| 9.75 | 0.048 | 0.063 | 0.076 | 0.080 | 0.075 | 0.060 |
| 10.25 | 0.075 | 0.081 | 0.095 | 0.082 | 0.066 | 0.056 |
| 10.75 | 0.103 | 0.096 | 0.094 | 0.066 | 0.056 | 0.053 |
| 11.25 | 0.108 | 0.081 | 0.069 | 0.062 | 0.055 | 0.053 |
| 11.75 | 0.063 | 0.062 | 0.066 | 0.064 | 0.057 | 0.052 |
| 12.25 | 0.084 | 0.077 | 0.064 | 0.059 | 0.054 | 0.052 |
| 12.75 | 0.069 | 0.057 | 0.048 | 0.048 | 0.049 | 0.053 |
| 13.25 | 0.036 | 0.033 | 0.037 | 0.040 | 0.049 | 0.055 |
| 13.75 | 0.030 | 0.033 | 0.039 | 0.043 | 0.049 | 0.059 |
| 14.25 | 0.039 | 0.041 | 0.048 | 0.051 | 0.053 | 0.055 |
| 14.75 | 0.046 | 0.057 | 0.056 | 0.055 | 0.053 | 0.046 |
| 15.25 | 0.063 | 0.061 | 0.056 | 0.051 | 0.047 | 0.038 |
| 15.75 | 0.058 | 0.055 | 0.052 | 0.046 | 0.037 | 0.034 |
| 16.25 | 0.053 | 0.048 | 0.041 | 0.040 | 0.032 | 0.032 |
| 16.75 | 0.039 | 0.035 | 0.029 | 0.033 | 0.027 | 0.028 |
| 17.25 | 0.025 | 0.025 | 0.023 | 0.024 | 0.023 | 0.027 |
| 17.75 | 0.024 | 0.022 | 0.016 | 0.017 | 0.023 | 0.030 |
| 18.25 | 0.016 | 0.010 | 0.012 | 0.018 | 0.027 | 0.037 |
| 18.75 | 0.003 | 0.006 | 0.017 | 0.026 | 0.036 | 0.042 |
| 19.25 | 0.008 | 0.018 | 0.028 | 0.033 | 0.042 | 0.034 |
| 19.75 | 0.024 | 0.033 | 0.037 | 0.041 | 0.036 | 0.025 |
| 20.25 | 0.038 | 0.039 | 0.042 | 0.042 | 0.028 | 0.019 |
| 20.75 | 0.042 | 0.037 | 0.039 | 0.030 | 0.021 | 0.016 |
| 21.25 | 0.036 | 0.042 | 0.033 | 0.020 | 0.016 | 0.014 |
| 21.75 | 0.055 | 0.043 | 0.023 | 0.013 | 0.013 | 0.013 |
| 22.25 | 0.041 | 0.021 | 0.012 | 0.010 | 0.010 | 0.012 |
| 22.75 | 0.008 | 0.008 | 0.007 | 0.008 | 0.008 | 0.011 |
| 23.25 | 0.001 | 0.003 | 0.005 | 0.006 | 0.008 | 0.011 |
| 23.75 | 0.000 | 0.002 | 0.004 | 0.005 | 0.008 | 0.012 |
| 24.25 | 0.001 | 0.002 | 0.004 | 0.005 | 0.009 | 0.013 |
| 24.75 | 0.001 | 0.002 | 0.004 | 0.005 | 0.010 | 0.015 |
| 25.25 | 0.001 | 0.002 | 0.003 | 0.006 | 0.012 | 0.019 |
| 25.75 | 0.002 | 0.002 | 0.004 | 0.009 | 0.017 | 0.025 |
| 26.25 | 0.000 | 0.001 | 0.006 | 0.014 | 0.025 | 0.030 |
| 26.75 | 0.000 | 0.002 | 0.012 | 0.026 | 0.035 | 0.034 |
| 27.25 | 0.000 | 0.006 | 0.027 | 0.039 | 0.042 | 0.036 |
| 27.75 | 0.007 | 0.035 | 0.046 | 0.046 | 0.043 | 0.035 |
| 28.25 | 0.061 | 0.065 | 0.051 | 0.046 | 0.036 | 0.031 |
| 28.75 | 0.064 | 0.064 | 0.049 | 0.042 | 0.030 | 0.024 |
| 29.25 | 0.047 | 0.041 | 0.043 | 0.035 | 0.028 | 0.017 |
| 29.75 | 0.032 | 0.038 | 0.036 | 0.029 | 0.021 | 0.012 |
| 30.25 | 0.045 | 0.040 | 0.031 | 0.022 | 0.013 | 0.007 |
| 30.75 | 0.048 | 0.037 | 0.019 | 0.012 | 0.007 | 0.005 |
| 31.25 | 0.043 | 0.014 | 0.008 | 0.006 | 0.004 | 0.004 |
| 31.75 | 0.005 | 0.003 | 0.004 | 0.003 | 0.003 | 0.003 |
| 32.25 | 0.000 | 0.001 | 0.002 | 0.002 | 0.002 | 0.003 |
| 32.75 | 0.000 | 0.001 | 0.001 | 0.002 | 0.002 | 0.002 |
| 33.25 | 0.000 | 0.000 | 0.001 | 0.001 | 0.002 | 0.002 |
| 33.75 | 0.000 | 0.000 | 0.001 | 0.001 | 0.002 | 0.002 |
| 34.25 | 0.000 | 0.000 | 0.001 | 0.001 | 0.001 | 0.001 |
| 34.75 | 0.000 | 0.000 | 0.001 | 0.001 | 0.001 | 0.001 |
| 35.25 | 0.000 | 0.000 | 0.001 | 0.001 | 0.001 | 0.001 |
| 35.75 | 0.000 | 0.000 | 0.001 | 0.001 | 0.001 | 0.001 |

The spectrum of Cr in 1/THz, smoothed by a Gaussian of σ = 0.30 THz, up to 35.8 THz and without the empty rows:

| THz | Harmonic | 300 K | 750 K | 1200 K | 1675 K | 2125 K |
| --- | --- | --- | --- | --- | --- | --- |
| 0.25 | 0.004 | 0.000 | 0.000 | 0.000 | 0.000 | 0.000 |
| 0.75 | 0.000 | 0.000 | 0.000 | 0.000 | 0.000 | 0.001 |
| 1.25 | 0.000 | 0.000 | 0.001 | 0.001 | 0.001 | 0.003 |
| 1.75 | 0.003 | 0.001 | 0.007 | 0.004 | 0.005 | 0.010 |
| 2.25 | 0.008 | 0.005 | 0.017 | 0.010 | 0.012 | 0.021 |
| 2.75 | 0.011 | 0.014 | 0.017 | 0.018 | 0.022 | 0.031 |
| 3.25 | 0.021 | 0.028 | 0.024 | 0.028 | 0.031 | 0.039 |
| 3.75 | 0.027 | 0.030 | 0.027 | 0.033 | 0.042 | 0.058 |
| 4.25 | 0.033 | 0.031 | 0.034 | 0.049 | 0.060 | 0.070 |
| 4.75 | 0.042 | 0.044 | 0.052 | 0.059 | 0.073 | 0.078 |
| 5.25 | 0.053 | 0.060 | 0.067 | 0.067 | 0.087 | 0.094 |
| 5.75 | 0.064 | 0.078 | 0.078 | 0.096 | 0.107 | 0.115 |
| 6.25 | 0.086 | 0.100 | 0.101 | 0.122 | 0.129 | 0.139 |
| 6.75 | 0.107 | 0.132 | 0.132 | 0.153 | 0.151 | 0.150 |
| 7.25 | 0.153 | 0.168 | 0.161 | 0.162 | 0.144 | 0.124 |
| 7.75 | 0.182 | 0.178 | 0.165 | 0.126 | 0.105 | 0.084 |
| 8.25 | 0.146 | 0.131 | 0.101 | 0.079 | 0.074 | 0.081 |
| 8.75 | 0.062 | 0.062 | 0.063 | 0.068 | 0.085 | 0.093 |
| 9.25 | 0.057 | 0.064 | 0.078 | 0.087 | 0.097 | 0.095 |
| 9.75 | 0.079 | 0.096 | 0.099 | 0.098 | 0.105 | 0.091 |
| 10.25 | 0.103 | 0.096 | 0.106 | 0.098 | 0.084 | 0.067 |
| 10.75 | 0.107 | 0.089 | 0.088 | 0.062 | 0.054 | 0.053 |
| 11.25 | 0.076 | 0.061 | 0.046 | 0.040 | 0.044 | 0.051 |
| 11.75 | 0.031 | 0.028 | 0.034 | 0.044 | 0.046 | 0.046 |
| 12.25 | 0.031 | 0.035 | 0.044 | 0.050 | 0.044 | 0.042 |
| 12.75 | 0.048 | 0.041 | 0.042 | 0.044 | 0.038 | 0.036 |
| 13.25 | 0.038 | 0.031 | 0.030 | 0.035 | 0.032 | 0.032 |
| 13.75 | 0.026 | 0.022 | 0.024 | 0.030 | 0.028 | 0.031 |
| 14.25 | 0.019 | 0.020 | 0.024 | 0.030 | 0.028 | 0.028 |
| 14.75 | 0.020 | 0.025 | 0.027 | 0.030 | 0.027 | 0.024 |
| 15.25 | 0.027 | 0.028 | 0.030 | 0.030 | 0.025 | 0.022 |
| 15.75 | 0.030 | 0.031 | 0.034 | 0.029 | 0.023 | 0.023 |
| 16.25 | 0.039 | 0.036 | 0.030 | 0.026 | 0.024 | 0.022 |
| 16.75 | 0.037 | 0.031 | 0.025 | 0.026 | 0.022 | 0.018 |
| 17.25 | 0.025 | 0.025 | 0.027 | 0.021 | 0.018 | 0.017 |
| 17.75 | 0.030 | 0.030 | 0.022 | 0.014 | 0.018 | 0.015 |
| 18.25 | 0.034 | 0.017 | 0.013 | 0.017 | 0.019 | 0.013 |
| 18.75 | 0.006 | 0.007 | 0.017 | 0.021 | 0.015 | 0.011 |
| 19.25 | 0.009 | 0.021 | 0.023 | 0.017 | 0.011 | 0.009 |
| 19.75 | 0.026 | 0.026 | 0.017 | 0.013 | 0.008 | 0.006 |
| 20.25 | 0.022 | 0.017 | 0.014 | 0.010 | 0.006 | 0.006 |
| 20.75 | 0.017 | 0.013 | 0.010 | 0.006 | 0.005 | 0.007 |
| 21.25 | 0.013 | 0.009 | 0.005 | 0.003 | 0.006 | 0.006 |
| 21.75 | 0.008 | 0.005 | 0.003 | 0.003 | 0.007 | 0.005 |
| 22.25 | 0.004 | 0.002 | 0.002 | 0.005 | 0.006 | 0.004 |
| 22.75 | 0.000 | 0.001 | 0.004 | 0.008 | 0.004 | 0.003 |
| 23.25 | 0.000 | 0.001 | 0.009 | 0.005 | 0.003 | 0.003 |
| 23.75 | 0.001 | 0.007 | 0.007 | 0.004 | 0.003 | 0.002 |
| 24.25 | 0.012 | 0.008 | 0.004 | 0.004 | 0.002 | 0.002 |
| 24.75 | 0.008 | 0.003 | 0.004 | 0.003 | 0.002 | 0.002 |
| 25.25 | 0.004 | 0.005 | 0.003 | 0.002 | 0.001 | 0.001 |
| 25.75 | 0.006 | 0.003 | 0.001 | 0.001 | 0.001 | 0.001 |
| 26.25 | 0.001 | 0.001 | 0.001 | 0.001 | 0.001 | 0.001 |
| 26.75 | 0.000 | 0.000 | 0.001 | 0.001 | 0.001 | 0.001 |
| 27.25 | 0.000 | 0.000 | 0.001 | 0.001 | 0.001 | 0.001 |
| 27.75 | 0.000 | 0.000 | 0.001 | 0.001 | 0.001 | 0.001 |
| 28.25 | 0.001 | 0.001 | 0.001 | 0.001 | 0.001 | 0.001 |
| 28.75 | 0.000 | 0.001 | 0.001 | 0.001 | 0.001 | 0.001 |
| 29.25 | 0.000 | 0.000 | 0.001 | 0.001 | 0.001 | 0.001 |
| 29.75 | 0.000 | 0.000 | 0.000 | 0.001 | 0.001 | 0.001 |
| 30.25 | 0.000 | 0.000 | 0.000 | 0.000 | 0.001 | 0.001 |
| 30.75 | 0.000 | 0.000 | 0.000 | 0.000 | 0.000 | 0.001 |
| 31.25 | 0.000 | 0.000 | 0.000 | 0.000 | 0.000 | 0.001 |
| 31.75 | 0.000 | 0.000 | 0.000 | 0.000 | 0.000 | 0.001 |

The spectrum of Ga in 1/THz, smoothed by a Gaussian of σ = 0.30 THz, up to 35.8 THz and without the empty rows:

| THz | Harmonic | 300 K | 750 K | 1200 K | 1675 K | 2125 K |
| --- | --- | --- | --- | --- | --- | --- |
| 0.25 | 0.005 | 0.000 | 0.000 | 0.000 | 0.001 | 0.001 |
| 0.75 | 0.000 | 0.000 | 0.000 | 0.001 | 0.002 | 0.005 |
| 1.25 | 0.000 | 0.000 | 0.002 | 0.003 | 0.006 | 0.016 |
| 1.75 | 0.004 | 0.003 | 0.015 | 0.013 | 0.023 | 0.054 |
| 2.25 | 0.022 | 0.017 | 0.046 | 0.041 | 0.069 | 0.114 |
| 2.75 | 0.045 | 0.060 | 0.079 | 0.095 | 0.133 | 0.163 |
| 3.25 | 0.113 | 0.150 | 0.147 | 0.169 | 0.186 | 0.179 |
| 3.75 | 0.208 | 0.221 | 0.186 | 0.199 | 0.200 | 0.181 |
| 4.25 | 0.168 | 0.188 | 0.191 | 0.212 | 0.189 | 0.167 |
| 4.75 | 0.207 | 0.198 | 0.209 | 0.198 | 0.158 | 0.142 |
| 5.25 | 0.200 | 0.182 | 0.189 | 0.151 | 0.132 | 0.124 |
| 5.75 | 0.174 | 0.165 | 0.132 | 0.112 | 0.112 | 0.111 |
| 6.25 | 0.111 | 0.111 | 0.092 | 0.101 | 0.100 | 0.095 |
| 6.75 | 0.087 | 0.091 | 0.081 | 0.087 | 0.085 | 0.085 |
| 7.25 | 0.077 | 0.075 | 0.069 | 0.076 | 0.077 | 0.077 |
| 7.75 | 0.065 | 0.065 | 0.067 | 0.075 | 0.074 | 0.069 |
| 8.25 | 0.063 | 0.064 | 0.063 | 0.068 | 0.072 | 0.063 |
| 8.75 | 0.057 | 0.058 | 0.067 | 0.066 | 0.067 | 0.051 |
| 9.25 | 0.069 | 0.069 | 0.072 | 0.058 | 0.049 | 0.036 |
| 9.75 | 0.074 | 0.058 | 0.051 | 0.040 | 0.031 | 0.027 |
| 10.25 | 0.038 | 0.030 | 0.029 | 0.024 | 0.022 | 0.023 |
| 10.75 | 0.018 | 0.019 | 0.021 | 0.017 | 0.018 | 0.019 |
| 11.25 | 0.019 | 0.016 | 0.016 | 0.015 | 0.016 | 0.016 |
| 11.75 | 0.011 | 0.010 | 0.012 | 0.013 | 0.014 | 0.014 |
| 12.25 | 0.009 | 0.010 | 0.011 | 0.012 | 0.013 | 0.013 |
| 12.75 | 0.010 | 0.009 | 0.009 | 0.010 | 0.011 | 0.012 |
| 13.25 | 0.009 | 0.008 | 0.009 | 0.010 | 0.010 | 0.011 |
| 13.75 | 0.008 | 0.009 | 0.009 | 0.011 | 0.010 | 0.011 |
| 14.25 | 0.011 | 0.010 | 0.010 | 0.011 | 0.011 | 0.011 |
| 14.75 | 0.010 | 0.010 | 0.010 | 0.010 | 0.011 | 0.010 |
| 15.25 | 0.011 | 0.011 | 0.010 | 0.010 | 0.010 | 0.010 |
| 15.75 | 0.012 | 0.011 | 0.011 | 0.011 | 0.010 | 0.010 |
| 16.25 | 0.012 | 0.010 | 0.012 | 0.011 | 0.010 | 0.009 |
| 16.75 | 0.011 | 0.010 | 0.013 | 0.011 | 0.009 | 0.009 |
| 17.25 | 0.013 | 0.012 | 0.011 | 0.010 | 0.008 | 0.008 |
| 17.75 | 0.015 | 0.009 | 0.007 | 0.008 | 0.007 | 0.007 |
| 18.25 | 0.004 | 0.003 | 0.006 | 0.006 | 0.006 | 0.006 |
| 18.75 | 0.001 | 0.005 | 0.008 | 0.006 | 0.005 | 0.005 |
| 19.25 | 0.009 | 0.008 | 0.006 | 0.005 | 0.004 | 0.005 |
| 19.75 | 0.008 | 0.005 | 0.004 | 0.004 | 0.004 | 0.004 |
| 20.25 | 0.003 | 0.002 | 0.003 | 0.003 | 0.003 | 0.003 |
| 20.75 | 0.001 | 0.002 | 0.002 | 0.002 | 0.002 | 0.003 |
| 21.25 | 0.001 | 0.002 | 0.002 | 0.002 | 0.002 | 0.002 |
| 21.75 | 0.001 | 0.001 | 0.001 | 0.001 | 0.001 | 0.002 |
| 22.25 | 0.001 | 0.001 | 0.001 | 0.001 | 0.001 | 0.002 |
| 22.75 | 0.000 | 0.000 | 0.001 | 0.001 | 0.001 | 0.001 |
| 23.25 | 0.000 | 0.000 | 0.001 | 0.001 | 0.001 | 0.001 |
| 23.75 | 0.000 | 0.000 | 0.000 | 0.001 | 0.001 | 0.001 |
| 24.25 | 0.000 | 0.000 | 0.000 | 0.001 | 0.001 | 0.001 |
| 24.75 | 0.000 | 0.000 | 0.000 | 0.001 | 0.001 | 0.001 |
| 25.25 | 0.000 | 0.000 | 0.000 | 0.000 | 0.001 | 0.001 |
| 25.75 | 0.000 | 0.000 | 0.000 | 0.000 | 0.001 | 0.001 |
| 26.25 | 0.000 | 0.000 | 0.000 | 0.000 | 0.001 | 0.001 |
| 26.75 | 0.000 | 0.000 | 0.000 | 0.000 | 0.000 | 0.001 |
| 27.25 | 0.000 | 0.000 | 0.000 | 0.000 | 0.000 | 0.001 |
| 27.75 | 0.000 | 0.000 | 0.000 | 0.000 | 0.000 | 0.001 |

The spectrum of Ru in 1/THz, smoothed by a Gaussian of σ = 0.30 THz, up to 35.8 THz and without the empty rows:

| THz | Harmonic | 300 K | 750 K | 1200 K | 1675 K | 2125 K |
| --- | --- | --- | --- | --- | --- | --- |
| 0.25 | 0.007 | 0.000 | 0.000 | 0.000 | 0.000 | 0.001 |
| 0.75 | 0.000 | 0.000 | 0.000 | 0.000 | 0.001 | 0.003 |
| 1.25 | 0.000 | 0.000 | 0.001 | 0.001 | 0.004 | 0.009 |
| 1.75 | 0.005 | 0.002 | 0.014 | 0.008 | 0.015 | 0.034 |
| 2.25 | 0.021 | 0.012 | 0.040 | 0.026 | 0.041 | 0.067 |
| 2.75 | 0.029 | 0.033 | 0.045 | 0.051 | 0.066 | 0.089 |
| 3.25 | 0.047 | 0.058 | 0.053 | 0.072 | 0.081 | 0.103 |
| 3.75 | 0.055 | 0.059 | 0.058 | 0.074 | 0.099 | 0.146 |
| 4.25 | 0.065 | 0.073 | 0.091 | 0.112 | 0.146 | 0.190 |
| 4.75 | 0.106 | 0.110 | 0.129 | 0.150 | 0.185 | 0.208 |
| 5.25 | 0.128 | 0.145 | 0.159 | 0.177 | 0.211 | 0.212 |
| 5.75 | 0.157 | 0.188 | 0.180 | 0.206 | 0.216 | 0.176 |
| 6.25 | 0.185 | 0.194 | 0.197 | 0.212 | 0.173 | 0.129 |
| 6.75 | 0.193 | 0.200 | 0.188 | 0.165 | 0.128 | 0.099 |
| 7.25 | 0.172 | 0.168 | 0.141 | 0.122 | 0.098 | 0.074 |
| 7.75 | 0.128 | 0.116 | 0.101 | 0.095 | 0.074 | 0.054 |
| 8.25 | 0.096 | 0.089 | 0.083 | 0.073 | 0.057 | 0.047 |
| 8.75 | 0.072 | 0.078 | 0.079 | 0.061 | 0.051 | 0.043 |
| 9.25 | 0.080 | 0.079 | 0.073 | 0.055 | 0.043 | 0.035 |
| 9.75 | 0.074 | 0.071 | 0.059 | 0.044 | 0.035 | 0.029 |
| 10.25 | 0.068 | 0.051 | 0.040 | 0.032 | 0.027 | 0.024 |
| 10.75 | 0.040 | 0.029 | 0.025 | 0.021 | 0.021 | 0.020 |
| 11.25 | 0.023 | 0.017 | 0.016 | 0.018 | 0.019 | 0.019 |
| 11.75 | 0.012 | 0.012 | 0.014 | 0.017 | 0.018 | 0.018 |
| 12.25 | 0.014 | 0.014 | 0.015 | 0.017 | 0.018 | 0.017 |
| 12.75 | 0.014 | 0.013 | 0.014 | 0.017 | 0.018 | 0.018 |
| 13.25 | 0.013 | 0.013 | 0.016 | 0.017 | 0.018 | 0.017 |
| 13.75 | 0.015 | 0.016 | 0.018 | 0.019 | 0.018 | 0.015 |
| 14.25 | 0.020 | 0.019 | 0.020 | 0.021 | 0.017 | 0.013 |
| 14.75 | 0.020 | 0.021 | 0.019 | 0.019 | 0.014 | 0.011 |
| 15.25 | 0.021 | 0.020 | 0.018 | 0.014 | 0.011 | 0.010 |
| 15.75 | 0.020 | 0.018 | 0.015 | 0.011 | 0.009 | 0.009 |
| 16.25 | 0.018 | 0.014 | 0.011 | 0.009 | 0.008 | 0.007 |
| 16.75 | 0.012 | 0.010 | 0.008 | 0.007 | 0.007 | 0.006 |
| 17.25 | 0.009 | 0.008 | 0.006 | 0.006 | 0.007 | 0.005 |
| 17.75 | 0.008 | 0.006 | 0.004 | 0.005 | 0.006 | 0.005 |
| 18.25 | 0.004 | 0.002 | 0.003 | 0.006 | 0.005 | 0.004 |
| 18.75 | 0.001 | 0.002 | 0.005 | 0.006 | 0.004 | 0.004 |
| 19.25 | 0.003 | 0.005 | 0.006 | 0.006 | 0.004 | 0.003 |
| 19.75 | 0.007 | 0.007 | 0.006 | 0.005 | 0.003 | 0.003 |
| 20.25 | 0.007 | 0.006 | 0.006 | 0.004 | 0.003 | 0.002 |
| 20.75 | 0.007 | 0.006 | 0.004 | 0.002 | 0.002 | 0.002 |
| 21.25 | 0.007 | 0.004 | 0.002 | 0.002 | 0.002 | 0.002 |
| 21.75 | 0.004 | 0.002 | 0.001 | 0.001 | 0.002 | 0.002 |
| 22.25 | 0.001 | 0.001 | 0.001 | 0.001 | 0.002 | 0.002 |
| 22.75 | 0.000 | 0.000 | 0.001 | 0.002 | 0.002 | 0.002 |
| 23.25 | 0.000 | 0.000 | 0.002 | 0.001 | 0.001 | 0.001 |
| 23.75 | 0.000 | 0.001 | 0.002 | 0.001 | 0.001 | 0.001 |
| 24.25 | 0.002 | 0.002 | 0.001 | 0.001 | 0.001 | 0.001 |
| 24.75 | 0.001 | 0.001 | 0.002 | 0.001 | 0.001 | 0.001 |
| 25.25 | 0.001 | 0.002 | 0.001 | 0.001 | 0.001 | 0.001 |
| 25.75 | 0.002 | 0.001 | 0.000 | 0.000 | 0.001 | 0.001 |
| 26.25 | 0.000 | 0.000 | 0.000 | 0.000 | 0.000 | 0.001 |
| 26.75 | 0.000 | 0.000 | 0.000 | 0.000 | 0.000 | 0.001 |

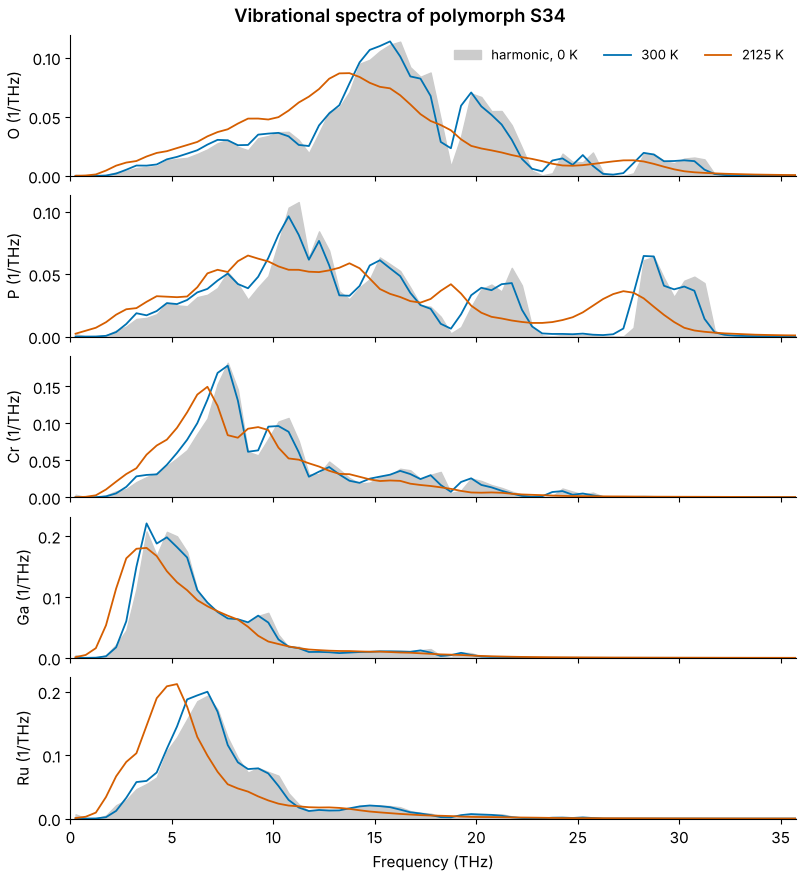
Each element's vibrational spectrum in polymorph S34, from its velocities at 300 and 2125 K, over the harmonic spectrum of the same box at 0 K (grey). Each curve has an area of 1.

Each element's mean frequency is the first moment of its spectrum before smoothing, from 0.2 THz to a quarter above the highest harmonic mode. Broad tails count in it, so it can rise while the peaks fall. The table has it in THz, with the error from the scatter between parts of the run, and its change from the harmonic one.

| Element | Harmonic | 300 K | 750 K | 1200 K | 1675 K | 2125 K |
| --- | --- | --- | --- | --- | --- | --- |
| O | 16.00 | 15.78 ± 0.05 (−1.4%) | 15.49 ± 0.11 (−3.2%) | 15.17 ± 0.02 (−5.2%) | 14.69 ± 0.02 (−8.2%) | 14.20 ± 0.03 (−11.2%) |
| P | 15.74 | 15.51 ± 0.17 (−1.5%) | 15.23 ± 0.24 (−3.2%) | 15.03 ± 0.11 (−4.6%) | 14.70 ± 0.04 (−6.6%) | 14.30 ± 0.04 (−9.2%) |
| Cr | 10.29 | 10.00 ± 0.06 (−2.8%) | 9.89 ± 0.08 (−3.8%) | 9.68 ± 0.05 (−6.0%) | 9.33 ± 0.05 (−9.3%) | 8.98 ± 0.03 (−12.7%) |
| Ga | 6.64 | 6.50 ± 0.12 (−2.2%) | 6.49 ± 0.04 (−2.3%) | 6.42 ± 0.04 (−3.4%) | 6.27 ± 0.09 (−5.7%) | 6.08 ± 0.02 (−8.4%) |
| Ru | 7.84 | 7.68 ± 0.04 (−2.0%) | 7.43 ± 0.03 (−5.3%) | 7.20 ± 0.02 (−8.1%) | 6.82 ± 0.03 (−13.1%) | 6.34 ± 0.04 (−19.1%) |

In the heating the potential warned, for 44% of the configurations, that its answers are less reliable.

In the runs beside the melt the potential warned, for 85% of the configurations, that its answers are less reliable.

In the runs at fixed temperatures the potential warned, for 38% of the configurations, that its answers are less reliable.

## Core-level photoemission of CrGaPRu3O9, polymorph S34

A core electron's binding energy is the cost of taking it out, and has two parts. The first is the depth of its level in the ground state, which follows the electrostatic potential at the atom. The second is the energy that the other electrons gain as they screen the hole. The second's change between crystals can outweigh the first's, so both are calculated. What the hole adds to the depth is E(hole) − E(ground) + the level in that supercell + the images' correction, or in a metal less the Fermi level in place of that correction. Softer PAW files move the zero of all levels, so a supercell's level differs from that in the crystal's own cell.

The depths come from the crystal's own cell, in r²SCAN+U at a cutoff of 500 eV, on the structure that r²SCAN+rVV10 relaxed. They are repeated in LAK, a meta-GGA of another design, for an error bar. A level includes exchange and correlation, and feels the potential over its own shell, so its shifts differ from shell to shell, and from those of the electrostatic potential at the core. The holes are made one at a time in supercells, in the same functional at 450 eV with the atoms held, and with softer PAW files for the atoms that only screen. They are made on sites that are picked to differ in depth and in neighbours, and each other site takes the screening of the one that is most like it in both.

Every energy with a hole holds a constant of that atom's PAW file, so the sums below aren't binding energies, and only their differences between crystals or sites have meaning. Each crystal's energies are counted from its own valence top, or from its Fermi level if it has no gap. A spectrometer counts from the Fermi level, whose place in a gap depends on the sample, so a measurement would shift all of one insulator's lines together, and their spacings are the safer test. Spin–orbit partners, multiplets and satellites aren't calculated.

Polymorph S34 has the space group P1 and 30 atoms in its cell. Taken as metals: RuO2, Ru.

Spins in S34 are parallel (ferromagnetic), as relaxed, which need not be the lowest order, though one or more runs here ended with 4 and 6 μB in the cell, where the relaxation had 8.0; in Cr2O3 are parallel (ferromagnetic), as relaxed, which need not be the lowest order. U − J is 2.3 eV on Cr (set by HSE06's moment in polymorph F2) and 1.2 eV on Ru (set by half of HSE06's gap in polymorph F2), in r²SCAN and LAK alike. The orbitals' filling isn't controlled, so a shell that can be filled in several ways need not be in the lowest, or in the same one in every run. There is no Hubbard U in RuO2 and Ru, since metals and phases without spin get none, so a comparison between a phase with it and one without mixes two methods, which ± leaves out.

For reference, GaPO4, RuO2, Cr2O3 and Ru are relaxed in the same way and put through the same calculation, but for the U. They made up the lowest mixture of competing phases at 0 K in the learned potential of the structure search. DFT may favour another mixture, so a sample that split could hold other phases, with other spectra.

### CrGaPRu3O9, polymorph S34

Within 0.02 Å its space group is P1, and its cell of 30 atoms has these vectors in Å, which fix x, y and z: a₁ = (5.7376, -0.0011, -0.0024); a₂ = (2.8278, 6.4033, 0.0070); a₃ = (1.5229, 2.5554, 8.2667). Each atom's number in VASP's tables for this cell (a supercell has its own), its site and its fractional coordinates are:

(This output is printed above, under “Field gradients and hyperfine fields at the nuclei of CrGaPRu3O9, polymorph S34”.)

(This table is printed above, under “Field gradients and hyperfine fields at the nuclei of CrGaPRu3O9, polymorph S34”.)

The ground state in r²SCAN+U, on a 5×4×3 mesh, where the highest filled level is at 7.9071 and the lowest empty one at 8.7446 eV. Its core levels, by atom, are:

```
       N       E                     dE             d eps       ncg     rms          rms(c)
DAV:  20    -0.370919526584E+03   -0.28406E-05   -0.70714E-06 15752   0.309E-02
   1 F= -.37091953E+03 E0= -.37091953E+03  d E =-.156559E-46  mag=     7.9998

the core state eigenenergies are
   1-  1s   -510.6446
   2-  1s   -510.7313
   3-  1s   -512.4833
   4-  1s   -512.1015
   5-  1s   -511.6329
   6-  1s   -511.5815
   7-  1s   -511.8153
   8-  1s   -511.6880
   9-  1s   -512.3625
  10-  1s   -511.6847
  11-  1s   -510.7583
  12-  1s   -512.3296
  13-  1s   -511.8569
  14-  1s   -511.8668
  15-  1s   -512.0898
  16-  1s   -511.7699
  17-  1s   -511.7925
  18-  1s   -511.6437
  19-  1s  -2102.3242  2s   -171.2999  2p   -121.5477
  20-  1s  -2102.4441  2s   -171.4199  2p   -121.6676
  21-  1s  -5920.1851  2s   -673.1338  2p   -567.4035
  22-  1s  -5920.1590  2s   -673.1125  2p   -567.3817
  23-  1s -10282.6185  2s  -1271.0399  2p  -1108.8350  3s   -144.5691  3p    -94.5279
  24-  1s -10282.8227  2s  -1271.2461  2p  -1109.0417  3s   -144.7528  3p    -94.7107
  25-  1s -22024.4365  2s  -3179.3909  2p  -2852.0206  3s   -560.9177  3p   -452.0578
       3d   -276.7325
  26-  1s -22024.3485  2s  -3179.2974  2p  -2851.9272  3s   -560.8287  3p   -451.9687
       3d   -276.6427
  27-  1s -22024.4236  2s  -3179.3658  2p  -2851.9962  3s   -560.8936  3p   -452.0336
       3d   -276.7076
  28-  1s -22024.5574  2s  -3179.4931  2p  -2852.1240  3s   -561.0159  3p   -452.1558
       3d   -276.8298
  29-  1s -22024.5910  2s  -3179.5680  2p  -2852.1962  3s   -561.1020  3p   -452.2420
       3d   -276.9170
  30-  1s -22024.4726  2s  -3179.4552  2p  -2852.0829  3s   -560.9941  3p   -452.1343
       3d   -276.8091
```

The ground state in LAK+U, on a 5×4×3 mesh, where the highest filled level is at 8.0455 and the lowest empty one at 9.0385 eV. Its core levels, by atom, are:

```
       N       E                     dE             d eps       ncg     rms          rms(c)
DAV:  24     0.595439434081E+01   -0.49298E-05   -0.11100E-05 15680   0.307E-02
   1 F= 0.59543943E+01 E0= 0.59543943E+01  d E =-.572239E-26  mag=     4.0001

the core state eigenenergies are
   1-  1s   -511.2161
   2-  1s   -511.2786
   3-  1s   -512.8956
   4-  1s   -512.4419
   5-  1s   -511.9449
   6-  1s   -511.8457
   7-  1s   -512.3355
   8-  1s   -512.2099
   9-  1s   -512.5988
  10-  1s   -511.9463
  11-  1s   -511.0210
  12-  1s   -512.6945
  13-  1s   -512.2430
  14-  1s   -512.2562
  15-  1s   -512.3852
  16-  1s   -512.0277
  17-  1s   -511.9727
  18-  1s   -511.8999
  19-  1s  -2105.7314  2s   -173.4990  2p   -123.4362
  20-  1s  -2105.8607  2s   -173.6290  2p   -123.5661
  21-  1s  -5929.3384  2s   -677.3869  2p   -572.1248
  22-  1s  -5929.3128  2s   -677.3650  2p   -572.1025
  23-  1s -10294.6493  2s  -1276.7394  2p  -1115.2667  3s   -147.2078  3p    -96.8144
  24-  1s -10294.8691  2s  -1276.9606  2p  -1115.4885  3s   -147.4054  3p    -97.0110
  25-  1s -22044.0660  2s  -3190.0073  2p  -2863.6415  3s   -565.3022  3p   -456.3643
       3d   -281.0198
  26-  1s -22043.9259  2s  -3189.8613  2p  -2863.4954  3s   -565.1610  3p   -456.2230
       3d   -280.8779
  27-  1s -22044.0169  2s  -3189.9460  2p  -2863.5807  3s   -565.2409  3p   -456.3029
       3d   -280.9578
  28-  1s -22044.1812  2s  -3190.1031  2p  -2863.7383  3s   -565.3934  3p   -456.4552
       3d   -281.1101
  29-  1s -22044.1916  2s  -3190.1589  2p  -2863.7923  3s   -565.4590  3p   -456.5214
       3d   -281.1771
  30-  1s -22044.0635  2s  -3190.0369  2p  -2863.6696  3s   -565.3421  3p   -456.4046
       3d   -281.0603
```

A level's depth is the highest filled level less its own energy:

| Site | Shell | Depth in r²SCAN (eV) | Depth in LAK (eV) |
| --- | --- | --- | --- |
| O1 | 1s | 518.552 | 519.262 |
| O2 | 1s | 518.638 | 519.324 |
| O3 | 1s | 520.390 | 520.941 |
| O4 | 1s | 520.009 | 520.487 |
| O5 | 1s | 519.540 | 519.990 |
| O6 | 1s | 519.489 | 519.891 |
| O7 | 1s | 519.722 | 520.381 |
| O8 | 1s | 519.595 | 520.255 |
| O9 | 1s | 520.270 | 520.644 |
| O10 | 1s | 519.592 | 519.992 |
| O11 | 1s | 518.665 | 519.067 |
| O12 | 1s | 520.237 | 520.740 |
| O13 | 1s | 519.764 | 520.288 |
| O14 | 1s | 519.774 | 520.302 |
| O15 | 1s | 519.997 | 520.431 |
| O16 | 1s | 519.677 | 520.073 |
| O17 | 1s | 519.700 | 520.018 |
| O18 | 1s | 519.551 | 519.945 |
| P1 | 2p | 129.455 | 131.482 |
| P2 | 2p | 129.575 | 131.612 |
| Cr1 | 2p | 575.311 | 580.170 |
| Cr2 | 2p | 575.289 | 580.148 |
| Ga1 | 2p | 1116.742 | 1123.312 |
| Ga2 | 2p | 1116.949 | 1123.534 |
| Ru1 | 3d | 284.640 | 289.065 |
| Ru2 | 3d | 284.550 | 288.923 |
| Ru3 | 3d | 284.615 | 289.003 |
| Ru4 | 3d | 284.737 | 289.156 |
| Ru5 | 3d | 284.824 | 289.223 |
| Ru6 | 3d | 284.716 | 289.106 |

Its holes are made in a supercell of 90 atoms, in which a hole's images lie at least 9.6 Å away. The electron leaves the cell, whose charge a uniform background cancels.

The charge's images are screened by the electrons' permittivity, which r²SCAN gives, for independent particles and at zero frequency, as:

```
  frequency dependent      REAL DIELECTRIC FUNCTION (independent particle, no local field effects) density-density
     E(ev)        X           Y           Z
  ------------------------------------------------
    0.000000    9.075494    7.226638    7.648384
```

Only the diagonal is shown and used.

With it, Ewald's sum for a point charge in this supercell gives 0.267 eV, which the images have taken off the hole's energy and is added back.

A hole in O1's 1s shell, on a 3×3×2 mesh, with a net moment of 12 μB before it. The net moment is held, since making a hole flips no spin. The settings with the hole are below, and then the last cycles without it and with it.

```
ENCUT = 450
LREAL = Auto
NBANDS = 398
ISMEAR = 0
SIGMA = 0.03
ISPIN = 2
LDAU = True
LDAUL = -1 -1 -1 2 -1 2
LDAUU = 0.0 0.0 0.0 2.3 0.0 1.2
METAGGA = R2SCAN
ICORELEVEL = 2
CLNT = 1
CLN = 1
CLL = 0
CLZ = 1
NELECT = 744.0
NUPDOWN = 12

       N       E                     dE             d eps       ncg     rms          rms(c)
DAV:  32    -0.111462664371E+04   -0.11661E-03   -0.11799E-03 11100   0.983E-02    0.122E-02
DAV:  33    -0.111462672469E+04   -0.80974E-04   -0.78147E-04 10910   0.812E-02
   1 F= -.11146267E+04 E0= -.11146267E+04  d E =-.106334E-10  mag=    12.0001
the core state eigenenergies are
   1-  1s   -512.0073

       N       E                     dE             d eps       ncg     rms          rms(c)
DAV:  14    -0.124847297980E+04   -0.10225E-03   -0.88347E-04 14820   0.118E-01    0.375E-02
DAV:  15    -0.124847302792E+04   -0.48123E-04   -0.46329E-04 12890   0.962E-02
   1 F= -.12484730E+04 E0= -.12484730E+04  d E =-.144890E-11  mag=    12.0000
```

VASP's list of core levels for the supercell without the hole has it at -512.0073 eV. So the hole adds (-1248.473) − (-1114.627) + (-512.007) + 0.267 = -645.587 eV to the level's depth.

A hole in O3's 1s shell, on a 3×3×2 mesh, with a net moment of 12 μB before it. The net moment is held, since making a hole flips no spin. The settings with the hole are below, and then the last cycles without it and with it.

```
ENCUT = 450
LREAL = Auto
NBANDS = 398
ISMEAR = 0
SIGMA = 0.03
ISPIN = 2
LDAU = True
LDAUL = -1 -1 -1 2 -1 2
LDAUU = 0.0 0.0 0.0 2.3 0.0 1.2
METAGGA = R2SCAN
ICORELEVEL = 2
CLNT = 1
CLN = 1
CLL = 0
CLZ = 1
NELECT = 744.0
NUPDOWN = 12

       N       E                     dE             d eps       ncg     rms          rms(c)
DAV:  32    -0.111464625446E+04   -0.11346E-03   -0.11462E-03 11060   0.923E-02    0.119E-02
DAV:  33    -0.111464633297E+04   -0.78517E-04   -0.75668E-04 10850   0.807E-02
   1 F= -.11146463E+04 E0= -.11146463E+04  d E =-.345651E-11  mag=    12.0001
the core state eigenenergies are
   1-  1s   -513.5319

       N       E                     dE             d eps       ncg     rms          rms(c)
DAV:  16    -0.124660871301E+04   -0.62975E-04   -0.93757E-04 13070   0.101E-01    0.246E-02
DAV:  17    -0.124660876373E+04   -0.50725E-04   -0.56502E-04 12750   0.100E-01
   1 F= -.12466088E+04 E0= -.12466088E+04  d E =-.207221E-21  mag=    12.0000
```

VASP's list of core levels for the supercell without the hole has it at -513.5319 eV. So the hole adds (-1246.609) − (-1114.646) + (-513.532) + 0.267 = -645.228 eV to the level's depth.

A hole in O4's 1s shell, on a 3×3×2 mesh, with a net moment of 12 μB before it. The net moment is held, since making a hole flips no spin. The settings with the hole are below, and then the last cycles without it and with it.

```
ENCUT = 450
LREAL = Auto
NBANDS = 398
ISMEAR = 0
SIGMA = 0.03
ISPIN = 2
LDAU = True
LDAUL = -1 -1 -1 2 -1 2
LDAUU = 0.0 0.0 0.0 2.3 0.0 1.2
METAGGA = R2SCAN
ICORELEVEL = 2
CLNT = 1
CLN = 1
CLL = 0
CLZ = 1
NELECT = 744.0
NUPDOWN = 12

       N       E                     dE             d eps       ncg     rms          rms(c)
DAV:  32    -0.111463805971E+04   -0.11267E-03   -0.11554E-03 11060   0.948E-02    0.145E-02
DAV:  33    -0.111463814156E+04   -0.81850E-04   -0.77304E-04 10850   0.776E-02
   1 F= -.11146381E+04 E0= -.11146381E+04  d E =-.867181E-17  mag=    12.0000
the core state eigenenergies are
   1-  1s   -513.1875

       N       E                     dE             d eps       ncg     rms          rms(c)
DAV:  15    -0.124748441796E+04   -0.12284E-03   -0.98927E-04 13390   0.116E-01    0.341E-02
DAV:  16    -0.124748449518E+04   -0.77217E-04   -0.63364E-04 13980   0.984E-02
   1 F= -.12474845E+04 E0= -.12474845E+04  d E =-.757284E-10  mag=    12.0000
```

VASP's list of core levels for the supercell without the hole has it at -513.1875 eV. So the hole adds (-1247.484) − (-1114.638) + (-513.188) + 0.267 = -645.767 eV to the level's depth.

A hole in O7's 1s shell, on a 3×3×2 mesh, with a net moment of 12 μB before it. The net moment is held, since making a hole flips no spin. The settings with the hole are below, and then the last cycles without it and with it.

```
ENCUT = 450
LREAL = Auto
NBANDS = 398
ISMEAR = 0
SIGMA = 0.03
ISPIN = 2
LDAU = True
LDAUL = -1 -1 -1 2 -1 2
LDAUU = 0.0 0.0 0.0 2.3 0.0 1.2
METAGGA = R2SCAN
ICORELEVEL = 2
CLNT = 1
CLN = 1
CLL = 0
CLZ = 1
NELECT = 744.0
NUPDOWN = 12

       N       E                     dE             d eps       ncg     rms          rms(c)
DAV:  32    -0.111465250048E+04   -0.11347E-03   -0.11648E-03 11060   0.962E-02    0.146E-02
DAV:  33    -0.111465258378E+04   -0.83293E-04   -0.78210E-04 10880   0.790E-02
   1 F= -.11146526E+04 E0= -.11146526E+04  d E =-.221488E-11  mag=    12.0000
the core state eigenenergies are
   1-  1s   -512.9147

       N       E                     dE             d eps       ncg     rms          rms(c)
DAV:  14    -0.124670166784E+04   -0.15029E-03   -0.17644E-03 17880   0.142E-01    0.519E-02
DAV:  15    -0.124670171784E+04   -0.50006E-04   -0.60556E-04 13910   0.122E-01
   1 F= -.12467017E+04 E0= -.12467017E+04  d E =-.455993E-15  mag=    12.0000
```

VASP's list of core levels for the supercell without the hole has it at -512.9147 eV. So the hole adds (-1246.702) − (-1114.653) + (-512.915) + 0.267 = -644.697 eV to the level's depth.

A hole in O9's 1s shell, on a 3×3×2 mesh, with a net moment of 12 μB before it. The net moment is held, since making a hole flips no spin. The settings with the hole are below, and then the last cycles without it and with it.

```
ENCUT = 450
LREAL = Auto
NBANDS = 398
ISMEAR = 0
SIGMA = 0.03
ISPIN = 2
LDAU = True
LDAUL = -1 -1 -1 2 -1 2
LDAUU = 0.0 0.0 0.0 2.3 0.0 1.2
METAGGA = R2SCAN
ICORELEVEL = 2
CLNT = 1
CLN = 1
CLL = 0
CLZ = 1
NELECT = 744.0
NUPDOWN = 12

       N       E                     dE             d eps       ncg     rms          rms(c)
DAV:  32    -0.111463406858E+04   -0.12030E-03   -0.12193E-03 11070   0.986E-02    0.115E-02
DAV:  33    -0.111463415272E+04   -0.84135E-04   -0.81039E-04 10880   0.811E-02
   1 F= -.11146342E+04 E0= -.11146342E+04  d E =-.109864E-67  mag=    12.0001
the core state eigenenergies are
   1-  1s   -513.3809

       N       E                     dE             d eps       ncg     rms          rms(c)
DAV:  28    -0.124750560392E+04   -0.14010E-03   -0.35716E-04 13360   0.743E-02    0.743E-02
DAV:  29    -0.124750567204E+04   -0.68126E-04   -0.20115E-04 12040   0.749E-02
   1 F= -.12475057E+04 E0= -.12475057E+04  d E =-.321367E-16  mag=    12.0000
```

VASP's list of core levels for the supercell without the hole has it at -513.3809 eV. So the hole adds (-1247.506) − (-1114.634) + (-513.381) + 0.267 = -645.986 eV to the level's depth.

A hole in O10's 1s shell, on a 3×3×2 mesh, with a net moment of 12 μB before it. The net moment is held, since making a hole flips no spin. The settings with the hole are below, and then the last cycles without it and with it.

```
ENCUT = 450
LREAL = Auto
NBANDS = 398
ISMEAR = 0
SIGMA = 0.03
ISPIN = 2
LDAU = True
LDAUL = -1 -1 -1 2 -1 2
LDAUU = 0.0 0.0 0.0 2.3 0.0 1.2
METAGGA = R2SCAN
ICORELEVEL = 2
CLNT = 1
CLN = 1
CLL = 0
CLZ = 1
NELECT = 744.0
NUPDOWN = 12

       N       E                     dE             d eps       ncg     rms          rms(c)
DAV:  32    -0.111464264994E+04   -0.12333E-03   -0.12309E-03 11180   0.101E-01    0.823E-03
DAV:  33    -0.111464272691E+04   -0.76976E-04   -0.78824E-04 10880   0.852E-02
   1 F= -.11146427E+04 E0= -.11146427E+04  d E =-.171288E-15  mag=    12.0002
the core state eigenenergies are
   1-  1s   -512.7022

       N       E                     dE             d eps       ncg     rms          rms(c)
DAV:  15    -0.124784574472E+04   -0.12537E-03   -0.14207E-03 13080   0.107E-01    0.234E-02
DAV:  16    -0.124784582652E+04   -0.81797E-04   -0.85730E-04 12550   0.927E-02
   1 F= -.12478458E+04 E0= -.12478458E+04  d E =-.565816E-26  mag=    12.0000
```

VASP's list of core levels for the supercell without the hole has it at -512.7022 eV. So the hole adds (-1247.846) − (-1114.643) + (-512.702) + 0.267 = -645.639 eV to the level's depth.

A hole in O11's 1s shell, on a 3×3×2 mesh, with a net moment of 12 μB before it. The net moment is held, since making a hole flips no spin. The settings with the hole are below, and then the last cycles without it and with it.

```
ENCUT = 450
LREAL = Auto
NBANDS = 398
ISMEAR = 0
SIGMA = 0.03
ISPIN = 2
LDAU = True
LDAUL = -1 -1 -1 2 -1 2
LDAUU = 0.0 0.0 0.0 2.3 0.0 1.2
METAGGA = R2SCAN
ICORELEVEL = 2
CLNT = 1
CLN = 1
CLL = 0
CLZ = 1
NELECT = 744.0
NUPDOWN = 12

       N       E                     dE             d eps       ncg     rms          rms(c)
DAV:  32    -0.111464915210E+04   -0.12418E-03   -0.12351E-03 11180   0.102E-01    0.615E-03
DAV:  33    -0.111464922795E+04   -0.75848E-04   -0.78511E-04 10910   0.881E-02
   1 F= -.11146492E+04 E0= -.11146492E+04  d E =-.416128E-13  mag=    12.0002
the core state eigenenergies are
   1-  1s   -511.7776

       N       E                     dE             d eps       ncg     rms          rms(c)
DAV:  14    -0.124860179037E+04   -0.96405E-04   -0.13753E-03 15320   0.106E-01    0.445E-02
DAV:  15    -0.124860184560E+04   -0.55229E-04   -0.75179E-04 13440   0.968E-02
   1 F= -.12486018E+04 E0= -.12486018E+04  d E =-.713061E-16  mag=    12.0000
```

VASP's list of core levels for the supercell without the hole has it at -511.7776 eV. So the hole adds (-1248.602) − (-1114.649) + (-511.778) + 0.267 = -645.463 eV to the level's depth.

A hole in O12's 1s shell, on a 3×3×2 mesh, with a net moment of 12 μB before it. The net moment is held, since making a hole flips no spin. The settings with the hole are below, and then the last cycles without it and with it.

```
ENCUT = 450
LREAL = Auto
NBANDS = 398
ISMEAR = 0
SIGMA = 0.03
ISPIN = 2
LDAU = True
LDAUL = -1 -1 -1 2 -1 2
LDAUU = 0.0 0.0 0.0 2.3 0.0 1.2
METAGGA = R2SCAN
ICORELEVEL = 2
CLNT = 1
CLN = 1
CLL = 0
CLZ = 1
NELECT = 744.0
NUPDOWN = 12

       N       E                     dE             d eps       ncg     rms          rms(c)
DAV:  32    -0.111464863061E+04   -0.11642E-03   -0.11623E-03 11150   0.972E-02    0.821E-03
DAV:  33    -0.111464870177E+04   -0.71166E-04   -0.74006E-04 10910   0.845E-02
   1 F= -.11146487E+04 E0= -.11146487E+04  d E =-.171247E-68  mag=    12.0002
the core state eigenenergies are
   1-  1s   -513.3803

       N       E                     dE             d eps       ncg     rms          rms(c)
DAV:  14    -0.124687080751E+04   -0.11706E-03   -0.15018E-03 15760   0.123E-01    0.324E-02
DAV:  15    -0.124687089049E+04   -0.82982E-04   -0.76503E-04 13400   0.104E-01
   1 F= -.12468709E+04 E0= -.12468709E+04  d E =-.171969E-38  mag=    12.0000
```

VASP's list of core levels for the supercell without the hole has it at -513.3803 eV. So the hole adds (-1246.871) − (-1114.649) + (-513.380) + 0.267 = -645.336 eV to the level's depth.

A hole in O15's 1s shell, on a 3×3×2 mesh, with a net moment of 12 μB before it. The net moment is held, since making a hole flips no spin. The settings with the hole are below, and then the last cycles without it and with it.

```
ENCUT = 450
LREAL = Auto
NBANDS = 398
ISMEAR = 0
SIGMA = 0.03
ISPIN = 2
LDAU = True
LDAUL = -1 -1 -1 2 -1 2
LDAUU = 0.0 0.0 0.0 2.3 0.0 1.2
METAGGA = R2SCAN
ICORELEVEL = 2
CLNT = 1
CLN = 1
CLL = 0
CLZ = 1
NELECT = 744.0
NUPDOWN = 12

       N       E                     dE             d eps       ncg     rms          rms(c)
DAV:  32    -0.111463774906E+04   -0.12367E-03   -0.12383E-03 11160   0.998E-02    0.117E-02
DAV:  33    -0.111463782521E+04   -0.76144E-04   -0.79292E-04 10880   0.795E-02
   1 F= -.11146378E+04 E0= -.11146378E+04  d E =-.258423E-65  mag=    12.0000
the core state eigenenergies are
   1-  1s   -513.1793

       N       E                     dE             d eps       ncg     rms          rms(c)
DAV:  14    -0.124763403926E+04   -0.13656E-02   -0.22454E-03 18200   0.136E-01    0.219E-01
DAV:  15    -0.124763397396E+04    0.65299E-04   -0.89920E-04 15060   0.107E-01
   1 F= -.12476340E+04 E0= -.12476340E+04  d E =-.336852E-06  mag=    12.0000
```

VASP's list of core levels for the supercell without the hole has it at -513.1793 eV. So the hole adds (-1247.634) − (-1114.638) + (-513.179) + 0.267 = -645.909 eV to the level's depth.

A hole in O16's 1s shell, on a 3×3×2 mesh, with a net moment of 12 μB before it. The net moment is held, since making a hole flips no spin. The settings with the hole are below, and then the last cycles without it and with it.

```
ENCUT = 450
LREAL = Auto
NBANDS = 398
ISMEAR = 0
SIGMA = 0.03
ISPIN = 2
LDAU = True
LDAUL = -1 -1 -1 2 -1 2
LDAUU = 0.0 0.0 0.0 2.3 0.0 1.2
METAGGA = R2SCAN
ICORELEVEL = 2
CLNT = 1
CLN = 1
CLL = 0
CLZ = 1
NELECT = 744.0
NUPDOWN = 12

       N       E                     dE             d eps       ncg     rms          rms(c)
DAV:  32    -0.111464366617E+04   -0.11996E-03   -0.11907E-03 11100   0.100E-01    0.116E-02
DAV:  33    -0.111464374452E+04   -0.78358E-04   -0.77384E-04 10880   0.760E-02
   1 F= -.11146437E+04 E0= -.11146437E+04  d E =-.169754E-72  mag=    12.0001
the core state eigenenergies are
   1-  1s   -512.8107

       N       E                     dE             d eps       ncg     rms          rms(c)
DAV:  18    -0.124821032466E+04   -0.24294E-03   -0.14419E-03 19660   0.122E-01    0.520E-02
DAV:  19    -0.124821040792E+04   -0.83254E-04   -0.64545E-04 14860   0.841E-02
   1 F= -.12482104E+04 E0= -.12482104E+04  d E =-.113860E-12  mag=    12.0000
```

VASP's list of core levels for the supercell without the hole has it at -512.8107 eV. So the hole adds (-1248.210) − (-1114.644) + (-512.811) + 0.267 = -646.111 eV to the level's depth.

A hole in P1's 2p shell, on a 3×3×2 mesh, with a net moment of 12 μB before it. The net moment is held, since making a hole flips no spin. The settings with the hole are below, and then the last cycles without it and with it.

```
ENCUT = 450
LREAL = Auto
NBANDS = 398
ISMEAR = 0
SIGMA = 0.03
ISPIN = 2
LDAU = True
LDAUL = -1 -1 -1 2 -1 2
LDAUU = 0.0 0.0 0.0 2.3 0.0 1.2
METAGGA = R2SCAN
ICORELEVEL = 2
CLNT = 2
CLN = 2
CLL = 1
CLZ = 1
NELECT = 744.0
NUPDOWN = 12

       N       E                     dE             d eps       ncg     rms          rms(c)
DAV:  34    -0.111450442849E+04   -0.12445E-03   -0.12228E-03 11400   0.886E-02    0.639E-03
DAV:  35    -0.111450450761E+04   -0.79123E-04   -0.77960E-04 10624   0.983E-02
   1 F= -.11145045E+04 E0= -.11145045E+04  d E =-.522142E-21  mag=    12.0000
the core state eigenenergies are
  55-  1s  -2103.2817  2s   -172.2621  2p   -122.5096

       N       E                     dE             d eps       ncg     rms          rms(c)
DAV:  14    -0.115484544856E+04   -0.10835E-03   -0.11557E-03 13296   0.131E-01    0.249E-02
DAV:  15    -0.115484551170E+04   -0.63139E-04   -0.62561E-04 12624   0.110E-01
   1 F= -.11548455E+04 E0= -.11548455E+04  d E =-.139075E-15  mag=    12.0000
```

VASP's list of core levels for the supercell without the hole has it at -122.5096 eV. So the hole adds (-1154.846) − (-1114.505) + (-122.510) + 0.267 = -162.584 eV to the level's depth.

A hole in Cr2's 2p shell, on a 3×3×2 mesh, with a net moment of 12 μB before it. The atom's own moment goes from 2.34 to 3.25 μB. The net moment is held, since making a hole flips no spin. The hole pulls an empty level down to the valence top or below it, and the gap, which is negative if an empty level of one spin lies under a filled one of the other, goes from 0.85 to 0.06 eV. Electrons flow into that level, and the charge may spread. The settings with the hole are below, and then the last cycles without it and with it.

```
ENCUT = 450
LREAL = Auto
NBANDS = 398
ISMEAR = 0
SIGMA = 0.1
ISPIN = 2
LDAU = True
LDAUL = -1 -1 2 2 -1 2
LDAUU = 0.0 0.0 2.3 2.3 0.0 1.2
METAGGA = R2SCAN
ICORELEVEL = 2
CLNT = 3
CLN = 2
CLL = 1
CLZ = 1
NELECT = 744.0
NUPDOWN = 12

       N       E                     dE             d eps       ncg     rms          rms(c)
DAV:  34    -0.111464923967E+04   -0.11978E-03   -0.12014E-03 11160   0.828E-02    0.764E-03
DAV:  35    -0.111464931975E+04   -0.80083E-04   -0.79095E-04 10672   0.105E-01
   1 F= -.11146493E+04 E0= -.11146493E+04  d E =-.121404E-09  mag=    12.0000
the core state eigenenergies are
  61-  1s  -5921.2008  2s   -674.1889  2p   -568.4543

       N       E                     dE             d eps       ncg     rms          rms(c)
DAV:  36    -0.145715293432E+04   -0.94957E-04   -0.82972E-04 13368   0.115E-01    0.166E-01
DAV:  37    -0.145715300724E+04   -0.72917E-04   -0.57987E-04 12016   0.130E-01
   1 F= -.14571530E+04 E0= -.14571390E+04  d E =-.281086E-01  mag=    12.0000
```

VASP's list of core levels for the supercell without the hole has it at -568.4543 eV. So the hole adds (-1457.139) − (-1114.649) + (-568.454) + 0.267 = -910.677 eV to the level's depth.

A hole in Ga1's 2p shell, on a 3×3×2 mesh, with a net moment of 12 μB before it. The net moment is held, since making a hole flips no spin. The settings with the hole are below, and then the last cycles without it and with it.

```
ENCUT = 450
LREAL = Auto
NBANDS = 403
ISMEAR = 0
SIGMA = 0.03
ISPIN = 2
LDAU = True
LDAUL = -1 -1 2 -1 -1 2
LDAUU = 0.0 0.0 2.3 0.0 0.0 1.2
NELECT = 754.0
METAGGA = R2SCAN
ICORELEVEL = 2
CLNT = 4
CLN = 2
CLL = 1
CLZ = 1
NUPDOWN = 12

       N       E                     dE             d eps       ncg     rms          rms(c)
DAV:  33    -0.111449391663E+04   -0.14780E-03   -0.13875E-03 11208   0.981E-02    0.260E-02
DAV:  34    -0.111449400014E+04   -0.83514E-04   -0.88239E-04 10792   0.683E-02
   1 F= -.11144940E+04 E0= -.11144940E+04  d E =-.448514E-70  mag=    11.9995
the core state eigenenergies are
  67-  1s -10283.4888  2s  -1271.9110  2p  -1109.7059  3s   -145.4414  3p    -95.4002

       N       E                     dE             d eps       ncg     rms          rms(c)
DAV:  14    -0.147705259762E+04    0.13881E-03   -0.14759E-03 22952   0.137E-01    0.751E-02
DAV:  15    -0.147705257116E+04    0.26457E-04   -0.86797E-04 18928   0.110E-01
   1 F= -.14770526E+04 E0= -.14770526E+04  d E =-.791447E-15  mag=    12.0000
```

VASP's list of core levels for the supercell without the hole has it at -1109.7059 eV. So the hole adds (-1477.053) − (-1114.494) + (-1109.706) + 0.267 = -1471.998 eV to the level's depth.

A hole in Ga2's 2p shell, on a 3×3×2 mesh, with a net moment of 12 μB before it. The net moment is held, since making a hole flips no spin. The settings with the hole are below, and then the last cycles without it and with it.

```
ENCUT = 450
LREAL = Auto
NBANDS = 403
ISMEAR = 0
SIGMA = 0.03
ISPIN = 2
LDAU = True
LDAUL = -1 -1 2 -1 -1 2
LDAUU = 0.0 0.0 2.3 0.0 0.0 1.2
NELECT = 754.0
METAGGA = R2SCAN
ICORELEVEL = 2
CLNT = 4
CLN = 2
CLL = 1
CLZ = 1
NUPDOWN = 12

       N       E                     dE             d eps       ncg     rms          rms(c)
DAV:  33    -0.111450523336E+04   -0.11597E-03   -0.12706E-03 11056   0.849E-02    0.211E-02
DAV:  34    -0.111450532319E+04   -0.89836E-04   -0.83347E-04 10792   0.778E-02
   1 F= -.11145053E+04 E0= -.11145053E+04  d E =-.114921E-59  mag=    12.0000
the core state eigenenergies are
  67-  1s -10283.7009  2s  -1272.1252  2p  -1109.9205  3s   -145.6332  3p    -95.5912

       N       E                     dE             d eps       ncg     rms          rms(c)
DAV:  15    -0.147684611203E+04   -0.62792E-04   -0.10738E-03 17128   0.130E-01    0.317E-02
DAV:  16    -0.147684613931E+04   -0.27275E-04   -0.38583E-04 12008   0.104E-01
   1 F= -.14768461E+04 E0= -.14768461E+04  d E =-.164555E-14  mag=    12.0000
```

VASP's list of core levels for the supercell without the hole has it at -1109.9205 eV. So the hole adds (-1476.846) − (-1114.505) + (-1109.920) + 0.267 = -1471.995 eV to the level's depth.

A hole in Ru1's 3d shell, on a 3×3×2 mesh, with a net moment of 12 μB before it. The net moment is held, since making a hole flips no spin. The hole pulls an empty level down to the valence top or below it, and the gap, which is negative if an empty level of one spin lies under a filled one of the other, goes from 0.85 to 0.00 eV. Electrons flow into that level, and the charge may spread. The settings with the hole are below, and then the last cycles without it and with it.

```
ENCUT = 450
LREAL = Auto
NBANDS = 398
ISMEAR = 0
SIGMA = 0.03
ISPIN = 2
LDAU = True
LDAUL = -1 -1 2 -1 2 2
LDAUU = 0.0 0.0 2.3 0.0 1.2 1.2
METAGGA = R2SCAN
ICORELEVEL = 2
CLNT = 5
CLN = 3
CLL = 2
CLZ = 1
NELECT = 744.0
NUPDOWN = 12

       N       E                     dE             d eps       ncg     rms          rms(c)
DAV:  34    -0.111464924625E+04   -0.11932E-03   -0.12378E-03 11408   0.916E-02    0.859E-03
DAV:  35    -0.111464932692E+04   -0.80675E-04   -0.79209E-04 10680   0.103E-01
   1 F= -.11146493E+04 E0= -.11146493E+04  d E =-.244973E-20  mag=    12.0000
the core state eigenenergies are
  73-  1s -22025.3081  2s  -3180.2764  2p  -2852.9039  3s   -561.8305  3p   -452.9707
       3d   -277.6437

       N       E                     dE             d eps       ncg     rms          rms(c)
DAV:  19    -0.142555488872E+04   -0.14365E-03   -0.95159E-04 15192   0.114E-01    0.390E-02
DAV:  20    -0.142555495796E+04   -0.69239E-04   -0.47154E-04 12192   0.109E-01
   1 F= -.14255550E+04 E0= -.14255508E+04  d E =-.826435E-02  mag=    12.0000
```

VASP's list of core levels for the supercell without the hole has it at -277.6437 eV. So the hole adds (-1425.551) − (-1114.649) + (-277.644) + 0.267 = -588.278 eV to the level's depth.

A hole in Ru5's 3d shell, on a 3×3×2 mesh, with a net moment of 12 μB before it. The atom's own moment goes from -0.56 to 0.01 μB. The net moment is held, since making a hole flips no spin. The hole pulls an empty level down to the valence top or below it, and the gap, which is negative if an empty level of one spin lies under a filled one of the other, goes from 0.85 to 0.02 eV. Electrons flow into that level, and the charge may spread. The settings with the hole are below, and then the last cycles without it and with it.

```
ENCUT = 450
LREAL = Auto
NBANDS = 398
ISMEAR = 0
SIGMA = 0.1
ISPIN = 2
LDAU = True
LDAUL = -1 -1 2 -1 2 2
LDAUU = 0.0 0.0 2.3 0.0 1.2 1.2
METAGGA = R2SCAN
ICORELEVEL = 2
CLNT = 5
CLN = 3
CLL = 2
CLZ = 1
NELECT = 744.0
NUPDOWN = 12

       N       E                     dE             d eps       ncg     rms          rms(c)
DAV:  34    -0.111464923968E+04   -0.11978E-03   -0.12014E-03 11160   0.828E-02    0.764E-03
DAV:  35    -0.111464931976E+04   -0.80083E-04   -0.79095E-04 10672   0.105E-01
   1 F= -.11146493E+04 E0= -.11146493E+04  d E =-.121404E-09  mag=    12.0000
the core state eigenenergies are
  73-  1s -22025.4141  2s  -3180.4028  2p  -2853.0290  3s   -561.9611  3p   -453.1013
       3d   -277.7747

       N       E                     dE             d eps       ncg     rms          rms(c)
DAV:  17    -0.142577242895E+04   -0.96907E-04   -0.70084E-04 12504   0.119E-01    0.461E-02
DAV:  18    -0.142577248875E+04   -0.59808E-04   -0.45355E-04 11888   0.103E-01
   1 F= -.14257725E+04 E0= -.14257409E+04  d E =-.632681E-01  mag=    12.0000
```

VASP's list of core levels for the supercell without the hole has it at -277.7747 eV. So the hole adds (-1425.741) − (-1114.649) + (-277.775) + 0.267 = -588.599 eV to the level's depth.

| Site | Depth (eV) | Hole taken from | What it adds (eV) | Sum (eV) |
| --- | --- | --- | --- | --- |
| O1 | 518.552 | O1 | -645.587 | -127.035 |
| O2 | 518.638 | O1 | -645.587 | -126.948 |
| O3 | 520.390 | O3 | -645.228 | -124.837 |
| O4 | 520.009 | O4 | -645.767 | -125.758 |
| O5 | 519.540 | O4 | -645.767 | -126.227 |
| O6 | 519.489 | O10 | -645.639 | -126.150 |
| O7 | 519.722 | O7 | -644.697 | -124.975 |
| O8 | 519.595 | O7 | -644.697 | -125.102 |
| O9 | 520.270 | O9 | -645.986 | -125.716 |
| O10 | 519.592 | O10 | -645.639 | -126.047 |
| O11 | 518.665 | O11 | -645.463 | -126.798 |
| O12 | 520.237 | O12 | -645.336 | -125.099 |
| O13 | 519.764 | O12 | -645.336 | -125.572 |
| O14 | 519.774 | O12 | -645.336 | -125.562 |
| O15 | 519.997 | O15 | -645.909 | -125.912 |
| O16 | 519.677 | O16 | -646.111 | -126.434 |
| O17 | 519.700 | O16 | -646.111 | -126.411 |
| O18 | 519.551 | O15 | -645.909 | -126.358 |
| P1 | 129.455 | P1 | -162.584 | -33.129 |
| P2 | 129.575 | P1 | -162.584 | -33.009 |
| Cr1 | 575.311 | Cr2 | -910.677 | -335.367 |
| Cr2 | 575.289 | Cr2 | -910.677 | -335.388 |
| Ga1 | 1116.742 | Ga1 | -1471.998 | -355.256 |
| Ga2 | 1116.949 | Ga2 | -1471.995 | -355.046 |
| Ru1 | 284.640 | Ru1 | -588.278 | -303.639 |
| Ru2 | 284.550 | Ru1 | -588.278 | -303.729 |
| Ru3 | 284.615 | Ru1 | -588.278 | -303.664 |
| Ru4 | 284.737 | Ru1 | -588.278 | -303.542 |
| Ru5 | 284.824 | Ru5 | -588.599 | -303.775 |
| Ru6 | 284.716 | Ru5 | -588.599 | -303.883 |

### GaPO4, a competing phase

Within 0.02 Å its space group is P3121, and its cell of 18 atoms has these vectors in Å, which fix x, y and z: a₁ = (4.8426, 0.0000, 0.0000); a₂ = (-2.4213, 4.1938, 0.0000); a₃ = (0.0000, 0.0000, 11.0328). Each atom's number in VASP's tables for this cell (a supercell has its own), its site and its fractional coordinates are:

(This output is printed above, under “Field gradients and hyperfine fields at the nuclei of CrGaPRu3O9, polymorph S34”.)

(This table is printed above, under “Field gradients and hyperfine fields at the nuclei of CrGaPRu3O9, polymorph S34”.)

The ground state in r²SCAN, on a 6×6×2 mesh, where the highest filled level is at 1.0705 and the lowest empty one at 6.4753 eV. Its core levels, by atom, are:

```
       N       E                     dE             d eps       ncg     rms          rms(c)
DAV:   7    -0.174590851269E+03   -0.37244E-06   -0.11013E-05  2336   0.364E-02
   1 F= -.17459085E+03 E0= -.17459085E+03  d E =-.378166E-19

the core state eigenenergies are
   1-  1s   -515.6388
   2-  1s   -515.6388
   3-  1s   -515.6388
   4-  1s   -515.6388
   5-  1s   -515.6388
   6-  1s   -515.6388
   7-  1s   -515.6039
   8-  1s   -515.6039
   9-  1s   -515.6039
  10-  1s   -515.6039
  11-  1s   -515.6039
  12-  1s   -515.6039
  13-  1s  -2107.0202  2s   -175.7896  2p   -126.0525
  14-  1s  -2107.0202  2s   -175.7897  2p   -126.0525
  15-  1s  -2107.0202  2s   -175.7897  2p   -126.0525
  16-  1s -10286.9859  2s  -1275.4385  2p  -1113.2291  3s   -149.0210  3p    -98.9818
  17-  1s -10286.9859  2s  -1275.4385  2p  -1113.2291  3s   -149.0210  3p    -98.9818
  18-  1s -10286.9859  2s  -1275.4386  2p  -1113.2291  3s   -149.0210  3p    -98.9818
```

The ground state in LAK, on a 6×6×2 mesh, where the highest filled level is at 1.1429 and the lowest empty one at 6.5707 eV. Its core levels, by atom, are:

```
       N       E                     dE             d eps       ncg     rms          rms(c)
DAV:   9    -0.699367365610E+02    0.23594E-05   -0.35170E-06  1800   0.103E-02
   1 F= -.69936737E+02 E0= -.69936737E+02  d E =-.355138E-22

the core state eigenenergies are
   1-  1s   -516.2745
   2-  1s   -516.2746
   3-  1s   -516.2746
   4-  1s   -516.2745
   5-  1s   -516.2746
   6-  1s   -516.2746
   7-  1s   -516.2410
   8-  1s   -516.2410
   9-  1s   -516.2410
  10-  1s   -516.2410
  11-  1s   -516.2410
  12-  1s   -516.2410
  13-  1s  -2110.6176  2s   -178.1595  2p   -128.1140
  14-  1s  -2110.6176  2s   -178.1595  2p   -128.1140
  15-  1s  -2110.6176  2s   -178.1595  2p   -128.1140
  16-  1s -10299.0715  2s  -1281.1925  2p  -1119.7145  3s   -151.7429  3p   -101.3514
  17-  1s -10299.0715  2s  -1281.1925  2p  -1119.7145  3s   -151.7429  3p   -101.3514
  18-  1s -10299.0715  2s  -1281.1925  2p  -1119.7145  3s   -151.7429  3p   -101.3514
```

A level's depth is the highest filled level less its own energy:

| Site | Shell | Depth in r²SCAN (eV) | Depth in LAK (eV) |
| --- | --- | --- | --- |
| O1 | 1s | 516.709 | 517.417 |
| O2 | 1s | 516.674 | 517.384 |
| P1 | 2p | 127.123 | 129.257 |
| Ga1 | 2p | 1114.300 | 1120.857 |

Its holes are made in a supercell of 54 atoms, in which a hole's images lie at least 8.4 Å away. The electron leaves the cell, whose charge a uniform background cancels.

The charge's images are screened by the electrons' permittivity, which r²SCAN gives, for independent particles and at zero frequency, as:

```
  frequency dependent      REAL DIELECTRIC FUNCTION (independent particle, no local field effects) density-density
     E(ev)        X           Y           Z
  ------------------------------------------------
    0.000000    2.636895    2.636895    2.684994
```

Only the diagonal is shown and used.

With it, Ewald's sum for a point charge in this supercell gives 0.851 eV, which the images have taken off the hole's energy and is added back.

A hole in O2's 1s shell, on a 3×3×2 mesh. The settings with the hole are below, and then the last cycles without it and with it.

```
ENCUT = 450
LREAL = Auto
NBANDS = 153
ISMEAR = 0
SIGMA = 0.03
METAGGA = R2SCAN
ICORELEVEL = 2
CLNT = 1
CLN = 1
CLL = 0
CLZ = 1
NELECT = 288.0

       N       E                     dE             d eps       ncg     rms          rms(c)
DAV:   6    -0.524765662260E+03   -0.65938E-04   -0.38558E-04  3264   0.726E-02    0.181E-01
DAV:   7    -0.524765639207E+03    0.23054E-04   -0.21553E-04  2488   0.433E-02
   1 F= -.52476564E+03 E0= -.52476564E+03  d E =-.392917E-15
the core state eigenenergies are
   1-  1s   -516.8656

       N       E                     dE             d eps       ncg     rms          rms(c)
DAV:  12    -0.652385657172E+03    0.79922E-04   -0.21365E-03  3896   0.199E-01    0.977E-02
DAV:  13    -0.652385639873E+03    0.17300E-04   -0.29796E-04  2880   0.716E-02
   1 F= -.65238564E+03 E0= -.65238564E+03  d E =-.886654E-26
```

VASP's list of core levels for the supercell without the hole has it at -516.8656 eV. So the hole adds (-652.386) − (-524.766) + (-516.866) + 0.851 = -643.635 eV to the level's depth.

A hole in P1's 2p shell, on a 3×3×2 mesh. The settings with the hole are below, and then the last cycles without it and with it.

```
ENCUT = 450
LREAL = Auto
NBANDS = 153
ISMEAR = 0
SIGMA = 0.03
METAGGA = R2SCAN
ICORELEVEL = 2
CLNT = 2
CLN = 2
CLL = 1
CLZ = 1
NELECT = 288.0

       N       E                     dE             d eps       ncg     rms          rms(c)
DAV:   6    -0.524502190932E+03   -0.12871E-03   -0.36890E-04  2880   0.782E-02    0.183E-01
DAV:   7    -0.524502178893E+03    0.12039E-04   -0.14493E-04  2080   0.402E-02
   1 F= -.52450218E+03 E0= -.52450218E+03  d E =-.186267E-14
the core state eigenenergies are
  37-  1s  -2108.2234  2s   -176.9973  2p   -127.2599

       N       E                     dE             d eps       ncg     rms          rms(c)
DAV:  12    -0.559232078979E+03    0.47080E-04   -0.16663E-03  3632   0.193E-01    0.503E-02
DAV:  13    -0.559232053137E+03    0.25841E-04   -0.39776E-04  3280   0.979E-02
   1 F= -.55923205E+03 E0= -.55923205E+03  d E =-.874824E-19
```

VASP's list of core levels for the supercell without the hole has it at -127.2599 eV. So the hole adds (-559.232) − (-524.502) + (-127.260) + 0.851 = -161.139 eV to the level's depth.

A hole in Ga1's 2p shell, on a 3×3×2 mesh. The settings with the hole are below, and then the last cycles without it and with it.

```
ENCUT = 450
LREAL = Auto
NBANDS = 158
ISMEAR = 0
SIGMA = 0.03
NELECT = 298.0
METAGGA = R2SCAN
ICORELEVEL = 2
CLNT = 3
CLN = 2
CLL = 1
CLZ = 1

       N       E                     dE             d eps       ncg     rms          rms(c)
DAV:   6    -0.524744981945E+03   -0.11209E-03   -0.29195E-04  2632   0.787E-02    0.186E-01
DAV:   7    -0.524744951504E+03    0.30441E-04   -0.44395E-04  3040   0.638E-02
   1 F= -.52474495E+03 E0= -.52474495E+03  d E =-.322482E-14
the core state eigenenergies are
  46-  1s -10288.0632  2s  -1276.5164  2p  -1114.3068  3s   -150.1016  3p   -100.0625

       N       E                     dE             d eps       ncg     rms          rms(c)
DAV:  14    -0.882137322843E+03    0.25843E-03   -0.11245E-03  3968   0.144E-01    0.118E-01
DAV:  15    -0.882137311920E+03    0.10923E-04   -0.14073E-04  2208   0.584E-02
   1 F= -.88213731E+03 E0= -.88213731E+03  d E =-.817313E-26
```

VASP's list of core levels for the supercell without the hole has it at -1114.3068 eV. So the hole adds (-882.137) − (-524.745) + (-1114.307) + 0.851 = -1470.848 eV to the level's depth.

| Site | Depth (eV) | Hole taken from | What it adds (eV) | Sum (eV) |
| --- | --- | --- | --- | --- |
| O1 | 516.709 | O2 | -643.635 | -126.925 |
| O2 | 516.674 | O2 | -643.635 | -126.960 |
| P1 | 127.123 | P1 | -161.139 | -34.016 |
| Ga1 | 1114.300 | Ga1 | -1470.848 | -356.549 |

### RuO2, a competing phase

Within 0.02 Å its space group is P42/mnm, and its cell of 6 atoms has these vectors in Å, which fix x, y and z: a₁ = (0.0000, 0.0000, 3.1059); a₂ = (4.4661, 0.0000, 0.0000); a₃ = (0.0000, 4.4661, 0.0000). Each atom's number in VASP's tables for this cell (a supercell has its own), its site and its fractional coordinates are:

```
  1 O1    0.50000 0.80554 0.19446
  2 O1    0.50000 0.19446 0.80554
  3 O1    0.00000 0.69446 0.69446
  4 O1    0.00000 0.30554 0.30554
  5 Ru1   0.50000 0.50000 0.50000
  6 Ru1   0.00000 0.00000 0.00000
```

| Site | Atoms in the cell | Neighbours (within 1.2 times either atom's nearest, as they are or scaled by covalent radii, with no atom but hydrogen between; a cation among anions lists only those) |
| --- | --- | --- |
| O1 | 4 | 3 Ru at 1.93–1.98 Å |
| Ru1 | 2 | 6 O at 1.93–1.98 Å |

The ground state in r²SCAN, on a 11×8×8 mesh, where the Fermi level is at 7.2423 eV. Its core levels, by atom, are:

```
       N       E                     dE             d eps       ncg     rms          rms(c)
DAV:   8    -0.815143591452E+02   -0.66909E-06   -0.84053E-07  4070   0.160E-02
   1 F= -.81514359E+02 E0= -.81506509E+02  d E =-.156993E-01

the core state eigenenergies are
   1-  1s   -512.4955
   2-  1s   -512.4955
   3-  1s   -512.4955
   4-  1s   -512.4955
   5-  1s -22025.7043  2s  -3180.7494  2p  -2853.3755  3s   -562.2476  3p   -453.3887
       3d   -278.0713
   6-  1s -22025.7043  2s  -3180.7494  2p  -2853.3755  3s   -562.2476  3p   -453.3887
       3d   -278.0713
```

The ground state in LAK, on a 11×8×8 mesh, where the Fermi level is at 7.4055 eV. Its core levels, by atom, are:

```
       N       E                     dE             d eps       ncg     rms          rms(c)
DAV:  10     0.125694336925E+02    0.12920E-06   -0.20928E-07  3519   0.666E-03
   1 F= 0.12569434E+02 E0= 0.12576453E+02  d E =-.140385E-01

the core state eigenenergies are
   1-  1s   -512.8355
   2-  1s   -512.8355
   3-  1s   -512.8355
   4-  1s   -512.8355
   5-  1s -22045.3417  2s  -3191.3739  2p  -2865.0063  3s   -566.6471  3p   -457.7104
       3d   -282.3720
   6-  1s -22045.3417  2s  -3191.3739  2p  -2865.0063  3s   -566.6471  3p   -457.7104
       3d   -282.3720
```

A level's depth is the Fermi level less its own energy:

| Site | Shell | Depth in r²SCAN (eV) | Depth in LAK (eV) |
| --- | --- | --- | --- |
| O1 | 1s | 519.738 | 520.241 |
| Ru1 | 3d | 285.314 | 289.778 |

Its holes are made in a supercell of 48 atoms, in which a hole's images lie at least 8.9 Å away. It has no gap, so the electron stays in the cell, at the Fermi level.

A hole in O1's 1s shell, on a 5×5×5 mesh. The settings with the hole are below, and then the last cycles without it and with it.

```
ENCUT = 450
LREAL = Auto
NBANDS = 182
ISMEAR = 0
SIGMA = 0.1
METAGGA = R2SCAN
ICORELEVEL = 2
CLNT = 1
CLN = 1
CLL = 0
CLZ = 1
NELECT = 321.0

       N       E                     dE             d eps       ncg     rms          rms(c)
DAV:  15    -0.654787932899E+03    0.95783E-04   -0.28170E-04  9620   0.670E-02    0.401E-02
DAV:  16    -0.654787928506E+03    0.43930E-05   -0.13130E-04  7470   0.405E-02
   1 F= -.65478793E+03 E0= -.65472888E+03  d E =-.118098E+00
the core state eigenenergies are
   1-  1s   -513.2085

       N       E                     dE             d eps       ncg     rms          rms(c)
DAV:  14    -0.781642246164E+03    0.15134E-03   -0.59599E-04 12140   0.113E-01    0.104E-01
DAV:  15    -0.781642267636E+03   -0.21472E-04   -0.30361E-04 10350   0.564E-02
   1 F= -.78164227E+03 E0= -.78158700E+03  d E =-.110541E+00
```

VASP's list of core levels for the supercell without the hole has it at -513.2085 eV, and that run has its Fermi level at 6.6780 eV. So the hole adds (-781.587) − (-654.729) + (-513.208) − (6.678) = -646.745 eV to the level's depth.

A hole in Ru1's 3d shell, on a 5×5×5 mesh. The settings with the hole are below, and then the last cycles without it and with it.

```
ENCUT = 450
LREAL = Auto
NBANDS = 186
ISMEAR = 0
SIGMA = 0.1
NELECT = 329.0
METAGGA = R2SCAN
ICORELEVEL = 2
CLNT = 2
CLN = 3
CLL = 2
CLZ = 1

       N       E                     dE             d eps       ncg     rms          rms(c)
DAV:  15    -0.654622984289E+03    0.46517E-03   -0.14947E-03 13936   0.143E-01    0.475E-01
DAV:  16    -0.654623010857E+03   -0.26568E-04   -0.18109E-04  8662   0.513E-02
   1 F= -.65462301E+03 E0= -.65456400E+03  d E =-.118018E+00
the core state eigenenergies are
  33-  1s -22026.2563  2s  -3181.3145  2p  -2853.9386  3s   -562.8371  3p   -453.9783
       3d   -278.6594

       N       E                     dE             d eps       ncg     rms          rms(c)
DAV:  16    -0.958476342497E+03    0.24741E-03   -0.78365E-04 15120   0.129E-01    0.824E-02
DAV:  17    -0.958476351038E+03   -0.85410E-05   -0.15294E-04  8340   0.387E-02
   1 F= -.95847635E+03 E0= -.95842063E+03  d E =-.111434E+00
```

VASP's list of core levels for the supercell without the hole has it at -278.6594 eV, and that run has its Fermi level at 6.6451 eV. So the hole adds (-958.421) − (-654.564) + (-278.659) − (6.645) = -589.161 eV to the level's depth.

| Site | Depth (eV) | Hole taken from | What it adds (eV) | Sum (eV) |
| --- | --- | --- | --- | --- |
| O1 | 519.738 | O1 | -646.745 | -127.007 |
| Ru1 | 285.314 | Ru1 | -589.161 | -303.848 |

### Cr2O3, a competing phase

Within 0.02 Å its space group is R-3c, and its cell of 10 atoms has these vectors in Å, which fix x, y and z: a₁ = (-2.4945, 4.3205, 0.0000); a₂ = (2.4945, 4.3205, 0.0000); a₃ = (-2.4945, -1.4402, -4.4940). Each atom's number in VASP's tables for this cell (a supercell has its own), its site and its fractional coordinates are:

(This output is printed above, under “Field gradients and hyperfine fields at the nuclei of CrGaPRu3O9, polymorph S34”.)

| Site | Atoms in the cell | Neighbours (within 1.2 times either atom's nearest, as they are or scaled by covalent radii, with no atom but hydrogen between; a cation among anions lists only those) |
| --- | --- | --- |
| O1 | 6 | 4 Cr at 1.97–2.02 Å |
| Cr1 | 4 | 6 O at 1.97–2.02 Å |

The ground state in r²SCAN+U, on a 6×6×5 mesh, where the highest filled level is at 6.5373 and the lowest empty one at 9.9242 eV. Its core levels, by atom, are:

```
       N       E                     dE             d eps       ncg     rms          rms(c)
DAV:  20    -0.122904703913E+03    0.16266E-05   -0.15097E-06 11632   0.472E-02
   1 F= -.12290470E+03 E0= -.12290470E+03  d E =-.534569E-79  mag=    12.0000

the core state eigenenergies are
   1-  1s   -511.3044
   2-  1s   -511.3044
   3-  1s   -511.3044
   4-  1s   -511.3044
   5-  1s   -511.3044
   6-  1s   -511.3044
   7-  1s  -5920.7519  2s   -673.6682  2p   -567.9412
   8-  1s  -5920.7519  2s   -673.6682  2p   -567.9412
   9-  1s  -5920.7519  2s   -673.6682  2p   -567.9412
  10-  1s  -5920.7519  2s   -673.6682  2p   -567.9412
```

The ground state in LAK+U, on a 6×6×5 mesh, where the highest filled level is at 6.6034 and the lowest empty one at 10.4036 eV. Its core levels, by atom, are:

```
       N       E                     dE             d eps       ncg     rms          rms(c)
DAV:  21    -0.588102876425E+02   -0.27568E-06   -0.15378E-06 10672   0.309E-02
   1 F= -.58810288E+02 E0= -.58810288E+02  d E =-.955702E-14  mag=    12.0000

the core state eigenenergies are
   1-  1s   -511.6386
   2-  1s   -511.6390
   3-  1s   -511.6386
   4-  1s   -511.6386
   5-  1s   -511.6386
   6-  1s   -511.6390
   7-  1s  -5929.7800  2s   -677.7911  2p   -572.5314
   8-  1s  -5929.7800  2s   -677.7911  2p   -572.5314
   9-  1s  -5929.7800  2s   -677.7911  2p   -572.5314
  10-  1s  -5929.7800  2s   -677.7911  2p   -572.5314
```

A level's depth is the highest filled level less its own energy:

| Site | Shell | Depth in r²SCAN (eV) | Depth in LAK (eV) |
| --- | --- | --- | --- |
| O1 | 1s | 517.842 | 518.242 |
| Cr1 | 2p | 574.478 | 579.135 |

Its holes are made in a supercell of 60 atoms, in which a hole's images lie at least 8.8 Å away. The electron leaves the cell, whose charge a uniform background cancels.

The charge's images are screened by the electrons' permittivity, which r²SCAN gives, for independent particles and at zero frequency, as:

```
  frequency dependent      REAL DIELECTRIC FUNCTION (independent particle, no local field effects) density-density
     E(ev)        X           Y           Z          XY          YZ          ZX
  --------------------------------------------------------------------------------------------------------------
    0.000000    5.495141    5.495141    5.581746    0.000000   -0.000000    0.000000
```

With it, Ewald's sum for a point charge in this supercell gives 0.449 eV, which the images have taken off the hole's energy and is added back.

A hole in O1's 1s shell, on a 3×2×2 mesh, with a net moment of 72 μB before it. The net moment is held, since making a hole flips no spin. The settings with the hole are below, and then the last cycles without it and with it.

```
ENCUT = 450
LREAL = Auto
NBANDS = 321
ISMEAR = 0
SIGMA = 0.03
ISPIN = 2
LDAU = True
LDAUL = -1 -1 2
LDAUU = 0.0 0.0 2.3
METAGGA = R2SCAN
ICORELEVEL = 2
CLNT = 1
CLN = 1
CLL = 0
CLZ = 1
NELECT = 552.0
NUPDOWN = 72

       N       E                     dE             d eps       ncg     rms          rms(c)
DAV:  20    -0.736877902376E+03   -0.11510E-03   -0.77563E-04  9312   0.146E-01    0.233E-02
DAV:  21    -0.736877941139E+03   -0.38763E-04   -0.39375E-04  9368   0.110E-01
   1 F= -.73687794E+03 E0= -.73687794E+03  d E =-.126844E-36  mag=    71.9988
the core state eigenenergies are
   1-  1s   -512.1306

       N       E                     dE             d eps       ncg     rms          rms(c)
DAV:  12    -0.870371803684E+03   -0.53051E-04   -0.67285E-04 12464   0.135E-01    0.338E-02
DAV:  13    -0.870371786234E+03    0.17451E-04   -0.64333E-05  7504   0.103E-01
   1 F= -.87037179E+03 E0= -.87037179E+03  d E =-.243832E-21  mag=    72.0000
```

VASP's list of core levels for the supercell without the hole has it at -512.1306 eV. So the hole adds (-870.372) − (-736.878) + (-512.131) + 0.449 = -645.176 eV to the level's depth.

A hole in Cr1's 2p shell, on a 3×2×2 mesh, with a net moment of 72 μB before it. The atom's own moment goes from 2.49 to 3.31 μB. The net moment is held, since making a hole flips no spin. The settings with the hole are below, and then the last cycles without it and with it.

```
ENCUT = 450
LREAL = Auto
NBANDS = 321
ISMEAR = 0
SIGMA = 0.1
ISPIN = 2
LDAU = True
LDAUL = -1 2 2
LDAUU = 0.0 2.3 2.3
METAGGA = R2SCAN
ICORELEVEL = 2
CLNT = 2
CLN = 2
CLL = 1
CLZ = 1
NELECT = 552.0
NUPDOWN = 72

       N       E                     dE             d eps       ncg     rms          rms(c)
DAV:  20    -0.736891299882E+03   -0.73239E-04   -0.37660E-04  8704   0.124E-01    0.184E-02
DAV:  21    -0.736891319617E+03   -0.19735E-04   -0.15753E-04  8070   0.897E-02
   1 F= -.73689132E+03 E0= -.73689132E+03  d E =-.438500E-13  mag=    71.9991
the core state eigenenergies are
  37-  1s  -5921.4052  2s   -674.3471  2p   -568.6165

       N       E                     dE             d eps       ncg     rms          rms(c)
DAV:  21    -0.107893485794E+04    0.64102E-04   -0.21451E-04  9088   0.156E-01    0.321E-02
DAV:  22    -0.107893490305E+04   -0.45112E-04   -0.28832E-04  9280   0.114E-01
   1 F= -.10789349E+04 E0= -.10789349E+04  d E =-.946875E-07  mag=    72.0000
```

VASP's list of core levels for the supercell without the hole has it at -568.6165 eV. So the hole adds (-1078.935) − (-736.891) + (-568.616) + 0.449 = -910.211 eV to the level's depth.

| Site | Depth (eV) | Hole taken from | What it adds (eV) | Sum (eV) |
| --- | --- | --- | --- | --- |
| O1 | 517.842 | O1 | -645.176 | -127.334 |
| Cr1 | 574.478 | Cr1 | -910.211 | -335.733 |

### Ru, a competing phase

Within 0.02 Å its space group is P63/mmc, and its cell of 2 atoms has these vectors in Å, which fix x, y and z: a₁ = (2.6937, 0.0000, 0.0000); a₂ = (-1.3469, 2.3328, 0.0000); a₃ = (0.0000, 0.0000, 4.2621). Each atom's number in VASP's tables for this cell (a supercell has its own), its site and its fractional coordinates are:

```
  1 Ru1   0.33333 0.66667 0.25000
  2 Ru1   0.66667 0.33333 0.75000
```

| Site | Atoms in the cell | Neighbours (within 1.2 times either atom's nearest, as they are or scaled by covalent radii, with no atom but hydrogen between; a cation among anions lists only those) |
| --- | --- | --- |
| Ru1 | 2 | 12 Ru at 2.64–2.69 Å |

The ground state in r²SCAN, on a 14×14×8 mesh, where the Fermi level is at 12.3100 eV. Its core levels, by atom, are:

```
       N       E                     dE             d eps       ncg     rms          rms(c)
DAV:   7    -0.502585112350E+02    0.31560E-07   -0.70618E-08  5096   0.457E-03
   1 F= -.50258511E+02 E0= -.50253299E+02  d E =-.104240E-01

the core state eigenenergies are
   1-  1s -22020.1720  2s  -3175.1563  2p  -2847.7870  3s   -556.6427  3p   -447.7836
       3d   -272.4640
   2-  1s -22020.1722  2s  -3175.1564  2p  -2847.7871  3s   -556.6428  3p   -447.7837
       3d   -272.4642
```

The ground state in LAK, on a 14×14×8 mesh, where the Fermi level is at 12.5751 eV. Its core levels, by atom, are:

```
       N       E                     dE             d eps       ncg     rms          rms(c)
DAV:   7     0.395657137136E+02   -0.17311E-06   -0.12766E-06  6784   0.105E-02
   1 F= 0.39565714E+02 E0= 0.39570842E+02  d E =-.102570E-01

the core state eigenenergies are
   1-  1s -22039.7339  2s  -3185.7119  2p  -2859.3467  3s   -560.9703  3p   -452.0338
       3d   -276.6958
   2-  1s -22039.7340  2s  -3185.7120  2p  -2859.3468  3s   -560.9704  3p   -452.0339
       3d   -276.6959
```

A level's depth is the Fermi level less its own energy:

| Site | Shell | Depth in r²SCAN (eV) | Depth in LAK (eV) |
| --- | --- | --- | --- |
| Ru1 | 3d | 284.774 | 289.271 |

Its holes are made in a supercell of 32 atoms, in which a hole's images lie at least 8.3 Å away. It has no gap, so the electron stays in the cell, at the Fermi level.

A hole in Ru1's 3d shell, on a 5×5×5 mesh. The settings with the hole are below, and then the last cycles without it and with it.

```
ENCUT = 450
LREAL = Auto
NBANDS = 147
ISMEAR = 0
SIGMA = 0.1
NELECT = 265.0
METAGGA = R2SCAN
ICORELEVEL = 2
CLNT = 1
CLN = 3
CLL = 2
CLZ = 1

       N       E                     dE             d eps       ncg     rms          rms(c)
DAV:  14    -0.813668266593E+03    0.24806E-04   -0.43219E-04 12036   0.770E-02    0.201E-02
DAV:  15    -0.813668270702E+03   -0.41088E-05   -0.11640E-04  6332   0.360E-02
   1 F= -.81366827E+03 E0= -.81360327E+03  d E =-.130007E+00
the core state eigenenergies are
   1-  1s -22019.7263  2s  -3174.7237  2p  -2847.3523  3s   -556.2380  3p   -447.3789
       3d   -272.0576

       N       E                     dE             d eps       ncg     rms          rms(c)
DAV:  18    -0.111806089214E+04    0.26605E-04   -0.12229E-03 14860   0.214E-01    0.679E-02
DAV:  19    -0.111806088151E+04    0.10630E-04   -0.24757E-04  9335   0.509E-02
   1 F= -.11180609E+04 E0= -.11179918E+04  d E =-.138186E+00
```

VASP's list of core levels for the supercell without the hole has it at -272.0576 eV, and that run has its Fermi level at 12.7186 eV. So the hole adds (-1117.992) − (-813.603) + (-272.058) − (12.719) = -589.165 eV to the level's depth.

| Site | Depth (eV) | Hole taken from | What it adds (eV) | Sum (eV) |
| --- | --- | --- | --- | --- |
| Ru1 | 284.774 | Ru1 | -589.165 | -304.391 |

### Shifts

The mean of O's sums in GaPO4, weighted by atoms, is -126.943 eV. So O1's line lies at -127.035 − (-126.943) = -0.09 eV from it. The column without the hole is the same difference of the depths alone, and the error bar is how much that changes in LAK.

| Element | Reference | Mean of its sums (eV) |
| --- | --- | --- |
| O | GaPO4 | -126.943 |
| P | GaPO4 | -34.016 |
| Cr | Cr2O3 | -335.733 |
| Ga | GaPO4 | -356.549 |
| Ru | RuO2 | -303.848 |

| Line | Phase | Site | Atoms | Reference | Shift (eV) | That shell's level, without the hole (eV) | Own hole |
| --- | --- | --- | --- | --- | --- | --- | --- |
| O 1s | S34 | O1 | 1 | GaPO4 | -0.09 ± <0.01 | +1.86 | yes |
| O 1s | S34 | O2 | 1 | GaPO4 | -0.01 ± 0.02 | +1.95 | no |
| O 1s | S34 | O3 | 1 | GaPO4 | +2.11 ± 0.16 | +3.70 | yes |
| O 1s | S34 | O4 | 1 | GaPO4 | +1.18 ± 0.23 | +3.32 | yes |
| O 1s | S34 | O5 | 1 | GaPO4 | +0.72 ± 0.26 | +2.85 | no |
| O 1s | S34 | O6 | 1 | GaPO4 | +0.79 ± 0.31 | +2.80 | no |
| O 1s | S34 | O7 | 1 | GaPO4 | +1.97 ± 0.05 | +3.03 | yes |
| O 1s | S34 | O8 | 1 | GaPO4 | +1.84 ± 0.05 | +2.90 | no |
| O 1s | S34 | O9 | 1 | GaPO4 | +1.23 ± 0.33 | +3.58 | yes |
| O 1s | S34 | O10 | 1 | GaPO4 | +0.90 ± 0.31 | +2.90 | yes |
| O 1s | S34 | O11 | 1 | GaPO4 | +0.14 ± 0.31 | +1.97 | yes |
| O 1s | S34 | O12 | 1 | GaPO4 | +1.84 ± 0.21 | +3.54 | yes |
| O 1s | S34 | O13 | 1 | GaPO4 | +1.37 ± 0.18 | +3.07 | no |
| O 1s | S34 | O14 | 1 | GaPO4 | +1.38 ± 0.18 | +3.08 | no |
| O 1s | S34 | O15 | 1 | GaPO4 | +1.03 ± 0.28 | +3.31 | yes |
| O 1s | S34 | O16 | 1 | GaPO4 | +0.51 ± 0.31 | +2.99 | yes |
| O 1s | S34 | O17 | 1 | GaPO4 | +0.53 ± 0.39 | +3.01 | no |
| O 1s | S34 | O18 | 1 | GaPO4 | +0.58 ± 0.31 | +2.86 | no |
| O 1s | GaPO4 | O1 | 6 | GaPO4 | +0.02 ± <0.01 | +0.02 | no |
| O 1s | GaPO4 | O2 | 6 | GaPO4 | -0.02 ± <0.01 | -0.02 | yes |
| O 1s | RuO2 | O1 | 4 | GaPO4 | -0.06 ± 0.21 | +3.05 | yes |
| O 1s | Cr2O3 | O1 | 6 | GaPO4 | -0.39 ± 0.31 | +1.15 | yes |
| P 2p | S34 | P1 | 1 | GaPO4 | +0.89 ± 0.11 | +2.33 | yes |
| P 2p | S34 | P2 | 1 | GaPO4 | +1.01 ± 0.10 | +2.45 | no |
| Cr 2p | S34 | Cr1 | 1 | Cr2O3 | +0.37 ± 0.47 | +0.83 | no |
| Cr 2p | S34 | Cr2 | 1 | Cr2O3 | +0.34 ± 0.47 | +0.81 | yes |
| Ga 2p | S34 | Ga1 | 1 | GaPO4 | +1.29 ± 0.01 | +2.44 | yes |
| Ga 2p | S34 | Ga2 | 1 | GaPO4 | +1.50 ± 0.03 | +2.65 | yes |
| Ru 3d | S34 | Ru1 | 1 | RuO2 | +0.21 ± 0.31 | -0.67 | yes |
| Ru 3d | S34 | Ru2 | 1 | RuO2 | +0.12 ± 0.36 | -0.76 | no |
| Ru 3d | S34 | Ru3 | 1 | RuO2 | +0.18 ± 0.34 | -0.70 | no |
| Ru 3d | S34 | Ru4 | 1 | RuO2 | +0.31 ± 0.31 | -0.58 | no |
| Ru 3d | S34 | Ru5 | 1 | RuO2 | +0.07 ± 0.33 | -0.49 | yes |
| Ru 3d | S34 | Ru6 | 1 | RuO2 | -0.04 ± 0.34 | -0.60 | no |
| Ru 3d | Ru | Ru1 | 2 | RuO2 | -0.54 ± 0.03 | -0.54 | yes |

Where a site's hole closes the gap, its crystal's correction for images is in doubt for that site and those that borrow from it, and for the element's mean by their share of its atoms. The difference between the doubts of the two that are compared is added to the ± of a shift, and for each of its two elements to that of a spacing.

The spacing of two elements' lines needs no valence top, and no correction for images while both holes stay compact, so its change from a competing phase is the surer mark. Its error bar is how much the same change, taken from the depths alone, differs in LAK.

| Lines | Phase | Competing phase | Difference of the mean sums (eV) | The same in the competing phase (eV) | Change (eV) |
| --- | --- | --- | --- | --- | --- |
| P 2p − O 1s | S34 | GaPO4 | 92.872 | 92.927 | -0.05 ± 0.11 |
| Cr 2p − O 1s | S34 | Cr2O3 | -209.436 | -208.399 | -1.04 ± 0.38 |
| Ga 2p − O 1s | S34 | GaPO4 | -229.210 | -229.606 | +0.40 ± 0.24 |
| Ru 3d − O 1s | S34 | RuO2 | -177.764 | -176.841 | -0.92 ± 0.32 |
| Ga 2p − P 2p | S34 | GaPO4 | -322.082 | -322.533 | +0.45 ± 0.12 |

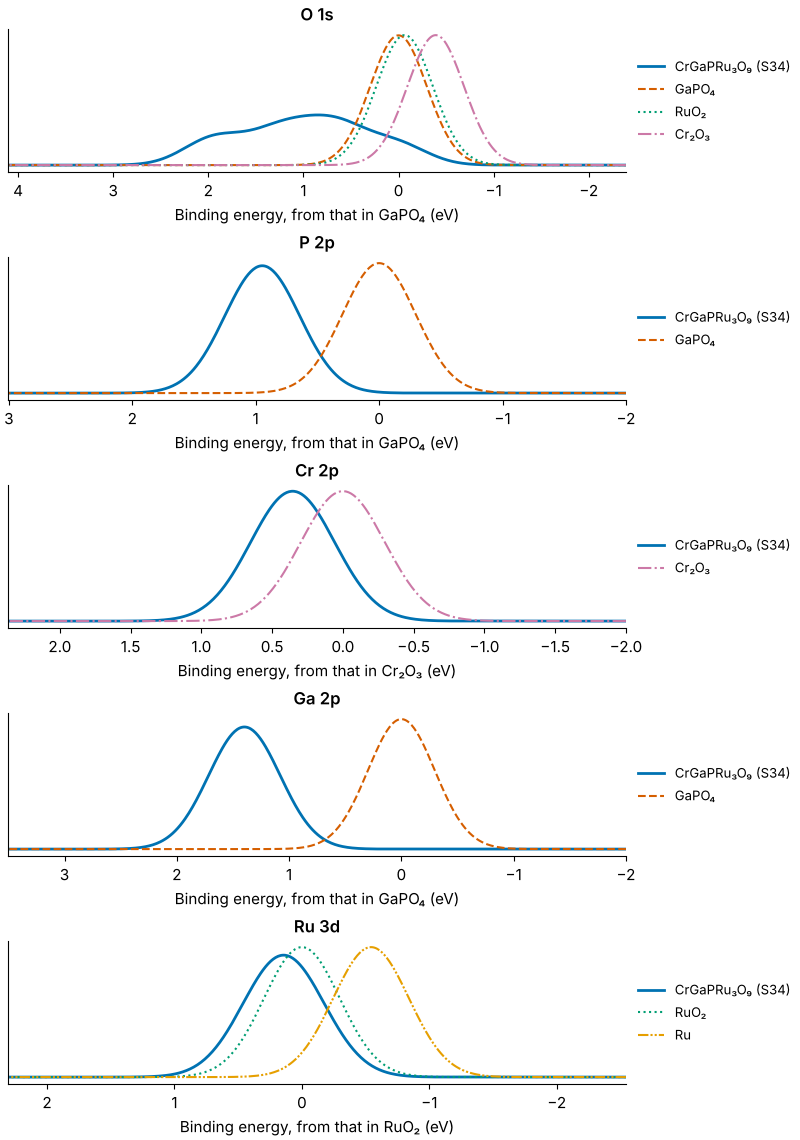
The core-level photoemission lines of CrGaPRu3O9 (S34) and of its competing phases, with a core hole, in r²SCAN+U (with no U in RuO2 and Ru). Each crystal's energies are counted from its own valence top, or Fermi level if it has no gap, so unless both are metals, an offset between two crystals' lines includes the difference between those zeros. Each panel's zero is the mean line of the phase that its axis names. Lines are drawn 0.7 eV wide, without spin–orbit partners or satellites.

### Wall times

Each is the whole time from the start to the converged result. Like runs can differ several times over from one machine to another.

```
VASP, r²SCAN+U, core levels, CrGaPRu3O9 (S34), 30 atoms, 500 eV, 5×4×3 k-points: 20.6 min on 16 virtual CPU cores (AMD EPYC), in patched build r9
VASP, LAK+U, core levels, CrGaPRu3O9 (S34), 30 atoms, 500 eV, 5×4×3 k-points: 22.1 min on 16 virtual CPU cores (AMD EPYC), in patched build r9
VASP, r²SCAN+U, permittivity, CrGaPRu3O9 (S34), 30 atoms, 450 eV, 7×6×4 k-points: 20.4 min on 60 virtual CPU cores (Intel(R) Xeon(R) Processor), in patched build r9
VASP, r²SCAN+U, ground state, a hole in O1's 1s and its K edge, CrGaPRu3O9 (S34), 90 atoms, 450 eV, 3×3×2 k-points, then 900 bands on 3×3×3: 47.2 min on 60 virtual CPU cores (Intel(R) Xeon(R) Processor), in patched build r9
VASP, r²SCAN+U, ground state, a hole in O3's 1s and its K edge, CrGaPRu3O9 (S34), 90 atoms, 450 eV, 3×3×2 k-points, then 900 bands on 3×3×3: 47.8 min on 60 virtual CPU cores (Intel(R) Xeon(R) Processor), in patched build r9
VASP, r²SCAN+U, ground state, a hole in O4's 1s and its K edge, CrGaPRu3O9 (S34), 90 atoms, 450 eV, 3×3×2 k-points, then 900 bands on 3×3×3: 68.5 min on 60 virtual CPU cores (AMD EPYC), in patched build r9
VASP, r²SCAN+U, ground state, a hole in O7's 1s and its K edge, CrGaPRu3O9 (S34), 90 atoms, 450 eV, 3×3×2 k-points, then 900 bands on 3×3×3: 65.7 min on 60 virtual CPU cores (AMD EPYC), in patched build r9
VASP, r²SCAN+U, ground state, a hole in O9's 1s and its K edge (the edge failed), CrGaPRu3O9 (S34), 90 atoms, 450 eV, 3×3×2 k-points: 216.8 min on 60 virtual CPU cores (AMD EPYC), in patched build r9
VASP, r²SCAN+U, ground state, a hole in O10's 1s and its K edge, CrGaPRu3O9 (S34), 90 atoms, 450 eV, 3×3×2 k-points, then 900 bands on 3×3×3: 103.0 min on 60 virtual CPU cores (Intel(R) Xeon(R) Processor), in patched build r9
VASP, r²SCAN+U, ground state, a hole in O11's 1s and its K edge, CrGaPRu3O9 (S34), 90 atoms, 450 eV, 3×3×2 k-points, then 900 bands on 3×3×3: 53.8 min on 60 virtual CPU cores (AMD EPYC), in patched build r9
VASP, r²SCAN+U, ground state, a hole in O12's 1s and its K edge, CrGaPRu3O9 (S34), 90 atoms, 450 eV, 3×3×2 k-points, then 900 bands on 3×3×3: 46.0 min on 60 virtual CPU cores (AMD EPYC), in patched build r9
VASP, r²SCAN+U, ground state, a hole in O15's 1s and its K edge, CrGaPRu3O9 (S34), 90 atoms, 450 eV, 3×3×2 k-points, then 900 bands on 3×3×3: 76.7 min on 60 virtual CPU cores (Intel(R) Xeon(R) Processor), in patched build r9
VASP, r²SCAN+U, ground state, a hole in O16's 1s and its K edge, CrGaPRu3O9 (S34), 90 atoms, 450 eV, 3×3×2 k-points, then 900 bands on 3×3×3: 37.2 min on 60 virtual CPU cores (Intel(R) Xeon(R) Processor), in patched build r9
VASP, r²SCAN+U, ground state and a hole in P1's 2p, CrGaPRu3O9 (S34), 90 atoms, 450 eV, 3×3×2 k-points: 78.9 min on 16 virtual CPU cores (AMD EPYC), in patched build r9
VASP, r²SCAN+U, ground state and a hole in Cr2's 2p, CrGaPRu3O9 (S34), 90 atoms, 450 eV, 3×3×2 k-points: 109.0 min on 16 virtual CPU cores (AMD EPYC), in patched build r9
VASP, r²SCAN+U, ground state and a hole in Ga1's 2p, CrGaPRu3O9 (S34), 90 atoms, 450 eV, 3×3×2 k-points: 80.2 min on 16 virtual CPU cores (AMD EPYC), in patched build r9
VASP, r²SCAN+U, ground state and a hole in Ga2's 2p, CrGaPRu3O9 (S34), 90 atoms, 450 eV, 3×3×2 k-points: 70.7 min on 16 virtual CPU cores (AMD EPYC), in patched build r9
VASP, r²SCAN+U, ground state and a hole in Ru1's 3d, CrGaPRu3O9 (S34), 90 atoms, 450 eV, 3×3×2 k-points: 80.7 min on 16 virtual CPU cores (AMD EPYC), in patched build r9
VASP, r²SCAN+U, ground state and a hole in Ru5's 3d, CrGaPRu3O9 (S34), 90 atoms, 450 eV, 3×3×2 k-points: 82.5 min on 16 virtual CPU cores (Intel(R) Xeon(R) Processor), in patched build r9
VASP, r²SCAN, core levels, GaPO4, 18 atoms, 500 eV, 6×6×2 k-points: 1.3 min on 16 virtual CPU cores (Intel(R) Xeon(R) Processor @ 2.80GHz), in patched build r8
VASP, LAK, core levels, GaPO4, 18 atoms, 500 eV, 6×6×2 k-points: 1.2 min on 16 virtual CPU cores (AMD EPYC), in patched build r8
VASP, r²SCAN, permittivity, GaPO4, 18 atoms, 450 eV, 5×5×2 k-points: 1.6 min on 16 virtual CPU cores (AMD EPYC), in patched build r8
VASP, r²SCAN, ground state, a hole in O2's 1s and its K edge, GaPO4, 54 atoms, 450 eV, 3×3×2 k-points, then 528 bands on 4×4×3: 21.4 min on 16 virtual CPU cores (AMD EPYC), in patched build r8
VASP, r²SCAN, ground state and a hole in P1's 2p, GaPO4, 54 atoms, 450 eV, 3×3×2 k-points: 9.7 min on 16 virtual CPU cores (AMD EPYC), in patched build r8
VASP, r²SCAN, ground state and a hole in Ga1's 2p, GaPO4, 54 atoms, 450 eV, 3×3×2 k-points: 7.8 min on 16 virtual CPU cores (AMD EPYC), in patched build r8
VASP, r²SCAN, core levels, RuO2, 6 atoms, 500 eV, 11×8×8 k-points: 0.40 min on 16 virtual CPU cores (AMD EPYC), in patched build r8
VASP, LAK, core levels, RuO2, 6 atoms, 500 eV, 11×8×8 k-points: 0.60 min on 16 virtual CPU cores (AMD EPYC), in patched build r8
VASP, r²SCAN, ground state, a hole in O1's 1s and its K edge, RuO2, 48 atoms, 450 eV, 5×5×5 k-points, then 480 bands on 6×5×5: 7.3 min on 60 virtual CPU cores (AMD EPYC), in patched build r8
VASP, r²SCAN, ground state and a hole in Ru1's 3d, RuO2, 48 atoms, 450 eV, 5×5×5 k-points: 24.3 min on 16 virtual CPU cores (AMD EPYC), in patched build r8
VASP, r²SCAN+U, core levels, Cr2O3, 10 atoms, 500 eV, 6×6×5 k-points: 2.6 min on 16 virtual CPU cores (AMD EPYC), in patched build r8
VASP, LAK+U, core levels, Cr2O3, 10 atoms, 500 eV, 6×6×5 k-points: 2.6 min on 16 virtual CPU cores (AMD EPYC), in patched build r8
VASP, r²SCAN+U, permittivity, Cr2O3, 10 atoms, 450 eV, 7×8×6 k-points: 8.8 min on 16 virtual CPU cores (AMD EPYC), in patched build r8
VASP, r²SCAN+U, ground state, a hole in O1's 1s and its K edge, Cr2O3, 60 atoms, 450 eV, 3×2×2 k-points, then 656 bands on 4×3×3: 66.8 min on 16 virtual CPU cores (AMD EPYC), in patched build r8
VASP, r²SCAN+U, ground state and a hole in Cr1's 2p, Cr2O3, 60 atoms, 450 eV, 3×2×2 k-points: 40.6 min on 16 virtual CPU cores (AMD EPYC), in patched build r8
VASP, r²SCAN, core levels, Ru, 2 atoms, 500 eV, 14×14×8 k-points: 0.45 min on 16 virtual CPU cores (Intel(R) Xeon(R) Processor @ 2.80GHz), in patched build r8
VASP, LAK, core levels, Ru, 2 atoms, 500 eV, 14×14×8 k-points: 0.32 min on 16 virtual CPU cores (AMD EPYC), in patched build r8
VASP, r²SCAN, ground state and a hole in Ru1's 3d, Ru, 32 atoms, 450 eV, 5×5×5 k-points: 26.4 min on 16 virtual CPU cores (Intel(R) Xeon(R) Processor @ 2.80GHz), in patched build r8
```

Further known sources of error: a numerical error that none of the above covers.

## Valence photoemission of CrGaPRu3O9, polymorph S34

An X-ray ejects a valence electron from close to a nucleus, where its orbital is much as in the free atom. So the spectrum is the density of filled states, with each element's s, p, d and f parts weighted by that atomic shell's cross-section: I(E) = Σ (σ/s) × D(E), with s the share that is explained below. The weights fall at different rates as the photons harden, so two photon energies tell the orbitals apart.

The states are from r²SCAN+U, at a cutoff of 500 eV, on the structure that r²SCAN+rVV10 relaxed, and are repeated in LAK, a meta-GGA of another design, for an error bar. Their energies are Kohn–Sham levels, which put localised bands at too small a binding energy. Spin–orbit splitting, satellites, lifetimes and the angle of emission are left out. Spectra are broadened to 0.6 eV at half height.

A cross-section is for a whole electron, while D(E) counts only the part of each state that lies inside the atoms' spheres. So each cross-section is divided by the share of the free atom's orbital that lies inside the same sphere. That is rough where the share is small, as for a cation's empty outer shells.

Nothing bound by more than 34 eV is shown.

Polymorph S34 has the space group P1 and 30 atoms in its cell. Taken as metals: RuO2, Ru.

Spins in S34 are parallel (ferromagnetic), as relaxed, which need not be the lowest order; in Cr2O3 are parallel (ferromagnetic), as relaxed, which need not be the lowest order. U − J is 2.3 eV on Cr (set by HSE06's moment in polymorph F2) and 1.2 eV on Ru (set by half of HSE06's gap in polymorph F2), in r²SCAN and LAK alike. The orbitals' filling isn't controlled, so a shell that can be filled in several ways need not be in the lowest, or in the same one in every run. There is no Hubbard U in RuO2 and Ru, since metals and phases without spin get none, so a comparison between a phase with it and one without mixes two methods, which ± leaves out.

For reference, GaPO4, RuO2, Cr2O3 and Ru are relaxed in the same way and put through the same calculation, but for the U. They made up the lowest mixture of competing phases at 0 K in the learned potential of the structure search. DFT may favour another mixture, so a sample that split could hold other phases, with other spectra.

The cross-sections are calculated for free atoms in their ground configurations, in the Hartree–Fock–Slater model, without relativity. For each electron of a shell l they are σ = (4π²αω/3)[l R(l − 1)² + (l + 1) R(l + 1)²]/(2l + 1), with R the radial dipole integral to the continuum. Each orbital is given the cross-section of the element's outermost shell of that kind. Where the filled s or p shell beneath is in the valence too, states within 6 eV of that deep band's peak are given the deep shell's cross-section instead. A d or f part with no such shell in the valence is mostly the neighbours' tails, and gets no weight.

| Shell | Level in the free atom (eV) | Barns per electron at 1.5 keV | Barns per electron at 6 keV | Radius set for the sphere (Å) | Share inside it |
| --- | --- | --- | --- | --- | --- |
| O 2s | -29.2 | 934 | 18.3 | 0.85 | 0.85 |
| O 2p | -14.2 | 63.5 | 0.31 | 0.85 | 0.778 |
| P 3s | -17.1 | 743 | 24.1 | 1.1 | 0.687 |
| P 3p | -8.4 | 162 | 1.45 | 1.1 | 0.496 |
| Cr 4s | -5.9 | 211 | 9.93 | 1.39 | 0.279 |
| Cr 4p | -3.2 | 46.3 | 0.737 | 1.39 | 0.0743 |
| Cr 3d | -6.5 | 173 | 0.605 | 1.39 | 0.927 |
| Ga 4s | -11.4 | 585 | 32.7 | 1.22 | 0.576 |
| Ga 4p | -4.9 | 236 | 5.33 | 1.22 | 0.267 |
| Ga 3d | -27.8 | 1440 | 7.24 | 1.22 | 0.994 |
| Ru 5s | -6.0 | 243 | 16.1 | 1.45 | 0.307 |
| Ru 5p | -3.2 | 83.3 | 3.13 | 1.45 | 0.0803 |
| Ru 4d | -9.4 | 1290 | 13.1 | 1.45 | 0.93 |

### CrGaPRu3O9, polymorph S34

In r²SCAN+U, on a 5×5×4 mesh, the highest filled level is at 8.2528 eV. The settings and the last cycles are below, and then, as a sample of VASP's projections, those of the highest filled band of spin up at the first k-point. The atoms are 18 O, 2 P, 2 Cr, 2 Ga, 6 Ru, in that order.

```
ENCUT = 500
ISMEAR = 0
SIGMA = 0.03
ISPIN = 2
LDAU = True
LDAUL = -1 -1 2 -1 2
LDAUU = 0.0 0.0 2.3 0.0 1.2
METAGGA = R2SCAN
LORBIT = 1
RWIGS = 0.85 1.1 1.39 1.22 1.45

       N       E                     dE             d eps       ncg     rms          rms(c)
DAV:  20    -0.371013713970E+03    0.68951E-04   -0.11939E-04 35432   0.870E-02    0.193E-02
DAV:  21    -0.371013736267E+03   -0.22298E-04   -0.41867E-05 29014   0.733E-02
   1 F= -.37101374E+03 E0= -.37101374E+03  d E =-.263058E-62  mag=     7.9996

band   138 # energy    7.97950428 # occ.  1.00000000
ion      s     py     pz     px    dxy    dyz    dz2    dxz  x2-y2  fy3x2   fxyz   fyz2    fz3   fxz2   fzx2    fx3    tot
    1  0.000  0.001  0.000  0.000  0.000  0.000  0.000  0.000  0.000  0.000  0.000  0.000  0.000  0.000  0.000  0.000  0.001
    2  0.000  0.001  0.000  0.000  0.000  0.000  0.000  0.000  0.000  0.000  0.000  0.000  0.000  0.000  0.000  0.000  0.001
    3  0.000  0.000  0.001  0.000  0.000  0.000  0.000  0.000  0.000  0.000  0.000  0.000  0.000  0.000  0.000  0.000  0.001
    4  0.000  0.000  0.000  0.000  0.000  0.000  0.000  0.000  0.000  0.000  0.000  0.000  0.000  0.000  0.000  0.000  0.000
    5  0.000  0.000  0.000  0.005  0.000  0.000  0.000  0.000  0.000  0.000  0.000  0.000  0.000  0.000  0.000  0.000  0.005
    6  0.000  0.000  0.000  0.000  0.000  0.000  0.000  0.000  0.000  0.000  0.000  0.000  0.000  0.000  0.000  0.000  0.001
    7  0.000  0.001  0.000  0.000  0.000  0.000  0.000  0.000  0.000  0.000  0.000  0.000  0.000  0.000  0.000  0.000  0.001
    8  0.000  0.000  0.000  0.000  0.000  0.000  0.000  0.000  0.000  0.000  0.000  0.000  0.000  0.000  0.000  0.000  0.000
    9  0.000  0.000  0.000  0.001  0.000  0.000  0.000  0.000  0.000  0.000  0.000  0.000  0.000  0.000  0.000  0.000  0.002
   10  0.000  0.000  0.001  0.022  0.000  0.000  0.000  0.000  0.000  0.000  0.000  0.000  0.000  0.000  0.000  0.000  0.025
   11  0.000  0.000  0.003  0.023  0.000  0.000  0.000  0.000  0.000  0.000  0.000  0.000  0.000  0.000  0.000  0.000  0.027
   12  0.000  0.000  0.000  0.000  0.000  0.000  0.000  0.000  0.000  0.000  0.000  0.000  0.000  0.000  0.000  0.000  0.000
   13  0.000  0.000  0.000  0.000  0.000  0.000  0.000  0.000  0.000  0.000  0.000  0.000  0.000  0.000  0.000  0.000  0.000
   14  0.000  0.000  0.000  0.000  0.000  0.000  0.000  0.000  0.000  0.000  0.000  0.000  0.000  0.000  0.000  0.000  0.000
   15  0.000  0.000  0.001  0.003  0.000  0.000  0.000  0.000  0.000  0.000  0.000  0.000  0.000  0.000  0.000  0.000  0.005
   16  0.000  0.000  0.000  0.000  0.000  0.000  0.000  0.000  0.000  0.000  0.000  0.000  0.000  0.000  0.000  0.000  0.001
   17  0.000  0.000  0.001  0.000  0.000  0.000  0.000  0.000  0.000  0.000  0.000  0.000  0.000  0.000  0.000  0.000  0.001
   18  0.000  0.000  0.003  0.004  0.000  0.000  0.000  0.000  0.000  0.000  0.000  0.000  0.000  0.000  0.000  0.000  0.008
   19  0.000  0.000  0.000  0.000  0.000  0.000  0.000  0.000  0.000  0.000  0.000  0.000  0.000  0.000  0.000  0.000  0.000
   20  0.000  0.000  0.000  0.000  0.000  0.000  0.000  0.000  0.000  0.000  0.000  0.000  0.000  0.000  0.000  0.000  0.000
   21  0.000  0.000  0.000  0.000  0.000  0.000  0.000  0.000  0.000  0.000  0.000  0.000  0.000  0.000  0.000  0.000  0.001
   22  0.000  0.000  0.000  0.000  0.000  0.003  0.000  0.000  0.000  0.000  0.000  0.000  0.000  0.000  0.000  0.000  0.004
   23  0.000  0.000  0.000  0.003  0.002  0.000  0.000  0.000  0.000  0.000  0.000  0.000  0.000  0.000  0.000  0.000  0.005
   24  0.000  0.000  0.000  0.002  0.001  0.000  0.000  0.000  0.000  0.000  0.000  0.000  0.000  0.000  0.000  0.000  0.003
   25  0.000  0.000  0.000  0.000  0.000  0.000  0.000  0.043  0.008  0.000  0.000  0.000  0.000  0.000  0.000  0.000  0.053
   26  0.000  0.000  0.000  0.000  0.064  0.003  0.002  0.341  0.002  0.000  0.000  0.000  0.001  0.000  0.000  0.000  0.412
   27  0.001  0.000  0.000  0.000  0.053  0.002  0.000  0.267  0.005  0.000  0.000  0.000  0.001  0.000  0.000  0.000  0.330
   28  0.000  0.000  0.000  0.000  0.000  0.003  0.003  0.031  0.003  0.000  0.000  0.000  0.000  0.000  0.000  0.000  0.041
   29  0.000  0.000  0.000  0.000  0.002  0.001  0.000  0.000  0.000  0.000  0.000  0.000  0.000  0.000  0.000  0.000  0.004
   30  0.000  0.000  0.000  0.000  0.005  0.001  0.000  0.000  0.000  0.000  0.000  0.000  0.000  0.000  0.000  0.000  0.007
tot    0.002  0.004  0.011  0.065  0.128  0.014  0.006  0.685  0.019  0.000  0.001  0.000  0.001  0.001  0.000  0.001  0.938
```

In LAK+U, on a 5×5×4 mesh, the highest filled level is at 8.3912 eV. The settings and the last cycles are below, and then, as a sample of VASP's projections, those of the highest filled band of spin up at the first k-point. The atoms are 18 O, 2 P, 2 Cr, 2 Ga, 6 Ru, in that order.

```
ENCUT = 500
ISMEAR = 0
SIGMA = 0.03
ISPIN = 2
LDAU = True
LDAUL = -1 -1 2 -1 2
LDAUU = 0.0 0.0 2.3 0.0 1.2
METAGGA = LAK
LORBIT = 1
RWIGS = 0.85 1.1 1.39 1.22 1.45

       N       E                     dE             d eps       ncg     rms          rms(c)
DAV:  21     0.592595251147E+01   -0.59104E-04   -0.62755E-05 28844   0.926E-02    0.238E-02
DAV:  22     0.592592467662E+01   -0.27835E-04   -0.41880E-05 26978   0.732E-02
   1 F= 0.59259247E+01 E0= 0.59259247E+01  d E =-.122155E-21  mag=     4.0001

band   136 # energy    8.08314711 # occ.  1.00000000
ion      s     py     pz     px    dxy    dyz    dz2    dxz  x2-y2  fy3x2   fxyz   fyz2    fz3   fxz2   fzx2    fx3    tot
    1  0.000  0.000  0.000  0.000  0.000  0.000  0.000  0.000  0.000  0.000  0.000  0.000  0.000  0.000  0.000  0.000  0.000
    2  0.000  0.000  0.000  0.000  0.000  0.000  0.000  0.000  0.000  0.000  0.000  0.000  0.000  0.000  0.000  0.000  0.000
    3  0.000  0.000  0.001  0.000  0.000  0.000  0.000  0.000  0.000  0.000  0.000  0.000  0.000  0.000  0.000  0.000  0.001
    4  0.000  0.000  0.000  0.000  0.000  0.000  0.000  0.000  0.000  0.000  0.000  0.000  0.000  0.000  0.000  0.000  0.000
    5  0.000  0.000  0.000  0.004  0.000  0.000  0.000  0.000  0.000  0.000  0.000  0.000  0.000  0.000  0.000  0.000  0.004
    6  0.000  0.000  0.000  0.003  0.000  0.000  0.000  0.000  0.000  0.000  0.000  0.000  0.000  0.000  0.000  0.000  0.003
    7  0.000  0.001  0.000  0.000  0.000  0.000  0.000  0.000  0.000  0.000  0.000  0.000  0.000  0.000  0.000  0.000  0.001
    8  0.000  0.000  0.000  0.000  0.000  0.000  0.000  0.000  0.000  0.000  0.000  0.000  0.000  0.000  0.000  0.000  0.000
    9  0.000  0.000  0.000  0.001  0.000  0.000  0.000  0.000  0.000  0.000  0.000  0.000  0.000  0.000  0.000  0.000  0.001
   10  0.000  0.001  0.001  0.027  0.000  0.000  0.000  0.000  0.000  0.000  0.000  0.000  0.000  0.000  0.000  0.000  0.029
   11  0.000  0.001  0.003  0.030  0.000  0.000  0.000  0.000  0.000  0.000  0.000  0.000  0.000  0.000  0.000  0.000  0.034
   12  0.000  0.000  0.000  0.000  0.000  0.000  0.000  0.000  0.000  0.000  0.000  0.000  0.000  0.000  0.000  0.000  0.000
   13  0.000  0.000  0.000  0.000  0.000  0.000  0.000  0.000  0.000  0.000  0.000  0.000  0.000  0.000  0.000  0.000  0.000
   14  0.000  0.001  0.000  0.000  0.000  0.000  0.000  0.000  0.000  0.000  0.000  0.000  0.000  0.000  0.000  0.000  0.001
   15  0.000  0.001  0.001  0.003  0.000  0.000  0.000  0.000  0.000  0.000  0.000  0.000  0.000  0.000  0.000  0.000  0.006
   16  0.000  0.001  0.000  0.000  0.000  0.000  0.000  0.000  0.000  0.000  0.000  0.000  0.000  0.000  0.000  0.000  0.001
   17  0.000  0.000  0.001  0.000  0.000  0.000  0.000  0.000  0.000  0.000  0.000  0.000  0.000  0.000  0.000  0.000  0.002
   18  0.000  0.000  0.003  0.005  0.000  0.000  0.000  0.000  0.000  0.000  0.000  0.000  0.000  0.000  0.000  0.000  0.008
   19  0.000  0.000  0.000  0.000  0.000  0.000  0.000  0.000  0.000  0.000  0.000  0.000  0.000  0.000  0.000  0.000  0.001
   20  0.000  0.000  0.000  0.000  0.000  0.000  0.000  0.000  0.000  0.000  0.000  0.000  0.000  0.000  0.000  0.000  0.001
   21  0.000  0.000  0.000  0.000  0.000  0.001  0.000  0.000  0.000  0.000  0.000  0.000  0.000  0.000  0.000  0.000  0.001
   22  0.000  0.000  0.000  0.000  0.000  0.001  0.000  0.000  0.000  0.000  0.000  0.000  0.000  0.000  0.000  0.000  0.002
   23  0.000  0.000  0.000  0.003  0.003  0.000  0.000  0.000  0.000  0.000  0.000  0.000  0.000  0.000  0.000  0.000  0.007
   24  0.000  0.000  0.000  0.002  0.001  0.000  0.000  0.001  0.000  0.000  0.000  0.000  0.000  0.000  0.000  0.000  0.004
   25  0.000  0.000  0.000  0.000  0.002  0.000  0.000  0.012  0.008  0.000  0.000  0.000  0.000  0.000  0.000  0.000  0.022
   26  0.000  0.000  0.000  0.000  0.080  0.007  0.004  0.349  0.004  0.000  0.000  0.000  0.000  0.000  0.000  0.000  0.445
   27  0.001  0.000  0.000  0.000  0.061  0.002  0.000  0.244  0.008  0.000  0.000  0.000  0.000  0.000  0.000  0.000  0.316
   28  0.000  0.000  0.000  0.000  0.001  0.004  0.003  0.008  0.003  0.000  0.000  0.000  0.000  0.000  0.000  0.000  0.020
   29  0.000  0.000  0.000  0.000  0.010  0.000  0.000  0.000  0.000  0.000  0.000  0.000  0.000  0.000  0.000  0.000  0.011
   30  0.000  0.000  0.000  0.000  0.012  0.000  0.000  0.000  0.000  0.000  0.000  0.000  0.000  0.000  0.000  0.000  0.013
tot    0.002  0.006  0.011  0.079  0.170  0.016  0.007  0.616  0.024  0.000  0.001  0.000  0.001  0.001  0.000  0.001  0.936
```

The filled states of r²SCAN+U, per eV and atom, summed from VASP's projections with a Gaussian of standard deviation 0.15 eV, and the two spectra in barns per eV and atom, are below. Rows with next to no filled states are left out.

| Binding energy (eV) | O s | O p | P s | P p | P d | Cr s | Cr p | Cr d | Cr f | Ga s | Ga p | Ga d | Ru s | Ru p | Ru d | Ru f | At 1.5 keV | At 6 keV |
| --- | --- | --- | --- | --- | --- | --- | --- | --- | --- | --- | --- | --- | --- | --- | --- | --- | --- | --- |
| -0.2 | 0.000 | 0.002 | 0.000 | 0.000 | 0.000 | 0.000 | 0.000 | 0.000 | 0.000 | 0.000 | 0.000 | 0.000 | 0.000 | 0.000 | 0.008 | 0.000 | 60.4 | 0.658 |
| 0.0 | 0.000 | 0.018 | 0.000 | 0.000 | 0.000 | 0.000 | 0.000 | 0.002 | 0.000 | 0.000 | 0.000 | 0.000 | 0.002 | 0.001 | 0.085 | 0.000 | 179 | 1.93 |
| 0.2 | 0.001 | 0.053 | 0.000 | 0.000 | 0.000 | 0.000 | 0.001 | 0.007 | 0.000 | 0.001 | 0.001 | 0.001 | 0.004 | 0.002 | 0.267 | 0.001 | 344 | 3.7 |
| 0.4 | 0.001 | 0.074 | 0.000 | 0.000 | 0.001 | 0.000 | 0.001 | 0.019 | 0.001 | 0.001 | 0.001 | 0.001 | 0.004 | 0.003 | 0.369 | 0.001 | 474 | 5.05 |
| 0.6 | 0.001 | 0.086 | 0.000 | 0.001 | 0.001 | 0.000 | 0.001 | 0.034 | 0.001 | 0.002 | 0.001 | 0.001 | 0.003 | 0.003 | 0.373 | 0.002 | 529 | 5.61 |
| 0.8 | 0.001 | 0.086 | 0.001 | 0.002 | 0.002 | 0.001 | 0.002 | 0.033 | 0.001 | 0.001 | 0.001 | 0.001 | 0.003 | 0.003 | 0.366 | 0.002 | 544 | 5.76 |
| 1.0 | 0.001 | 0.085 | 0.001 | 0.003 | 0.003 | 0.002 | 0.003 | 0.028 | 0.001 | 0.001 | 0.001 | 0.001 | 0.003 | 0.003 | 0.385 | 0.002 | 549 | 5.83 |
| 1.2 | 0.001 | 0.090 | 0.001 | 0.003 | 0.003 | 0.002 | 0.003 | 0.029 | 0.001 | 0.002 | 0.002 | 0.001 | 0.002 | 0.003 | 0.381 | 0.002 | 536 | 5.71 |
| 1.4 | 0.001 | 0.086 | 0.001 | 0.002 | 0.002 | 0.001 | 0.002 | 0.030 | 0.001 | 0.002 | 0.002 | 0.001 | 0.002 | 0.003 | 0.338 | 0.002 | 497 | 5.3 |
| 1.6 | 0.001 | 0.088 | 0.000 | 0.002 | 0.002 | 0.001 | 0.002 | 0.056 | 0.001 | 0.002 | 0.001 | 0.001 | 0.002 | 0.004 | 0.295 | 0.003 | 449 | 4.76 |
| 1.8 | 0.001 | 0.094 | 0.000 | 0.001 | 0.002 | 0.001 | 0.002 | 0.106 | 0.001 | 0.001 | 0.001 | 0.001 | 0.002 | 0.005 | 0.265 | 0.004 | 400 | 4.18 |
| 2.0 | 0.001 | 0.086 | 0.000 | 0.001 | 0.002 | 0.000 | 0.001 | 0.135 | 0.001 | 0.001 | 0.001 | 0.001 | 0.002 | 0.004 | 0.230 | 0.004 | 331 | 3.41 |
| 2.2 | 0.001 | 0.067 | 0.000 | 0.001 | 0.001 | 0.001 | 0.001 | 0.130 | 0.001 | 0.001 | 0.001 | 0.001 | 0.001 | 0.003 | 0.137 | 0.002 | 236 | 2.41 |
| 2.4 | 0.001 | 0.082 | 0.000 | 0.001 | 0.001 | 0.001 | 0.000 | 0.086 | 0.001 | 0.000 | 0.001 | 0.001 | 0.001 | 0.002 | 0.059 | 0.002 | 147 | 1.53 |
| 2.6 | 0.001 | 0.126 | 0.001 | 0.002 | 0.001 | 0.000 | 0.000 | 0.030 | 0.001 | 0.000 | 0.001 | 0.002 | 0.001 | 0.003 | 0.034 | 0.003 | 104 | 1.17 |
| 2.8 | 0.002 | 0.195 | 0.002 | 0.005 | 0.002 | 0.000 | 0.001 | 0.014 | 0.002 | 0.001 | 0.002 | 0.004 | 0.002 | 0.005 | 0.044 | 0.005 | 104 | 1.31 |
| 3.0 | 0.002 | 0.235 | 0.003 | 0.009 | 0.004 | 0.000 | 0.001 | 0.014 | 0.002 | 0.001 | 0.003 | 0.005 | 0.004 | 0.009 | 0.052 | 0.006 | 120 | 1.61 |
| 3.2 | 0.002 | 0.273 | 0.003 | 0.009 | 0.004 | 0.000 | 0.002 | 0.017 | 0.002 | 0.001 | 0.003 | 0.004 | 0.004 | 0.011 | 0.053 | 0.008 | 135 | 1.87 |
| 3.4 | 0.002 | 0.331 | 0.003 | 0.008 | 0.004 | 0.001 | 0.003 | 0.019 | 0.003 | 0.001 | 0.003 | 0.004 | 0.004 | 0.014 | 0.056 | 0.010 | 150 | 2.12 |
| 3.6 | 0.003 | 0.387 | 0.003 | 0.008 | 0.004 | 0.001 | 0.005 | 0.021 | 0.004 | 0.001 | 0.003 | 0.005 | 0.005 | 0.018 | 0.064 | 0.011 | 167 | 2.39 |
| 3.8 | 0.003 | 0.412 | 0.003 | 0.007 | 0.004 | 0.001 | 0.006 | 0.022 | 0.004 | 0.001 | 0.004 | 0.005 | 0.005 | 0.019 | 0.069 | 0.012 | 180 | 2.6 |
| 4.0 | 0.003 | 0.416 | 0.002 | 0.007 | 0.004 | 0.001 | 0.007 | 0.023 | 0.004 | 0.001 | 0.005 | 0.005 | 0.005 | 0.020 | 0.073 | 0.011 | 188 | 2.73 |
| 4.2 | 0.004 | 0.411 | 0.002 | 0.006 | 0.005 | 0.002 | 0.007 | 0.025 | 0.004 | 0.002 | 0.006 | 0.005 | 0.006 | 0.020 | 0.075 | 0.010 | 191 | 2.78 |
| 4.4 | 0.004 | 0.382 | 0.002 | 0.006 | 0.004 | 0.002 | 0.006 | 0.025 | 0.004 | 0.002 | 0.006 | 0.004 | 0.006 | 0.019 | 0.073 | 0.009 | 188 | 2.77 |
| 4.6 | 0.004 | 0.353 | 0.001 | 0.005 | 0.004 | 0.002 | 0.006 | 0.025 | 0.003 | 0.002 | 0.006 | 0.004 | 0.006 | 0.018 | 0.071 | 0.008 | 188 | 2.8 |
| 4.8 | 0.004 | 0.362 | 0.001 | 0.006 | 0.004 | 0.002 | 0.007 | 0.028 | 0.003 | 0.002 | 0.006 | 0.004 | 0.008 | 0.019 | 0.078 | 0.008 | 195 | 2.91 |
| 5.0 | 0.004 | 0.365 | 0.001 | 0.006 | 0.004 | 0.002 | 0.008 | 0.032 | 0.003 | 0.002 | 0.006 | 0.004 | 0.008 | 0.018 | 0.085 | 0.007 | 204 | 3.03 |
| 5.2 | 0.004 | 0.349 | 0.001 | 0.005 | 0.004 | 0.002 | 0.007 | 0.034 | 0.002 | 0.002 | 0.005 | 0.003 | 0.009 | 0.016 | 0.089 | 0.006 | 213 | 3.14 |
| 5.4 | 0.004 | 0.355 | 0.001 | 0.005 | 0.004 | 0.003 | 0.006 | 0.032 | 0.002 | 0.003 | 0.005 | 0.003 | 0.010 | 0.015 | 0.102 | 0.006 | 224 | 3.27 |
| 5.6 | 0.004 | 0.355 | 0.001 | 0.005 | 0.005 | 0.003 | 0.006 | 0.028 | 0.002 | 0.003 | 0.006 | 0.003 | 0.011 | 0.015 | 0.111 | 0.006 | 232 | 3.38 |
| 5.8 | 0.004 | 0.342 | 0.001 | 0.005 | 0.005 | 0.003 | 0.005 | 0.024 | 0.002 | 0.002 | 0.006 | 0.003 | 0.011 | 0.014 | 0.113 | 0.005 | 233 | 3.4 |
| 6.0 | 0.004 | 0.322 | 0.001 | 0.005 | 0.005 | 0.003 | 0.005 | 0.021 | 0.002 | 0.003 | 0.006 | 0.002 | 0.011 | 0.013 | 0.110 | 0.005 | 226 | 3.33 |
| 6.2 | 0.004 | 0.288 | 0.001 | 0.004 | 0.005 | 0.003 | 0.004 | 0.019 | 0.001 | 0.003 | 0.006 | 0.002 | 0.011 | 0.012 | 0.100 | 0.004 | 218 | 3.25 |
| 6.4 | 0.004 | 0.285 | 0.001 | 0.004 | 0.004 | 0.004 | 0.005 | 0.019 | 0.001 | 0.003 | 0.006 | 0.002 | 0.011 | 0.013 | 0.103 | 0.004 | 218 | 3.29 |
| 6.6 | 0.004 | 0.292 | 0.001 | 0.004 | 0.004 | 0.004 | 0.006 | 0.021 | 0.001 | 0.003 | 0.006 | 0.002 | 0.013 | 0.014 | 0.108 | 0.004 | 218 | 3.38 |
| 6.8 | 0.004 | 0.274 | 0.001 | 0.004 | 0.004 | 0.005 | 0.006 | 0.021 | 0.001 | 0.003 | 0.006 | 0.002 | 0.014 | 0.013 | 0.099 | 0.003 | 211 | 3.35 |
| 7.0 | 0.004 | 0.244 | 0.001 | 0.005 | 0.003 | 0.005 | 0.006 | 0.019 | 0.001 | 0.004 | 0.005 | 0.002 | 0.015 | 0.010 | 0.088 | 0.003 | 198 | 3.23 |
| 7.2 | 0.004 | 0.229 | 0.001 | 0.007 | 0.003 | 0.005 | 0.006 | 0.018 | 0.001 | 0.005 | 0.005 | 0.002 | 0.014 | 0.008 | 0.087 | 0.003 | 188 | 3.13 |
| 7.4 | 0.004 | 0.222 | 0.001 | 0.010 | 0.003 | 0.004 | 0.004 | 0.014 | 0.001 | 0.007 | 0.005 | 0.002 | 0.014 | 0.008 | 0.085 | 0.002 | 175 | 3 |
| 7.6 | 0.005 | 0.188 | 0.001 | 0.013 | 0.003 | 0.003 | 0.003 | 0.011 | 0.000 | 0.010 | 0.004 | 0.002 | 0.012 | 0.006 | 0.064 | 0.002 | 152 | 2.75 |
| 7.8 | 0.005 | 0.163 | 0.001 | 0.018 | 0.003 | 0.002 | 0.002 | 0.009 | 0.001 | 0.013 | 0.003 | 0.001 | 0.009 | 0.004 | 0.047 | 0.002 | 125 | 2.36 |
| 8.0 | 0.004 | 0.130 | 0.001 | 0.019 | 0.002 | 0.002 | 0.002 | 0.007 | 0.001 | 0.011 | 0.002 | 0.001 | 0.005 | 0.004 | 0.034 | 0.001 | 101 | 1.93 |
| 8.2 | 0.005 | 0.123 | 0.001 | 0.027 | 0.002 | 0.002 | 0.002 | 0.007 | 0.001 | 0.006 | 0.001 | 0.001 | 0.004 | 0.004 | 0.025 | 0.001 | 87.4 | 1.63 |
| 8.4 | 0.006 | 0.142 | 0.001 | 0.035 | 0.002 | 0.002 | 0.002 | 0.008 | 0.001 | 0.006 | 0.001 | 0.001 | 0.005 | 0.004 | 0.024 | 0.001 | 84.2 | 1.61 |
| 8.6 | 0.005 | 0.133 | 0.001 | 0.033 | 0.002 | 0.002 | 0.002 | 0.005 | 0.001 | 0.011 | 0.001 | 0.001 | 0.005 | 0.004 | 0.022 | 0.001 | 84.5 | 1.75 |
| 8.8 | 0.005 | 0.141 | 0.002 | 0.035 | 0.003 | 0.003 | 0.002 | 0.004 | 0.000 | 0.016 | 0.002 | 0.002 | 0.006 | 0.003 | 0.021 | 0.001 | 79.7 | 1.76 |
| 9.0 | 0.004 | 0.118 | 0.001 | 0.030 | 0.003 | 0.004 | 0.003 | 0.005 | 0.000 | 0.010 | 0.001 | 0.001 | 0.004 | 0.002 | 0.014 | 0.001 | 62.4 | 1.39 |
| 9.2 | 0.002 | 0.059 | 0.000 | 0.016 | 0.001 | 0.003 | 0.002 | 0.004 | 0.000 | 0.003 | 0.001 | 0.001 | 0.002 | 0.001 | 0.006 | 0.000 | 36.5 | 0.793 |
| 9.4 | 0.000 | 0.013 | 0.000 | 0.003 | 0.000 | 0.001 | 0.000 | 0.001 | 0.000 | 0.001 | 0.000 | 0.000 | 0.000 | 0.000 | 0.001 | 0.000 | 15 | 0.315 |
| 9.6 | 0.000 | 0.001 | 0.000 | 0.000 | 0.000 | 0.000 | 0.000 | 0.000 | 0.000 | 0.000 | 0.000 | 0.000 | 0.000 | 0.000 | 0.000 | 0.000 | 4.07 | 0.0832 |
| 10.6 | 0.000 | 0.001 | 0.000 | 0.000 | 0.000 | 0.000 | 0.000 | 0.000 | 0.000 | 0.000 | 0.000 | 0.000 | 0.000 | 0.000 | 0.000 | 0.000 | 5.59 | 0.147 |
| 10.8 | 0.002 | 0.006 | 0.005 | 0.000 | 0.000 | 0.000 | 0.000 | 0.000 | 0.000 | 0.000 | 0.000 | 0.000 | 0.000 | 0.000 | 0.001 | 0.000 | 18.8 | 0.495 |
| 11.0 | 0.008 | 0.023 | 0.019 | 0.000 | 0.000 | 0.000 | 0.001 | 0.001 | 0.000 | 0.000 | 0.000 | 0.001 | 0.001 | 0.001 | 0.003 | 0.000 | 42.4 | 1.11 |
| 11.2 | 0.015 | 0.042 | 0.037 | 0.001 | 0.000 | 0.001 | 0.001 | 0.003 | 0.001 | 0.001 | 0.000 | 0.001 | 0.002 | 0.002 | 0.006 | 0.001 | 68.4 | 1.79 |
| 11.4 | 0.019 | 0.053 | 0.045 | 0.001 | 0.000 | 0.002 | 0.002 | 0.003 | 0.001 | 0.001 | 0.001 | 0.002 | 0.002 | 0.003 | 0.007 | 0.001 | 82.9 | 2.18 |
| 11.6 | 0.018 | 0.055 | 0.046 | 0.000 | 0.000 | 0.003 | 0.003 | 0.003 | 0.000 | 0.001 | 0.001 | 0.002 | 0.002 | 0.003 | 0.006 | 0.001 | 74.6 | 1.96 |
| 11.8 | 0.008 | 0.024 | 0.020 | 0.000 | 0.000 | 0.001 | 0.001 | 0.001 | 0.000 | 0.000 | 0.000 | 0.001 | 0.001 | 0.001 | 0.003 | 0.000 | 46 | 1.21 |
| 12.0 | 0.001 | 0.002 | 0.002 | 0.000 | 0.000 | 0.000 | 0.000 | 0.000 | 0.000 | 0.000 | 0.000 | 0.000 | 0.000 | 0.000 | 0.000 | 0.000 | 17.7 | 0.467 |
| 14.2 | 0.001 | 0.000 | 0.000 | 0.000 | 0.000 | 0.000 | 0.000 | 0.000 | 0.000 | 0.000 | 0.000 | 0.010 | 0.000 | 0.000 | 0.000 | 0.000 | 65.5 | 0.386 |
| 14.4 | 0.007 | 0.002 | 0.000 | 0.000 | 0.000 | 0.000 | 0.000 | 0.000 | 0.000 | 0.000 | 0.000 | 0.084 | 0.000 | 0.000 | 0.000 | 0.000 | 211 | 1.19 |
| 14.6 | 0.012 | 0.004 | 0.000 | 0.000 | 0.000 | 0.000 | 0.000 | 0.000 | 0.000 | 0.000 | 0.000 | 0.246 | 0.000 | 0.000 | 0.001 | 0.000 | 510 | 2.76 |
| 14.8 | 0.010 | 0.005 | 0.000 | 0.000 | 0.000 | 0.000 | 0.000 | 0.000 | 0.000 | 0.000 | 0.000 | 0.660 | 0.000 | 0.000 | 0.001 | 0.000 | 927 | 4.87 |
| 15.0 | 0.008 | 0.008 | 0.000 | 0.000 | 0.000 | 0.000 | 0.000 | 0.000 | 0.000 | 0.000 | 0.000 | 1.075 | 0.000 | 0.000 | 0.001 | 0.000 | 1180 | 6.14 |
| 15.2 | 0.005 | 0.008 | 0.000 | 0.000 | 0.000 | 0.000 | 0.000 | 0.000 | 0.000 | 0.000 | 0.000 | 0.860 | 0.000 | 0.000 | 0.000 | 0.000 | 997 | 5.14 |
| 15.4 | 0.001 | 0.002 | 0.000 | 0.000 | 0.000 | 0.000 | 0.000 | 0.000 | 0.000 | 0.000 | 0.000 | 0.211 | 0.000 | 0.000 | 0.000 | 0.000 | 523 | 2.69 |
| 15.6 | 0.000 | 0.000 | 0.000 | 0.000 | 0.000 | 0.000 | 0.000 | 0.000 | 0.000 | 0.000 | 0.000 | 0.011 | 0.000 | 0.000 | 0.000 | 0.000 | 163 | 0.837 |
| 19.0 | 0.009 | 0.000 | 0.000 | 0.000 | 0.000 | 0.000 | 0.000 | 0.001 | 0.000 | 0.000 | 0.000 | 0.000 | 0.000 | 0.000 | 0.000 | 0.000 | 39.2 | 0.768 |
| 19.2 | 0.065 | 0.000 | 0.000 | 0.000 | 0.000 | 0.000 | 0.003 | 0.004 | 0.001 | 0.000 | 0.000 | 0.000 | 0.001 | 0.002 | 0.003 | 0.001 | 116 | 2.27 |
| 19.4 | 0.177 | 0.000 | 0.000 | 0.000 | 0.000 | 0.001 | 0.006 | 0.008 | 0.002 | 0.000 | 0.000 | 0.001 | 0.001 | 0.005 | 0.007 | 0.003 | 249 | 4.87 |
| 19.6 | 0.348 | 0.001 | 0.000 | 0.000 | 0.000 | 0.002 | 0.007 | 0.009 | 0.002 | 0.000 | 0.001 | 0.005 | 0.002 | 0.011 | 0.015 | 0.005 | 411 | 8.02 |
| 19.8 | 0.487 | 0.002 | 0.000 | 0.000 | 0.000 | 0.003 | 0.006 | 0.005 | 0.002 | 0.001 | 0.004 | 0.017 | 0.004 | 0.016 | 0.019 | 0.007 | 522 | 10.2 |
| 20.0 | 0.455 | 0.002 | 0.000 | 0.000 | 0.000 | 0.003 | 0.004 | 0.002 | 0.001 | 0.001 | 0.004 | 0.015 | 0.005 | 0.015 | 0.017 | 0.006 | 521 | 10.2 |
| 20.2 | 0.322 | 0.001 | 0.000 | 0.000 | 0.000 | 0.002 | 0.002 | 0.001 | 0.001 | 0.002 | 0.004 | 0.009 | 0.005 | 0.009 | 0.011 | 0.003 | 447 | 8.82 |
| 20.4 | 0.291 | 0.001 | 0.000 | 0.000 | 0.000 | 0.001 | 0.002 | 0.001 | 0.000 | 0.003 | 0.003 | 0.009 | 0.005 | 0.008 | 0.013 | 0.002 | 382 | 7.61 |
| 20.6 | 0.274 | 0.001 | 0.000 | 0.001 | 0.000 | 0.002 | 0.002 | 0.002 | 0.001 | 0.003 | 0.002 | 0.005 | 0.006 | 0.009 | 0.013 | 0.002 | 336 | 6.8 |
| 20.8 | 0.239 | 0.001 | 0.000 | 0.001 | 0.001 | 0.001 | 0.001 | 0.001 | 0.000 | 0.003 | 0.002 | 0.003 | 0.008 | 0.007 | 0.009 | 0.002 | 278 | 5.72 |
| 21.0 | 0.147 | 0.001 | 0.000 | 0.001 | 0.001 | 0.001 | 0.001 | 0.000 | 0.000 | 0.003 | 0.001 | 0.001 | 0.006 | 0.003 | 0.005 | 0.001 | 212 | 4.4 |
| 21.2 | 0.094 | 0.001 | 0.000 | 0.005 | 0.002 | 0.000 | 0.000 | 0.000 | 0.000 | 0.001 | 0.000 | 0.000 | 0.002 | 0.002 | 0.002 | 0.001 | 197 | 4.01 |
| 21.4 | 0.234 | 0.004 | 0.000 | 0.017 | 0.007 | 0.000 | 0.001 | 0.001 | 0.000 | 0.001 | 0.000 | 0.001 | 0.004 | 0.003 | 0.004 | 0.001 | 245 | 4.9 |
| 21.6 | 0.286 | 0.004 | 0.000 | 0.023 | 0.009 | 0.001 | 0.002 | 0.002 | 0.001 | 0.001 | 0.000 | 0.001 | 0.004 | 0.003 | 0.004 | 0.001 | 276 | 5.48 |
| 21.8 | 0.215 | 0.003 | 0.000 | 0.017 | 0.007 | 0.002 | 0.002 | 0.002 | 0.001 | 0.002 | 0.000 | 0.001 | 0.002 | 0.001 | 0.002 | 0.000 | 231 | 4.61 |
| 22.0 | 0.114 | 0.001 | 0.000 | 0.009 | 0.003 | 0.002 | 0.001 | 0.001 | 0.000 | 0.001 | 0.000 | 0.000 | 0.001 | 0.001 | 0.001 | 0.000 | 141 | 2.81 |
| 22.2 | 0.020 | 0.000 | 0.000 | 0.001 | 0.001 | 0.000 | 0.000 | 0.000 | 0.000 | 0.000 | 0.000 | 0.000 | 0.000 | 0.000 | 0.000 | 0.000 | 58.8 | 1.18 |
| 22.4 | 0.001 | 0.000 | 0.000 | 0.000 | 0.000 | 0.000 | 0.000 | 0.000 | 0.000 | 0.000 | 0.000 | 0.000 | 0.000 | 0.000 | 0.000 | 0.000 | 15.5 | 0.31 |
| 23.0 | 0.003 | 0.000 | 0.001 | 0.000 | 0.000 | 0.000 | 0.000 | 0.000 | 0.000 | 0.000 | 0.000 | 0.000 | 0.000 | 0.000 | 0.000 | 0.000 | 31.4 | 0.692 |
| 23.2 | 0.045 | 0.002 | 0.011 | 0.002 | 0.000 | 0.000 | 0.000 | 0.000 | 0.000 | 0.000 | 0.000 | 0.000 | 0.000 | 0.000 | 0.000 | 0.000 | 93.1 | 2.06 |
| 23.4 | 0.160 | 0.007 | 0.039 | 0.006 | 0.001 | 0.001 | 0.001 | 0.001 | 0.000 | 0.000 | 0.000 | 0.000 | 0.001 | 0.001 | 0.001 | 0.000 | 158 | 3.49 |
| 23.6 | 0.149 | 0.007 | 0.036 | 0.006 | 0.001 | 0.001 | 0.001 | 0.001 | 0.000 | 0.000 | 0.000 | 0.000 | 0.001 | 0.001 | 0.001 | 0.000 | 153 | 3.39 |
| 23.8 | 0.036 | 0.002 | 0.009 | 0.001 | 0.000 | 0.000 | 0.000 | 0.000 | 0.000 | 0.000 | 0.000 | 0.000 | 0.000 | 0.000 | 0.000 | 0.000 | 85.6 | 1.9 |
| 24.0 | 0.002 | 0.000 | 0.000 | 0.000 | 0.000 | 0.000 | 0.000 | 0.000 | 0.000 | 0.000 | 0.000 | 0.000 | 0.000 | 0.000 | 0.000 | 0.000 | 27.3 | 0.606 |

The peaks at 1.5 keV are below. A peak's place in LAK is the energy that has the same share of the electrons above it.

| Phase | Binding energy (eV) | In LAK (eV) | Height (b/eV per atom) | Made of |
| --- | --- | --- | --- | --- |
| S34 | 1.0 ± 0.1 | 1.1 | 549 | Ru d 95% |
| S34 | 5.7 ± 0.1 | 5.6 | 234 | Ru d 65%, O p 12% |
| S34 | 11.4 ± 0.1 | 11.5 | 82.9 | P s 52%, O s 21% |
| S34 | 15.0 ± <0.1 | 15.0 | 1180 | Ga d 99% |
| S34 | 19.9 ± 0.4 | 20.3 | 536 | O s 87% |
| S34 | 21.6 ± 0.5 | 22.1 | 276 | O s 93% |
| S34 | 23.5 ± 0.4 | 23.9 | 167 | O s 77%, P s 19% |

### GaPO4, a competing phase

In r²SCAN, on a 7×7×3 mesh, the highest filled level is at 1.7334 eV. The settings and the last cycles are below, and then, as a sample of VASP's projections, those of the highest filled band at the first k-point. The atoms are 12 O, 3 P, 3 Ga, in that order.

```
ENCUT = 500
ISMEAR = 0
SIGMA = 0.03
METAGGA = R2SCAN
LORBIT = 1
RWIGS = 0.85 1.1 1.22

       N       E                     dE             d eps       ncg     rms          rms(c)
DAV:  13    -0.174910401129E+03    0.61287E-04   -0.12166E-05  2984   0.356E-02    0.266E-01
DAV:  14    -0.174910396523E+03    0.46069E-05   -0.23842E-05  2832   0.293E-02
   1 F= -.17491040E+03 E0= -.17491040E+03  d E =-.817342E-20

band    63 # energy    1.65088859 # occ.  2.00000000
ion      s     py     pz     px    dxy    dyz    dz2    dxz  x2-y2    tot
    1  0.000  0.001  0.002  0.000  0.000  0.000  0.000  0.000  0.000  0.003
    2  0.001  0.007  0.042  0.015  0.000  0.000  0.000  0.000  0.000  0.065
    3  0.000  0.003  0.028  0.011  0.000  0.000  0.000  0.000  0.000  0.042
    4  0.000  0.000  0.000  0.000  0.000  0.000  0.000  0.000  0.000  0.001
    5  0.001  0.020  0.039  0.000  0.000  0.000  0.000  0.000  0.000  0.059
    6  0.000  0.005  0.033  0.013  0.000  0.000  0.000  0.000  0.000  0.050
    7  0.000  0.015  0.026  0.028  0.000  0.000  0.000  0.000  0.000  0.069
    8  0.000  0.056  0.052  0.037  0.000  0.000  0.000  0.000  0.000  0.145
    9  0.000  0.017  0.004  0.012  0.000  0.000  0.000  0.000  0.000  0.034
   10  0.000  0.009  0.020  0.027  0.000  0.000  0.000  0.000  0.000  0.056
   11  0.000  0.079  0.054  0.015  0.000  0.000  0.000  0.000  0.000  0.148
   12  0.000  0.003  0.008  0.033  0.000  0.000  0.000  0.000  0.000  0.044
   13  0.000  0.000  0.000  0.000  0.000  0.000  0.000  0.000  0.000  0.001
   14  0.000  0.000  0.000  0.001  0.000  0.000  0.000  0.000  0.000  0.001
   15  0.000  0.000  0.000  0.000  0.000  0.000  0.000  0.000  0.001  0.001
   16  0.000  0.000  0.001  0.000  0.004  0.000  0.000  0.000  0.000  0.006
   17  0.000  0.000  0.001  0.000  0.000  0.000  0.000  0.000  0.004  0.006
   18  0.000  0.000  0.004  0.000  0.001  0.000  0.000  0.000  0.001  0.006
tot    0.004  0.215  0.315  0.192  0.006  0.000  0.001  0.000  0.006  0.739
```

In LAK, on a 7×7×3 mesh, the highest filled level is at 1.7917 eV. The settings and the last cycles are below, and then, as a sample of VASP's projections, those of the highest filled band at the first k-point. The atoms are 12 O, 3 P, 3 Ga, in that order.

```
ENCUT = 500
ISMEAR = 0
SIGMA = 0.03
METAGGA = LAK
LORBIT = 1
RWIGS = 0.85 1.1 1.22

       N       E                     dE             d eps       ncg     rms          rms(c)
DAV:  11    -0.703333576085E+02   -0.28954E-04   -0.25344E-06  2552   0.132E-02    0.348E-03
DAV:  12    -0.703333606193E+02   -0.30108E-05   -0.13974E-06  2512   0.874E-03
   1 F= -.70333361E+02 E0= -.70333361E+02  d E =-.443018E-28

band    63 # energy    1.70832072 # occ.  2.00000000
ion      s     py     pz     px    dxy    dyz    dz2    dxz  x2-y2    tot
    1  0.001  0.024  0.048  0.000  0.000  0.000  0.000  0.000  0.000  0.072
    2  0.000  0.001  0.010  0.004  0.000  0.000  0.000  0.000  0.000  0.015
    3  0.001  0.001  0.014  0.006  0.000  0.000  0.000  0.000  0.000  0.021
    4  0.000  0.005  0.045  0.018  0.000  0.000  0.000  0.000  0.000  0.069
    5  0.000  0.002  0.004  0.000  0.000  0.000  0.000  0.000  0.000  0.006
    6  0.001  0.004  0.022  0.007  0.000  0.000  0.000  0.000  0.000  0.034
    7  0.000  0.074  0.037  0.003  0.000  0.000  0.000  0.000  0.000  0.114
    8  0.000  0.004  0.000  0.012  0.000  0.000  0.000  0.000  0.000  0.017
    9  0.000  0.002  0.046  0.070  0.000  0.000  0.000  0.000  0.000  0.117
   10  0.000  0.011  0.027  0.053  0.000  0.000  0.000  0.000  0.000  0.092
   11  0.000  0.000  0.004  0.018  0.000  0.000  0.000  0.000  0.000  0.022
   12  0.000  0.066  0.052  0.017  0.000  0.000  0.000  0.000  0.000  0.135
   13  0.000  0.000  0.000  0.000  0.000  0.000  0.000  0.000  0.001  0.001
   14  0.000  0.000  0.000  0.000  0.000  0.000  0.000  0.000  0.000  0.001
   15  0.000  0.001  0.000  0.000  0.000  0.000  0.000  0.000  0.000  0.001
   16  0.000  0.000  0.003  0.000  0.000  0.000  0.000  0.000  0.002  0.006
   17  0.000  0.000  0.003  0.000  0.001  0.000  0.000  0.000  0.002  0.006
   18  0.000  0.000  0.000  0.000  0.004  0.000  0.000  0.000  0.001  0.006
tot    0.003  0.196  0.316  0.209  0.006  0.000  0.001  0.000  0.006  0.737
```

The filled states of r²SCAN, per eV and atom, summed from VASP's projections with a Gaussian of standard deviation 0.15 eV, and the two spectra in barns per eV and atom, are below. Rows with next to no filled states are left out.

| Binding energy (eV) | O s | O p | P s | P p | P d | Ga s | Ga p | Ga d | At 1.5 keV | At 6 keV |
| --- | --- | --- | --- | --- | --- | --- | --- | --- | --- | --- |
| -0.4 | 0.000 | 0.005 | 0.000 | 0.000 | 0.000 | 0.000 | 0.000 | 0.000 | 7.48 | 0.0482 |
| -0.2 | 0.000 | 0.105 | 0.000 | 0.000 | 0.000 | 0.000 | 0.000 | 0.002 | 26.3 | 0.175 |
| 0.0 | 0.001 | 0.507 | 0.000 | 0.001 | 0.002 | 0.000 | 0.003 | 0.011 | 56.5 | 0.399 |
| 0.2 | 0.003 | 0.771 | 0.000 | 0.001 | 0.004 | 0.001 | 0.007 | 0.016 | 80.9 | 0.632 |
| 0.4 | 0.004 | 0.647 | 0.000 | 0.001 | 0.005 | 0.002 | 0.011 | 0.014 | 88.1 | 0.811 |
| 0.6 | 0.006 | 0.545 | 0.001 | 0.002 | 0.006 | 0.004 | 0.013 | 0.011 | 85.4 | 0.956 |
| 0.8 | 0.008 | 0.514 | 0.002 | 0.002 | 0.009 | 0.008 | 0.013 | 0.010 | 77 | 0.994 |
| 1.0 | 0.006 | 0.321 | 0.002 | 0.002 | 0.009 | 0.006 | 0.007 | 0.007 | 63.2 | 0.836 |
| 1.2 | 0.003 | 0.251 | 0.000 | 0.002 | 0.019 | 0.002 | 0.003 | 0.006 | 58.1 | 0.667 |
| 1.4 | 0.005 | 0.521 | 0.000 | 0.004 | 0.048 | 0.002 | 0.006 | 0.012 | 69.7 | 0.695 |
| 1.6 | 0.007 | 0.590 | 0.001 | 0.005 | 0.054 | 0.003 | 0.010 | 0.013 | 84.7 | 0.832 |
| 1.8 | 0.008 | 0.619 | 0.001 | 0.007 | 0.056 | 0.003 | 0.013 | 0.015 | 91.1 | 0.916 |
| 2.0 | 0.007 | 0.545 | 0.001 | 0.007 | 0.049 | 0.002 | 0.014 | 0.015 | 86.4 | 0.906 |
| 2.2 | 0.007 | 0.399 | 0.001 | 0.007 | 0.036 | 0.002 | 0.013 | 0.011 | 75.9 | 0.874 |
| 2.4 | 0.008 | 0.300 | 0.001 | 0.007 | 0.026 | 0.004 | 0.011 | 0.007 | 70.7 | 0.931 |
| 2.6 | 0.011 | 0.343 | 0.002 | 0.010 | 0.029 | 0.005 | 0.012 | 0.008 | 77.1 | 1.11 |
| 2.8 | 0.015 | 0.434 | 0.002 | 0.015 | 0.036 | 0.007 | 0.016 | 0.010 | 87.5 | 1.32 |
| 3.0 | 0.017 | 0.416 | 0.002 | 0.017 | 0.035 | 0.009 | 0.016 | 0.010 | 88.7 | 1.39 |
| 3.2 | 0.016 | 0.335 | 0.001 | 0.016 | 0.028 | 0.009 | 0.014 | 0.008 | 73.9 | 1.2 |
| 3.4 | 0.010 | 0.172 | 0.001 | 0.010 | 0.014 | 0.005 | 0.007 | 0.004 | 46.8 | 0.783 |
| 3.6 | 0.002 | 0.038 | 0.000 | 0.003 | 0.003 | 0.001 | 0.001 | 0.001 | 20.7 | 0.352 |
| 3.8 | 0.000 | 0.002 | 0.000 | 0.000 | 0.000 | 0.000 | 0.000 | 0.000 | 6.13 | 0.104 |
| 4.2 | 0.000 | 0.003 | 0.000 | 0.001 | 0.000 | 0.000 | 0.000 | 0.000 | 9.72 | 0.111 |
| 4.4 | 0.003 | 0.038 | 0.000 | 0.012 | 0.001 | 0.000 | 0.003 | 0.003 | 33 | 0.383 |
| 4.6 | 0.010 | 0.148 | 0.000 | 0.046 | 0.003 | 0.000 | 0.013 | 0.013 | 77.5 | 0.922 |
| 4.8 | 0.020 | 0.305 | 0.001 | 0.094 | 0.006 | 0.001 | 0.030 | 0.024 | 133 | 1.62 |
| 5.0 | 0.027 | 0.439 | 0.001 | 0.134 | 0.008 | 0.002 | 0.048 | 0.031 | 173 | 2.15 |
| 5.2 | 0.027 | 0.457 | 0.001 | 0.141 | 0.007 | 0.002 | 0.053 | 0.031 | 169 | 2.15 |
| 5.4 | 0.016 | 0.261 | 0.001 | 0.081 | 0.004 | 0.002 | 0.031 | 0.017 | 124 | 1.65 |
| 5.6 | 0.006 | 0.092 | 0.002 | 0.028 | 0.001 | 0.003 | 0.011 | 0.005 | 78.3 | 1.23 |
| 5.8 | 0.008 | 0.091 | 0.005 | 0.025 | 0.002 | 0.008 | 0.009 | 0.005 | 67 | 1.35 |
| 6.0 | 0.013 | 0.130 | 0.009 | 0.033 | 0.003 | 0.016 | 0.012 | 0.009 | 78.6 | 1.79 |
| 6.2 | 0.016 | 0.148 | 0.013 | 0.036 | 0.004 | 0.021 | 0.013 | 0.011 | 82.5 | 1.96 |
| 6.4 | 0.010 | 0.091 | 0.009 | 0.022 | 0.002 | 0.014 | 0.008 | 0.007 | 66.1 | 1.65 |
| 6.6 | 0.004 | 0.038 | 0.003 | 0.009 | 0.001 | 0.008 | 0.003 | 0.002 | 48.7 | 1.36 |
| 6.8 | 0.004 | 0.062 | 0.004 | 0.016 | 0.002 | 0.019 | 0.002 | 0.002 | 51.5 | 1.61 |
| 7.0 | 0.007 | 0.101 | 0.007 | 0.025 | 0.003 | 0.033 | 0.003 | 0.004 | 69 | 2.1 |
| 7.2 | 0.015 | 0.086 | 0.020 | 0.014 | 0.002 | 0.020 | 0.005 | 0.008 | 86.7 | 2.38 |
| 7.4 | 0.026 | 0.085 | 0.038 | 0.005 | 0.001 | 0.009 | 0.009 | 0.014 | 91.6 | 2.3 |
| 7.6 | 0.017 | 0.056 | 0.025 | 0.003 | 0.001 | 0.006 | 0.006 | 0.009 | 77.4 | 1.91 |
| 7.8 | 0.008 | 0.029 | 0.013 | 0.002 | 0.000 | 0.006 | 0.002 | 0.004 | 66.8 | 1.79 |
| 8.0 | 0.012 | 0.051 | 0.021 | 0.004 | 0.001 | 0.014 | 0.003 | 0.005 | 87.3 | 2.56 |
| 8.2 | 0.026 | 0.121 | 0.051 | 0.009 | 0.002 | 0.037 | 0.006 | 0.012 | 122 | 3.67 |
| 8.4 | 0.026 | 0.120 | 0.051 | 0.008 | 0.002 | 0.038 | 0.005 | 0.011 | 124 | 3.8 |
| 8.6 | 0.012 | 0.060 | 0.027 | 0.003 | 0.001 | 0.020 | 0.002 | 0.005 | 90.9 | 2.84 |
| 8.8 | 0.007 | 0.037 | 0.018 | 0.001 | 0.000 | 0.013 | 0.001 | 0.003 | 55.3 | 1.77 |
| 9.0 | 0.004 | 0.021 | 0.011 | 0.000 | 0.000 | 0.008 | 0.000 | 0.001 | 31.6 | 1.04 |
| 9.2 | 0.002 | 0.011 | 0.006 | 0.000 | 0.000 | 0.004 | 0.000 | 0.000 | 16.4 | 0.555 |
| 9.4 | 0.000 | 0.002 | 0.001 | 0.000 | 0.000 | 0.001 | 0.000 | 0.000 | 6.68 | 0.231 |
| 12.0 | 0.000 | 0.000 | 0.000 | 0.000 | 0.000 | 0.000 | 0.000 | 0.006 | 292 | 1.5 |
| 12.2 | 0.002 | 0.004 | 0.000 | 0.001 | 0.000 | 0.000 | 0.000 | 0.246 | 1160 | 5.99 |
| 12.4 | 0.016 | 0.035 | 0.001 | 0.011 | 0.003 | 0.000 | 0.000 | 2.026 | 2590 | 13.4 |
| 12.6 | 0.027 | 0.077 | 0.007 | 0.022 | 0.005 | 0.000 | 0.000 | 3.429 | 3300 | 17.2 |
| 12.8 | 0.011 | 0.059 | 0.017 | 0.010 | 0.002 | 0.001 | 0.001 | 1.660 | 2470 | 13 |
| 13.0 | 0.002 | 0.019 | 0.009 | 0.001 | 0.000 | 0.000 | 0.000 | 0.396 | 1140 | 6.08 |
| 13.2 | 0.000 | 0.002 | 0.001 | 0.000 | 0.000 | 0.000 | 0.000 | 0.032 | 332 | 1.8 |
| 13.4 | 0.000 | 0.000 | 0.000 | 0.000 | 0.000 | 0.000 | 0.000 | 0.001 | 60.8 | 0.334 |
| 18.2 | 0.004 | 0.000 | 0.000 | 0.000 | 0.000 | 0.000 | 0.000 | 0.000 | 105 | 1.94 |
| 18.4 | 0.115 | 0.003 | 0.000 | 0.013 | 0.005 | 0.000 | 0.002 | 0.006 | 406 | 7.54 |
| 18.6 | 0.813 | 0.021 | 0.000 | 0.094 | 0.034 | 0.003 | 0.016 | 0.040 | 907 | 17 |
| 18.8 | 1.417 | 0.036 | 0.000 | 0.166 | 0.059 | 0.014 | 0.025 | 0.061 | 1200 | 22.6 |
| 19.0 | 0.868 | 0.021 | 0.001 | 0.102 | 0.035 | 0.023 | 0.010 | 0.024 | 953 | 18.3 |
| 19.2 | 0.214 | 0.005 | 0.000 | 0.025 | 0.008 | 0.009 | 0.001 | 0.003 | 468 | 9.14 |
| 19.4 | 0.014 | 0.000 | 0.000 | 0.002 | 0.001 | 0.001 | 0.000 | 0.000 | 142 | 2.81 |
| 20.6 | 0.001 | 0.000 | 0.000 | 0.000 | 0.000 | 0.000 | 0.000 | 0.000 | 44.3 | 1.01 |
| 20.8 | 0.037 | 0.003 | 0.015 | 0.000 | 0.000 | 0.000 | 0.000 | 0.001 | 170 | 3.9 |
| 21.0 | 0.278 | 0.020 | 0.109 | 0.000 | 0.000 | 0.002 | 0.003 | 0.005 | 364 | 8.35 |
| 21.2 | 0.432 | 0.031 | 0.168 | 0.000 | 0.000 | 0.005 | 0.005 | 0.007 | 437 | 10 |
| 21.4 | 0.165 | 0.011 | 0.064 | 0.000 | 0.000 | 0.003 | 0.001 | 0.002 | 298 | 6.86 |
| 21.6 | 0.018 | 0.001 | 0.007 | 0.000 | 0.000 | 0.000 | 0.000 | 0.000 | 116 | 2.69 |
| 21.8 | 0.001 | 0.000 | 0.000 | 0.000 | 0.000 | 0.000 | 0.000 | 0.000 | 26.2 | 0.608 |

The peaks at 1.5 keV are below. A peak's place in LAK is the energy that has the same share of the electrons above it.

| Phase | Binding energy (eV) | In LAK (eV) | Height (b/eV per atom) | Made of |
| --- | --- | --- | --- | --- |
| GaPO4 | 0.4 ± <0.1 | 0.4 | 88.1 | O p 58%, Ga d 22%, Ga p 10% |
| GaPO4 | 1.8 ± <0.1 | 1.8 | 91.1 | O p 51%, Ga d 23%, Ga p 12% |
| GaPO4 | 2.9 ± <0.1 | 2.9 | 89.9 | O p 36%, O s 19%, Ga d 15%, Ga p 15% |
| GaPO4 | 5.1 ± <0.1 | 5.1 | 178 | Ga d 22%, P p 22%, Ga p 22%, O p 18%, O s 15% |
| GaPO4 | 6.1 ± <0.1 | 6.1 | 83.1 | Ga s 19%, O s 17%, Ga d 15%, P s 13%, P p 12%, O p 12%, Ga p 12% |
| GaPO4 | 7.3 ± 0.1 | 7.4 | 91.6 | P s 29%, O s 21%, Ga s 17%, Ga d 15% |
| GaPO4 | 8.3 ± 0.1 | 8.4 | 128 | P s 36%, Ga s 24%, O s 18%, Ga d 11% |
| GaPO4 | 12.6 ± <0.1 | 12.6 | 3300 | Ga d 99% |
| GaPO4 | 18.8 ± 0.5 | 19.3 | 1200 | O s 90% |
| GaPO4 | 21.2 ± 0.5 | 21.7 | 437 | O s 70%, P s 27% |

### RuO2, a competing phase

In r²SCAN, on a 12×8×8 mesh, the Fermi level is at 7.2381 eV. The settings and the last cycles are below, and then, as a sample of VASP's projections, those of the highest filled band at the first k-point. The atoms are 4 O, 2 Ru, in that order.

```
ENCUT = 500
ISMEAR = 0
SIGMA = 0.1
METAGGA = R2SCAN
LORBIT = 1
RWIGS = 0.85 1.45

       N       E                     dE             d eps       ncg     rms          rms(c)
DAV:   6    -0.815137777996E+02    0.30627E-05   -0.27970E-04 11188   0.171E-01    0.119E-02
DAV:   7    -0.815137816264E+02   -0.38267E-05   -0.52168E-06  5064   0.334E-02
   1 F= -.81513782E+02 E0= -.81505302E+02  d E =-.169595E-01

band    29 # energy    6.33269412 # occ.  2.00000000
ion      s     py     pz     px    dxy    dyz    dz2    dxz  x2-y2  fy3x2   fxyz   fyz2    fz3   fxz2   fzx2    fx3    tot
    1  0.002  0.012  0.000  0.012  0.001  0.000  0.002  0.000  0.000  0.000  0.000  0.000  0.000  0.000  0.000  0.000  0.029
    2  0.002  0.012  0.000  0.012  0.001  0.000  0.002  0.000  0.000  0.000  0.000  0.000  0.000  0.000  0.000  0.000  0.029
    3  0.002  0.012  0.000  0.012  0.001  0.000  0.002  0.000  0.000  0.000  0.000  0.000  0.000  0.000  0.000  0.000  0.029
    4  0.002  0.012  0.000  0.012  0.001  0.000  0.002  0.000  0.000  0.000  0.000  0.000  0.000  0.000  0.000  0.000  0.029
    5  0.046  0.000  0.000  0.000  0.028  0.000  0.324  0.000  0.000  0.000  0.000  0.000  0.000  0.000  0.000  0.000  0.399
    6  0.046  0.000  0.000  0.000  0.028  0.000  0.324  0.000  0.000  0.000  0.000  0.000  0.000  0.000  0.000  0.000  0.399
tot    0.099  0.048  0.000  0.048  0.060  0.000  0.657  0.000  0.000  0.000  0.000  0.000  0.000  0.000  0.000  0.000  0.912
```

In LAK, on a 12×8×8 mesh, the Fermi level is at 7.4020 eV. The settings and the last cycles are below, and then, as a sample of VASP's projections, those of the highest filled band at the first k-point. The atoms are 4 O, 2 Ru, in that order.

```
ENCUT = 500
ISMEAR = 0
SIGMA = 0.1
METAGGA = LAK
LORBIT = 1
RWIGS = 0.85 1.45

       N       E                     dE             d eps       ncg     rms          rms(c)
DAV:   7     0.125702764988E+02   -0.12281E-04   -0.67285E-06  5956   0.409E-02    0.616E-03
DAV:   8     0.125702735361E+02   -0.29627E-05   -0.34017E-06  4844   0.223E-02
   1 F= 0.12570274E+02 E0= 0.12578064E+02  d E =-.155802E-01

band    29 # energy    6.51631883 # occ.  2.00000000
ion      s     py     pz     px    dxy    dyz    dz2    dxz  x2-y2  fy3x2   fxyz   fyz2    fz3   fxz2   fzx2    fx3    tot
    1  0.001  0.013  0.000  0.013  0.001  0.000  0.002  0.000  0.000  0.000  0.000  0.000  0.000  0.000  0.000  0.000  0.030
    2  0.001  0.013  0.000  0.013  0.001  0.000  0.002  0.000  0.000  0.000  0.000  0.000  0.000  0.000  0.000  0.000  0.030
    3  0.001  0.013  0.000  0.013  0.001  0.000  0.002  0.000  0.000  0.000  0.000  0.000  0.000  0.000  0.000  0.000  0.030
    4  0.001  0.013  0.000  0.013  0.001  0.000  0.002  0.000  0.000  0.000  0.000  0.000  0.000  0.000  0.000  0.000  0.030
    5  0.045  0.000  0.000  0.000  0.032  0.000  0.322  0.000  0.000  0.000  0.000  0.000  0.000  0.000  0.000  0.000  0.399
    6  0.045  0.000  0.000  0.000  0.032  0.000  0.322  0.000  0.000  0.000  0.000  0.000  0.000  0.000  0.000  0.000  0.399
tot    0.096  0.051  0.000  0.051  0.066  0.000  0.651  0.000  0.000  0.000  0.000  0.000  0.000  0.000  0.000  0.000  0.916
```

The filled states of r²SCAN, per eV and atom, summed from VASP's projections with a Gaussian of standard deviation 0.15 eV, and the two spectra in barns per eV and atom, are below. Rows with next to no filled states are left out.

| Binding energy (eV) | O s | O p | O d | Ru s | Ru p | Ru d | Ru f | At 1.5 keV | At 6 keV |
| --- | --- | --- | --- | --- | --- | --- | --- | --- | --- |
| -0.4 | 0.000 | 0.001 | 0.000 | 0.000 | 0.000 | 0.003 | 0.000 | 39.3 | 0.43 |
| -0.2 | 0.000 | 0.015 | 0.000 | 0.000 | 0.002 | 0.044 | 0.001 | 148 | 1.63 |
| 0.0 | 0.000 | 0.071 | 0.002 | 0.002 | 0.008 | 0.214 | 0.005 | 378 | 4.16 |
| 0.2 | 0.001 | 0.134 | 0.004 | 0.006 | 0.015 | 0.471 | 0.010 | 713 | 7.86 |
| 0.4 | 0.002 | 0.169 | 0.006 | 0.014 | 0.018 | 0.777 | 0.012 | 1060 | 11.6 |
| 0.6 | 0.003 | 0.162 | 0.007 | 0.017 | 0.015 | 1.035 | 0.011 | 1260 | 13.7 |
| 0.8 | 0.003 | 0.129 | 0.007 | 0.011 | 0.011 | 0.913 | 0.009 | 1180 | 12.7 |
| 1.0 | 0.002 | 0.090 | 0.006 | 0.006 | 0.007 | 0.588 | 0.007 | 934 | 9.95 |
| 1.2 | 0.001 | 0.065 | 0.005 | 0.004 | 0.005 | 0.493 | 0.005 | 692 | 7.32 |
| 1.4 | 0.001 | 0.038 | 0.004 | 0.003 | 0.003 | 0.358 | 0.003 | 465 | 4.9 |
| 1.6 | 0.000 | 0.011 | 0.001 | 0.001 | 0.001 | 0.121 | 0.001 | 241 | 2.53 |
| 1.8 | 0.000 | 0.008 | 0.000 | 0.000 | 0.000 | 0.014 | 0.000 | 85.2 | 0.892 |
| 2.0 | 0.000 | 0.031 | 0.000 | 0.000 | 0.000 | 0.001 | 0.000 | 23.3 | 0.236 |
| 2.2 | 0.000 | 0.064 | 0.000 | 0.000 | 0.000 | 0.002 | 0.001 | 14 | 0.137 |
| 2.4 | 0.000 | 0.106 | 0.000 | 0.000 | 0.001 | 0.005 | 0.003 | 24.3 | 0.265 |
| 2.6 | 0.001 | 0.199 | 0.000 | 0.001 | 0.004 | 0.013 | 0.009 | 46.7 | 0.553 |
| 2.8 | 0.001 | 0.340 | 0.000 | 0.002 | 0.008 | 0.029 | 0.020 | 77.7 | 0.97 |
| 3.0 | 0.002 | 0.400 | 0.001 | 0.003 | 0.012 | 0.046 | 0.026 | 110 | 1.44 |
| 3.2 | 0.002 | 0.376 | 0.001 | 0.004 | 0.015 | 0.061 | 0.026 | 141 | 1.93 |
| 3.4 | 0.002 | 0.400 | 0.001 | 0.005 | 0.023 | 0.082 | 0.027 | 169 | 2.44 |
| 3.6 | 0.002 | 0.390 | 0.001 | 0.005 | 0.031 | 0.088 | 0.024 | 194 | 2.88 |
| 3.8 | 0.002 | 0.377 | 0.001 | 0.006 | 0.034 | 0.099 | 0.022 | 222 | 3.31 |
| 4.0 | 0.002 | 0.404 | 0.001 | 0.007 | 0.035 | 0.133 | 0.024 | 260 | 3.82 |
| 4.2 | 0.002 | 0.430 | 0.001 | 0.007 | 0.040 | 0.156 | 0.026 | 302 | 4.46 |
| 4.4 | 0.004 | 0.499 | 0.001 | 0.010 | 0.053 | 0.171 | 0.031 | 338 | 5.16 |
| 4.6 | 0.005 | 0.542 | 0.001 | 0.014 | 0.062 | 0.181 | 0.033 | 356 | 5.63 |
| 4.8 | 0.005 | 0.513 | 0.001 | 0.016 | 0.062 | 0.173 | 0.031 | 341 | 5.53 |
| 5.0 | 0.005 | 0.398 | 0.001 | 0.014 | 0.046 | 0.142 | 0.024 | 300 | 4.89 |
| 5.2 | 0.005 | 0.309 | 0.001 | 0.015 | 0.032 | 0.117 | 0.019 | 259 | 4.25 |
| 5.4 | 0.005 | 0.290 | 0.001 | 0.018 | 0.028 | 0.114 | 0.017 | 239 | 3.97 |
| 5.6 | 0.005 | 0.284 | 0.001 | 0.021 | 0.024 | 0.118 | 0.016 | 236 | 4 |
| 5.8 | 0.005 | 0.292 | 0.001 | 0.027 | 0.022 | 0.123 | 0.015 | 234 | 4.06 |
| 6.0 | 0.005 | 0.269 | 0.001 | 0.029 | 0.021 | 0.112 | 0.013 | 219 | 3.91 |
| 6.2 | 0.004 | 0.226 | 0.000 | 0.027 | 0.017 | 0.096 | 0.010 | 192 | 3.41 |
| 6.4 | 0.003 | 0.150 | 0.000 | 0.017 | 0.010 | 0.073 | 0.006 | 181 | 2.95 |
| 6.6 | 0.001 | 0.131 | 0.000 | 0.008 | 0.010 | 0.086 | 0.003 | 252 | 3.57 |
| 6.8 | 0.001 | 0.328 | 0.001 | 0.015 | 0.024 | 0.247 | 0.005 | 435 | 5.78 |
| 7.0 | 0.001 | 0.617 | 0.002 | 0.031 | 0.043 | 0.472 | 0.007 | 609 | 8.05 |
| 7.2 | 0.001 | 0.556 | 0.002 | 0.027 | 0.043 | 0.418 | 0.005 | 630 | 8.43 |
| 7.4 | 0.002 | 0.395 | 0.001 | 0.025 | 0.031 | 0.298 | 0.005 | 533 | 7.31 |
| 7.6 | 0.002 | 0.335 | 0.001 | 0.030 | 0.023 | 0.256 | 0.005 | 415 | 5.9 |
| 7.8 | 0.001 | 0.218 | 0.000 | 0.023 | 0.014 | 0.167 | 0.003 | 302 | 4.45 |
| 8.0 | 0.001 | 0.135 | 0.000 | 0.018 | 0.008 | 0.104 | 0.002 | 213 | 3.24 |
| 8.2 | 0.001 | 0.115 | 0.000 | 0.017 | 0.005 | 0.091 | 0.002 | 162 | 2.5 |
| 8.4 | 0.001 | 0.096 | 0.000 | 0.015 | 0.003 | 0.081 | 0.001 | 130 | 1.99 |
| 8.6 | 0.000 | 0.071 | 0.000 | 0.011 | 0.001 | 0.063 | 0.000 | 91.9 | 1.38 |
| 8.8 | 0.000 | 0.024 | 0.000 | 0.003 | 0.000 | 0.022 | 0.000 | 48.6 | 0.715 |
| 9.0 | 0.000 | 0.002 | 0.000 | 0.000 | 0.000 | 0.002 | 0.000 | 16.9 | 0.244 |
| 19.0 | 0.001 | 0.000 | 0.000 | 0.000 | 0.000 | 0.000 | 0.000 | 31 | 0.638 |
| 19.2 | 0.031 | 0.000 | 0.000 | 0.000 | 0.003 | 0.001 | 0.002 | 140 | 2.87 |
| 19.4 | 0.222 | 0.000 | 0.000 | 0.000 | 0.019 | 0.007 | 0.011 | 411 | 8.35 |
| 19.6 | 0.695 | 0.001 | 0.000 | 0.002 | 0.057 | 0.037 | 0.027 | 790 | 15.9 |
| 19.8 | 1.027 | 0.001 | 0.000 | 0.005 | 0.076 | 0.076 | 0.033 | 1040 | 20.7 |
| 20.0 | 0.750 | 0.001 | 0.000 | 0.009 | 0.044 | 0.076 | 0.017 | 1030 | 20.5 |
| 20.2 | 0.715 | 0.001 | 0.000 | 0.023 | 0.027 | 0.087 | 0.009 | 914 | 18.3 |
| 20.4 | 0.610 | 0.001 | 0.000 | 0.032 | 0.021 | 0.065 | 0.007 | 739 | 15.1 |
| 20.6 | 0.356 | 0.001 | 0.000 | 0.031 | 0.012 | 0.025 | 0.004 | 515 | 10.9 |
| 20.8 | 0.222 | 0.000 | 0.000 | 0.026 | 0.006 | 0.011 | 0.002 | 320 | 7.08 |
| 21.0 | 0.127 | 0.000 | 0.000 | 0.018 | 0.003 | 0.004 | 0.001 | 185 | 4.26 |
| 21.2 | 0.064 | 0.000 | 0.000 | 0.010 | 0.001 | 0.001 | 0.000 | 96.5 | 2.29 |
| 21.4 | 0.021 | 0.000 | 0.000 | 0.004 | 0.000 | 0.000 | 0.000 | 41.8 | 1.01 |
| 21.6 | 0.003 | 0.000 | 0.000 | 0.000 | 0.000 | 0.000 | 0.000 | 13.4 | 0.329 |

The peaks at 1.5 keV are below. A peak's place in LAK is the energy that has the same share of the electrons above it.

| Phase | Binding energy (eV) | In LAK (eV) | Height (b/eV per atom) | Made of |
| --- | --- | --- | --- | --- |
| RuO2 | 0.6 ± <0.1 | 0.6 | 1260 | Ru d 97% |
| RuO2 | 4.6 ± 0.1 | 4.5 | 356 | Ru d 67%, Ru p 17%, O p 12% |
| RuO2 | 7.1 ± 0.1 | 7.0 | 641 | Ru d 84% |
| RuO2 | 19.9 ± 0.5 | 20.4 | 1060 | O s 85% |

### Cr2O3, a competing phase

In r²SCAN+U, on a 7×8×6 mesh, the highest filled level is at 6.5363 eV. The settings and the last cycles are below, and then, as a sample of VASP's projections, those of the highest filled band of spin up at the first k-point. The atoms are 6 O, 4 Cr, in that order.

```
ENCUT = 500
ISMEAR = 0
SIGMA = 0.03
ISPIN = 2
LDAU = True
LDAUL = -1 2
LDAUU = 0.0 2.3
METAGGA = R2SCAN
LORBIT = 1
RWIGS = 0.85 1.39

       N       E                     dE             d eps       ncg     rms          rms(c)
DAV:  17    -0.122904025240E+03   -0.12934E-04   -0.64785E-05 46923   0.903E-02    0.224E-02
DAV:  18    -0.122904030616E+03   -0.53763E-05   -0.37731E-05 49000   0.795E-02
   1 F= -.12290403E+03 E0= -.12290403E+03  d E =-.343757E-18  mag=    12.0000

band    52 # energy    6.48123600 # occ.  1.00000000
ion      s     py     pz     px    dxy    dyz    dz2    dxz  x2-y2  fy3x2   fxyz   fyz2    fz3   fxz2   fzx2    fx3    tot
    1  0.000  0.036  0.007  0.007  0.000  0.000  0.000  0.000  0.000  0.000  0.000  0.000  0.000  0.000  0.000  0.000  0.051
    2  0.000  0.001  0.023  0.000  0.000  0.000  0.000  0.000  0.000  0.000  0.000  0.000  0.000  0.000  0.000  0.000  0.025
    3  0.000  0.000  0.004  0.050  0.000  0.000  0.000  0.000  0.000  0.000  0.000  0.000  0.000  0.000  0.000  0.000  0.055
    4  0.000  0.036  0.007  0.007  0.000  0.000  0.000  0.000  0.000  0.000  0.000  0.000  0.000  0.000  0.000  0.000  0.051
    5  0.000  0.000  0.004  0.050  0.000  0.000  0.000  0.000  0.000  0.000  0.000  0.000  0.000  0.000  0.000  0.000  0.055
    6  0.000  0.001  0.023  0.000  0.000  0.000  0.000  0.000  0.000  0.000  0.000  0.000  0.000  0.000  0.000  0.000  0.025
    7  0.000  0.006  0.000  0.001  0.004  0.002  0.000  0.033  0.121  0.000  0.002  0.001  0.000  0.000  0.000  0.000  0.170
    8  0.000  0.000  0.000  0.007  0.056  0.028  0.000  0.006  0.069  0.000  0.000  0.000  0.000  0.001  0.002  0.000  0.170
    9  0.000  0.006  0.000  0.001  0.004  0.002  0.000  0.033  0.121  0.000  0.002  0.001  0.000  0.000  0.000  0.000  0.170
   10  0.000  0.000  0.000  0.007  0.056  0.028  0.000  0.006  0.069  0.000  0.000  0.000  0.000  0.001  0.002  0.000  0.170
tot    0.000  0.088  0.071  0.134  0.119  0.061  0.000  0.078  0.381  0.000  0.004  0.002  0.000  0.002  0.005  0.000  0.944
```

In LAK+U, on a 7×8×6 mesh, the highest filled level is at 6.6048 eV. The settings and the last cycles are below, and then, as a sample of VASP's projections, those of the highest filled band of spin up at the first k-point. The atoms are 6 O, 4 Cr, in that order.

```
ENCUT = 500
ISMEAR = 0
SIGMA = 0.03
ISPIN = 2
LDAU = True
LDAUL = -1 2
LDAUU = 0.0 2.3
METAGGA = LAK
LORBIT = 1
RWIGS = 0.85 1.39

       N       E                     dE             d eps       ncg     rms          rms(c)
DAV:  17    -0.588096465945E+02    0.24324E-04   -0.90992E-05 62272   0.208E-01    0.134E-02
DAV:  18    -0.588096521233E+02   -0.55288E-05   -0.48425E-06 37048   0.782E-02
   1 F= -.58809652E+02 E0= -.58809652E+02  d E =-.460539E-15  mag=    12.0001

band    52 # energy    6.51890024 # occ.  1.00000000
ion      s     py     pz     px    dxy    dyz    dz2    dxz  x2-y2  fy3x2   fxyz   fyz2    fz3   fxz2   fzx2    fx3    tot
    1  0.000  0.010  0.018  0.007  0.000  0.000  0.000  0.000  0.000  0.000  0.000  0.000  0.000  0.000  0.000  0.000  0.035
    2  0.000  0.052  0.000  0.017  0.000  0.000  0.000  0.000  0.000  0.000  0.000  0.000  0.000  0.000  0.000  0.000  0.069
    3  0.000  0.001  0.018  0.018  0.000  0.000  0.000  0.000  0.000  0.000  0.000  0.000  0.000  0.000  0.000  0.000  0.036
    4  0.000  0.010  0.018  0.007  0.000  0.000  0.000  0.000  0.000  0.000  0.000  0.000  0.000  0.000  0.000  0.000  0.035
    5  0.000  0.001  0.018  0.018  0.000  0.000  0.000  0.000  0.000  0.000  0.000  0.000  0.000  0.000  0.000  0.000  0.036
    6  0.000  0.052  0.000  0.017  0.000  0.000  0.000  0.000  0.000  0.000  0.000  0.000  0.000  0.000  0.000  0.000  0.069
    7  0.000  0.001  0.000  0.007  0.110  0.034  0.000  0.000  0.007  0.000  0.000  0.000  0.000  0.001  0.002  0.000  0.164
    8  0.000  0.008  0.000  0.000  0.055  0.005  0.000  0.030  0.063  0.000  0.003  0.001  0.000  0.000  0.000  0.000  0.164
    9  0.000  0.001  0.000  0.007  0.110  0.034  0.000  0.000  0.007  0.000  0.000  0.000  0.000  0.001  0.002  0.000  0.164
   10  0.000  0.008  0.000  0.000  0.055  0.005  0.000  0.030  0.063  0.000  0.003  0.001  0.000  0.000  0.000  0.000  0.164
tot    0.000  0.143  0.071  0.100  0.331  0.078  0.000  0.060  0.141  0.000  0.006  0.002  0.000  0.002  0.004  0.000  0.939
```

The filled states of r²SCAN+U, per eV and atom, summed from VASP's projections with a Gaussian of standard deviation 0.15 eV, and the two spectra in barns per eV and atom, are below. Rows with next to no filled states are left out.

| Binding energy (eV) | O s | O p | Cr s | Cr p | Cr d | Cr f | At 1.5 keV | At 6 keV |
| --- | --- | --- | --- | --- | --- | --- | --- | --- |
| -0.4 | 0.000 | 0.001 | 0.000 | 0.000 | 0.001 | 0.000 | 6.24 | 0.0396 |
| -0.2 | 0.000 | 0.018 | 0.000 | 0.002 | 0.034 | 0.001 | 23.8 | 0.153 |
| 0.0 | 0.000 | 0.100 | 0.002 | 0.010 | 0.208 | 0.005 | 56.1 | 0.369 |
| 0.2 | 0.001 | 0.171 | 0.005 | 0.016 | 0.395 | 0.008 | 90.1 | 0.604 |
| 0.4 | 0.001 | 0.171 | 0.007 | 0.015 | 0.460 | 0.008 | 113 | 0.758 |
| 0.6 | 0.001 | 0.170 | 0.008 | 0.013 | 0.538 | 0.008 | 123 | 0.815 |
| 0.8 | 0.001 | 0.142 | 0.008 | 0.010 | 0.546 | 0.007 | 124 | 0.795 |
| 1.0 | 0.001 | 0.104 | 0.007 | 0.009 | 0.514 | 0.005 | 118 | 0.727 |
| 1.2 | 0.001 | 0.087 | 0.005 | 0.008 | 0.516 | 0.004 | 108 | 0.646 |
| 1.4 | 0.001 | 0.139 | 0.004 | 0.009 | 0.391 | 0.008 | 97.3 | 0.592 |
| 1.6 | 0.001 | 0.285 | 0.004 | 0.015 | 0.267 | 0.015 | 88.7 | 0.58 |
| 1.8 | 0.001 | 0.304 | 0.003 | 0.017 | 0.243 | 0.016 | 84.2 | 0.598 |
| 2.0 | 0.001 | 0.299 | 0.003 | 0.020 | 0.191 | 0.015 | 85.6 | 0.686 |
| 2.2 | 0.002 | 0.439 | 0.006 | 0.033 | 0.156 | 0.020 | 96.2 | 0.882 |
| 2.4 | 0.002 | 0.566 | 0.010 | 0.047 | 0.184 | 0.025 | 109 | 1.08 |
| 2.6 | 0.002 | 0.555 | 0.010 | 0.048 | 0.177 | 0.024 | 114 | 1.17 |
| 2.8 | 0.002 | 0.501 | 0.010 | 0.044 | 0.171 | 0.022 | 108 | 1.14 |
| 3.0 | 0.002 | 0.425 | 0.011 | 0.036 | 0.155 | 0.018 | 98.9 | 1.08 |
| 3.2 | 0.002 | 0.377 | 0.012 | 0.029 | 0.145 | 0.016 | 92.2 | 1.02 |
| 3.4 | 0.002 | 0.389 | 0.012 | 0.027 | 0.155 | 0.015 | 91.4 | 0.997 |
| 3.6 | 0.002 | 0.428 | 0.011 | 0.027 | 0.179 | 0.015 | 95.1 | 1 |
| 3.8 | 0.002 | 0.436 | 0.012 | 0.029 | 0.194 | 0.014 | 100 | 1.03 |
| 4.0 | 0.002 | 0.444 | 0.011 | 0.031 | 0.213 | 0.013 | 103 | 1.05 |
| 4.2 | 0.002 | 0.428 | 0.011 | 0.032 | 0.215 | 0.012 | 102 | 1.07 |
| 4.4 | 0.002 | 0.358 | 0.012 | 0.032 | 0.173 | 0.009 | 98.8 | 1.09 |
| 4.6 | 0.003 | 0.350 | 0.013 | 0.037 | 0.170 | 0.008 | 99.9 | 1.17 |
| 4.8 | 0.003 | 0.372 | 0.014 | 0.046 | 0.187 | 0.008 | 105 | 1.33 |
| 5.0 | 0.003 | 0.361 | 0.019 | 0.049 | 0.171 | 0.007 | 109 | 1.57 |
| 5.2 | 0.003 | 0.330 | 0.031 | 0.042 | 0.146 | 0.006 | 114 | 1.93 |
| 5.4 | 0.004 | 0.365 | 0.049 | 0.044 | 0.152 | 0.006 | 121 | 2.32 |
| 5.6 | 0.004 | 0.372 | 0.056 | 0.046 | 0.156 | 0.005 | 120 | 2.43 |
| 5.8 | 0.003 | 0.276 | 0.046 | 0.033 | 0.124 | 0.004 | 103 | 2.16 |
| 6.0 | 0.002 | 0.187 | 0.033 | 0.021 | 0.104 | 0.003 | 83.3 | 1.77 |
| 6.2 | 0.002 | 0.163 | 0.032 | 0.017 | 0.101 | 0.002 | 68.8 | 1.5 |
| 6.4 | 0.001 | 0.135 | 0.032 | 0.012 | 0.084 | 0.002 | 55.4 | 1.27 |
| 6.6 | 0.001 | 0.087 | 0.024 | 0.006 | 0.053 | 0.001 | 37.5 | 0.909 |
| 6.8 | 0.000 | 0.026 | 0.008 | 0.001 | 0.015 | 0.000 | 18.6 | 0.473 |
| 7.0 | 0.000 | 0.003 | 0.001 | 0.000 | 0.002 | 0.000 | 6.16 | 0.163 |
| 18.0 | 0.016 | 0.000 | 0.000 | 0.001 | 0.001 | 0.000 | 178 | 3.44 |
| 18.2 | 0.294 | 0.000 | 0.001 | 0.018 | 0.019 | 0.006 | 553 | 10.7 |
| 18.4 | 1.178 | 0.000 | 0.008 | 0.068 | 0.081 | 0.024 | 997 | 19.4 |
| 18.6 | 1.250 | 0.001 | 0.016 | 0.068 | 0.086 | 0.025 | 1080 | 21.1 |
| 18.8 | 0.528 | 0.001 | 0.015 | 0.030 | 0.030 | 0.010 | 775 | 15.3 |
| 19.0 | 0.292 | 0.001 | 0.017 | 0.018 | 0.011 | 0.004 | 472 | 9.49 |
| 19.2 | 0.273 | 0.001 | 0.022 | 0.015 | 0.007 | 0.003 | 331 | 6.83 |
| 19.4 | 0.220 | 0.001 | 0.023 | 0.011 | 0.004 | 0.002 | 256 | 5.4 |
| 19.6 | 0.145 | 0.000 | 0.018 | 0.006 | 0.002 | 0.001 | 184 | 3.94 |
| 19.8 | 0.089 | 0.000 | 0.013 | 0.002 | 0.001 | 0.001 | 116 | 2.52 |
| 20.0 | 0.042 | 0.000 | 0.007 | 0.001 | 0.000 | 0.000 | 61.5 | 1.35 |
| 20.2 | 0.010 | 0.000 | 0.002 | 0.000 | 0.000 | 0.000 | 25 | 0.556 |
| 20.4 | 0.001 | 0.000 | 0.000 | 0.000 | 0.000 | 0.000 | 7.03 | 0.157 |

The peaks at 1.5 keV are below. A peak's place in LAK is the energy that has the same share of the electrons above it.

| Phase | Binding energy (eV) | In LAK (eV) | Height (b/eV per atom) | Made of |
| --- | --- | --- | --- | --- |
| Cr2O3 | 0.7 ± <0.1 | 0.7 | 124 | Cr d 79% |
| Cr2O3 | 2.6 ± 0.1 | 2.5 | 114 | O p 38%, Cr d 29%, Cr p 25% |
| Cr2O3 | 5.5 ± 0.2 | 5.3 | 122 | Cr s 29%, O p 23%, Cr d 23%, Cr p 22% |
| Cr2O3 | 18.5 ± 0.4 | 18.9 | 1100 | O s 95% |

### Ru, a competing phase

In r²SCAN, on a 16×16×9 mesh, the Fermi level is at 12.3383 eV. The settings and the last cycles are below, and then, as a sample of VASP's projections, those of the highest filled band at the first k-point. The atoms are 2 Ru, in that order.

```
ENCUT = 500
ISMEAR = 0
SIGMA = 0.1
METAGGA = R2SCAN
LORBIT = 1
RWIGS = 1.45

       N       E                     dE             d eps       ncg     rms          rms(c)
DAV:   4    -0.502665747551E+02    0.31918E-04   -0.50116E-05  9945   0.775E-02    0.706E-03
DAV:   5    -0.502665752398E+02   -0.48476E-06   -0.16255E-06  6456   0.199E-02
   1 F= -.50266575E+02 E0= -.50263649E+02  d E =-.585287E-02

band    17 # energy   10.82939968 # occ.  2.00000000
ion      s     py     pz     px    dxy    dyz    dz2    dxz  x2-y2  fy3x2   fxyz   fyz2    fz3   fxz2   fzx2    fx3    tot
    1  0.000  0.000  0.000  0.000  0.000  0.119  0.000  0.357  0.000  0.000  0.005  0.000  0.000  0.000  0.002  0.000  0.484
    2  0.000  0.000  0.000  0.000  0.000  0.119  0.000  0.357  0.000  0.000  0.005  0.000  0.000  0.000  0.002  0.000  0.484
tot    0.000  0.000  0.000  0.000  0.000  0.238  0.000  0.715  0.000  0.000  0.011  0.000  0.000  0.000  0.004  0.000  0.967
```

In LAK, on a 16×16×9 mesh, the Fermi level is at 12.6024 eV. The settings and the last cycles are below, and then, as a sample of VASP's projections, those of the highest filled band at the first k-point. The atoms are 2 Ru, in that order.

```
ENCUT = 500
ISMEAR = 0
SIGMA = 0.1
METAGGA = LAK
LORBIT = 1
RWIGS = 1.45

       N       E                     dE             d eps       ncg     rms          rms(c)
DAV:   6     0.395570707317E+02   -0.27528E-04   -0.31533E-05  8728   0.433E-02    0.162E-03
DAV:   7     0.395570699706E+02   -0.76106E-06   -0.74771E-07  6152   0.114E-02
   1 F= 0.39557070E+02 E0= 0.39559989E+02  d E =-.583744E-02

band    17 # energy   11.06425029 # occ.  2.00000000
ion      s     py     pz     px    dxy    dyz    dz2    dxz  x2-y2  fy3x2   fxyz   fyz2    fz3   fxz2   fzx2    fx3    tot
    1  0.000  0.000  0.000  0.000  0.000  0.357  0.000  0.119  0.000  0.000  0.002  0.000  0.000  0.000  0.005  0.000  0.484
    2  0.000  0.000  0.000  0.000  0.000  0.357  0.000  0.119  0.000  0.000  0.002  0.000  0.000  0.000  0.005  0.000  0.484
tot    0.000  0.000  0.000  0.000  0.000  0.714  0.000  0.239  0.000  0.000  0.004  0.000  0.000  0.000  0.011  0.000  0.967
```

The filled states of r²SCAN, per eV and atom, summed from VASP's projections with a Gaussian of standard deviation 0.15 eV, and the two spectra in barns per eV and atom, are below. Rows with next to no filled states are left out.

| Binding energy (eV) | Ru s | Ru p | Ru d | Ru f | At 1.5 keV | At 6 keV |
| --- | --- | --- | --- | --- | --- | --- |
| -0.4 | 0.000 | 0.000 | 0.004 | 0.000 | 53.1 | 0.65 |
| -0.2 | 0.001 | 0.005 | 0.058 | 0.002 | 195 | 2.38 |
| 0.0 | 0.003 | 0.028 | 0.280 | 0.008 | 467 | 5.65 |
| 0.2 | 0.007 | 0.049 | 0.591 | 0.016 | 777 | 9.28 |
| 0.4 | 0.008 | 0.048 | 0.747 | 0.020 | 971 | 11.6 |
| 0.6 | 0.008 | 0.052 | 0.677 | 0.018 | 1030 | 12.5 |
| 0.8 | 0.010 | 0.070 | 0.662 | 0.017 | 1090 | 13.5 |
| 1.0 | 0.017 | 0.093 | 0.812 | 0.022 | 1200 | 15.3 |
| 1.2 | 0.017 | 0.092 | 0.869 | 0.022 | 1350 | 17.1 |
| 1.4 | 0.017 | 0.101 | 0.980 | 0.022 | 1530 | 19.3 |
| 1.6 | 0.023 | 0.125 | 1.187 | 0.024 | 1700 | 21.5 |
| 1.8 | 0.028 | 0.128 | 1.220 | 0.025 | 1760 | 22.3 |
| 2.0 | 0.025 | 0.105 | 1.090 | 0.021 | 1770 | 22.2 |
| 2.2 | 0.028 | 0.099 | 1.217 | 0.023 | 1810 | 22.6 |
| 2.4 | 0.035 | 0.102 | 1.344 | 0.025 | 1840 | 22.8 |
| 2.6 | 0.030 | 0.093 | 1.123 | 0.021 | 1780 | 22 |
| 2.8 | 0.025 | 0.087 | 1.111 | 0.020 | 1770 | 21.8 |
| 3.0 | 0.029 | 0.104 | 1.350 | 0.025 | 1780 | 21.8 |
| 3.2 | 0.024 | 0.092 | 1.147 | 0.021 | 1600 | 19.8 |
| 3.4 | 0.020 | 0.067 | 0.755 | 0.014 | 1310 | 16.6 |
| 3.6 | 0.027 | 0.074 | 0.671 | 0.014 | 1180 | 15.4 |
| 3.8 | 0.034 | 0.089 | 0.815 | 0.017 | 1260 | 16.7 |
| 4.0 | 0.036 | 0.099 | 0.947 | 0.019 | 1390 | 18.4 |
| 4.2 | 0.039 | 0.104 | 0.996 | 0.019 | 1460 | 19.4 |
| 4.4 | 0.049 | 0.098 | 0.937 | 0.017 | 1450 | 19.6 |
| 4.6 | 0.058 | 0.094 | 0.902 | 0.014 | 1420 | 19.7 |
| 4.8 | 0.073 | 0.089 | 0.923 | 0.013 | 1390 | 19.8 |
| 5.0 | 0.089 | 0.081 | 0.853 | 0.012 | 1320 | 19.5 |
| 5.2 | 0.096 | 0.067 | 0.732 | 0.010 | 1280 | 19.7 |
| 5.4 | 0.126 | 0.068 | 0.811 | 0.011 | 1360 | 21.5 |
| 5.6 | 0.165 | 0.074 | 1.001 | 0.012 | 1500 | 24.2 |
| 5.8 | 0.185 | 0.069 | 1.028 | 0.011 | 1550 | 25.6 |
| 6.0 | 0.206 | 0.060 | 0.913 | 0.008 | 1430 | 24.8 |
| 6.2 | 0.204 | 0.047 | 0.747 | 0.006 | 1190 | 21.5 |
| 6.4 | 0.158 | 0.028 | 0.507 | 0.003 | 851 | 16.4 |
| 6.6 | 0.113 | 0.017 | 0.246 | 0.001 | 507 | 10.9 |
| 6.8 | 0.078 | 0.012 | 0.063 | 0.000 | 247 | 6.6 |
| 7.0 | 0.053 | 0.007 | 0.008 | 0.000 | 109 | 4.13 |
| 7.2 | 0.052 | 0.006 | 0.003 | 0.000 | 59.5 | 3.1 |
| 7.4 | 0.049 | 0.005 | 0.001 | 0.000 | 43.7 | 2.59 |
| 7.6 | 0.034 | 0.003 | 0.001 | 0.000 | 35 | 2.16 |
| 7.8 | 0.036 | 0.002 | 0.000 | 0.000 | 28.4 | 1.79 |
| 8.0 | 0.025 | 0.001 | 0.000 | 0.000 | 21.7 | 1.39 |
| 8.2 | 0.018 | 0.000 | 0.000 | 0.000 | 14.4 | 0.932 |
| 8.4 | 0.008 | 0.000 | 0.000 | 0.000 | 7.65 | 0.499 |

The peaks at 1.5 keV are below. A peak's place in LAK is the energy that has the same share of the electrons above it.

| Phase | Binding energy (eV) | In LAK (eV) | Height (b/eV per atom) | Made of |
| --- | --- | --- | --- | --- |
| Ru | 2.4 ± <0.1 | 2.4 | 1840 | Ru d 93% |
| Ru | 4.3 ± <0.1 | 4.3 | 1460 | Ru d 91% |
| Ru | 5.8 ± <0.1 | 5.8 | 1550 | Ru d 86% |

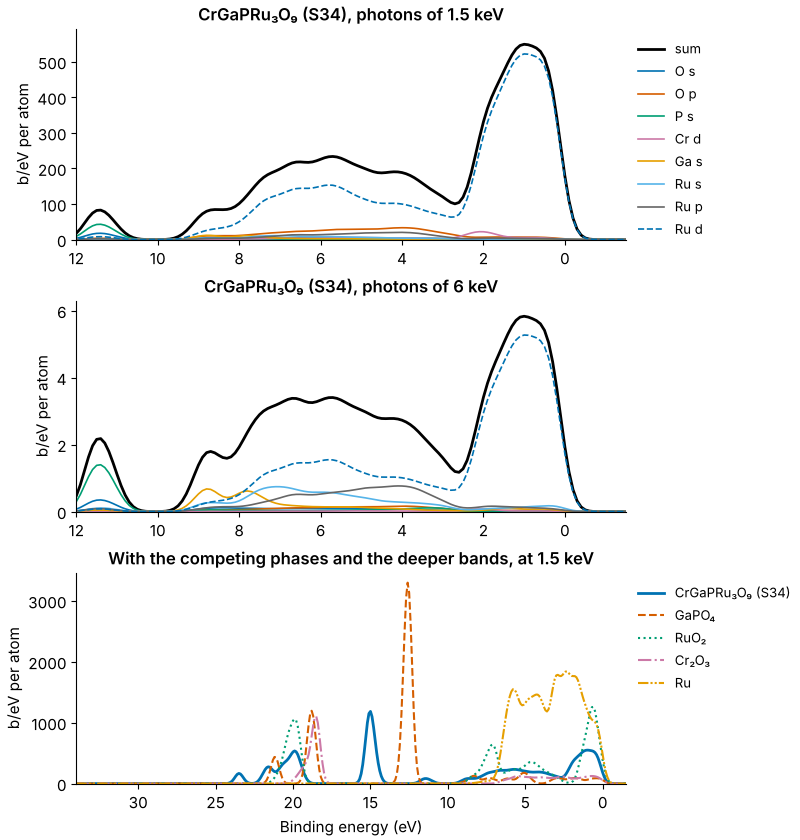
The valence photoemission of CrGaPRu3O9 (S34) in r²SCAN+U (with no U in RuO2 and Ru) without spin–orbit coupling, by orbital at two photon energies, and beside its competing phases. Each crystal's energies are counted from its own valence top, or Fermi level if it has no gap, and lines are drawn 0.6 eV wide. The first two panels are scaled to the upper band, so a deeper peak may run off them.

### Wall times

Each is the whole time from the start to the converged result. Like runs can differ several times over from one machine to another.

```
VASP, r²SCAN+U, valence states, CrGaPRu3O9 (S34), 30 atoms, 500 eV, 5×5×4 k-points: 49.1 min on 16 virtual CPU cores (AMD EPYC), in patched build r9
VASP, LAK+U, valence states, CrGaPRu3O9 (S34), 30 atoms, 500 eV, 5×5×4 k-points: 37.1 min on 16 virtual CPU cores (AMD EPYC), in patched build r9
VASP, r²SCAN, valence states, GaPO4, 18 atoms, 500 eV, 7×7×3 k-points: 1.9 min on 16 virtual CPU cores (AMD EPYC), in patched build r8
VASP, LAK, valence states, GaPO4, 18 atoms, 500 eV, 7×7×3 k-points: 1.7 min on 16 virtual CPU cores (AMD EPYC), in patched build r8
VASP, r²SCAN, valence states, RuO2, 6 atoms, 500 eV, 12×8×8 k-points: 0.57 min on 16 virtual CPU cores (AMD EPYC), in patched build r8
VASP, LAK, valence states, RuO2, 6 atoms, 500 eV, 12×8×8 k-points: 0.42 min on 16 virtual CPU cores (AMD EPYC), in patched build r8
VASP, r²SCAN+U, valence states, Cr2O3, 10 atoms, 500 eV, 7×8×6 k-points: 8.6 min on 16 virtual CPU cores (AMD EPYC), in patched build r8
VASP, LAK+U, valence states, Cr2O3, 10 atoms, 500 eV, 7×8×6 k-points: 7.3 min on 16 virtual CPU cores (AMD EPYC), in patched build r8
VASP, r²SCAN, valence states, Ru, 2 atoms, 500 eV, 16×16×9 k-points: 0.37 min on 16 virtual CPU cores (Intel(R) Xeon(R) Processor @ 2.80GHz), in patched build r8
VASP, LAK, valence states, Ru, 2 atoms, 500 eV, 16×16×9 k-points: 0.37 min on 16 virtual CPU cores (AMD EPYC), in patched build r8
```

## Surface energies, cleavage and equilibrium shape of CrGaPRu₃O₉, polymorph S34

### Set-up

The slabs are cut from polymorph S34, as DFT relaxed it. Some spins start up and the others down, as in the lowest order that fits the crystal's cell. No other order or filling of the orbitals was tried in the slabs. U is 2.3 eV on Cr and 1.2 eV on Ru, as calculated for polymorph F2. The crystal's cell and atoms were relaxed without U, and are kept. Miller indices refer to the conventional P1 cell with a = 5.738, b = 7.000 and c = 8.786 Å, α = 70.3°, β = 80.0° and γ = 66.2°.

A face's energy γ is what it costs to make a unit of its area, found from a slab with two faces: γ = (E_slab − N e_crystal)/2A, where the slab has N atoms and A is the area of one side. It sets which faces a crystal shows, where it cleaves, and how much small particles or thin films pay for their surface.

The many faces and cuts are ranked first in PET-OMat, an open machine-learned potential trained on PBE and PBE+U, with the D3 dispersion correction added. D3 alone treats Cr as Cu and Ru as Ag. The faces tried are the lattice's densest planes and those whose planes of atoms lie furthest apart. Each is cut between every two planes of atoms, through a plane whose atoms can be shared between the two sides, and along the path that breaks the weakest bonds, which needn't be flat. Every slab has the crystal's own composition. The lowest cuts are relaxed with their middle held, first in their own symmetry and then after a random shake of 0.1 Å.

### The ranking in PET-OMat

| Face | Spacing of lattice planes (Å) | Widest empty space between planes of atoms (Å) | Faces of its kind, with their opposites |
| --- | --- | --- | --- |
| (001) | 8.26 | 1.30 | 2 |
| (010) | 6.12 | 1.85 | 2 |
| (011) | 5.81 | 0.59 | 2 |
| (100) | 5.24 | 0.55 | 2 |
| (110) | 5.01 | 0.47 | 2 |
| (111) | 4.95 | 1.15 | 2 |
| (101) | 4.52 | 0.50 | 2 |
| (1 0 −1) | 4.34 | 0.50 | 2 |
| (0 1 −1) | 4.34 | 0.44 | 2 |
| (012) | 4.02 | 0.68 | 2 |
| (225) | 1.60 | 1.02 | 2 |
| (1 0 −2) | 3.18 | 0.77 | 2 |

For the cuts that were relaxed the program returned the following, with energies in J/m². Each relaxation has at most 90 steps, and a shake is kept only if it gains over 0.02 J/m² and 4%. A result is rejected if an atom moves over 3 Å, atoms come too close, the slab swells by 2.4 Å or its surface energy falls below −0.03 J/m², which may also drop a real reconstruction. Broken bonds are counted for one surface cell, whose area is given. A bond's cutoff is put in the widest gap among that pair's distances in the crystal, between 1.15 and 1.4 times the shortest, which gives 2.45 Å for Ga–O, 2.38 Å for Cr–O, 1.98 Å for P–O, 2.46 Å for Ru–O and 2.82 Å for P–Ru.

| Face | Atoms | Area (Å²) | Like sides | Broken bonds | Largest move (Å) | As cut | Relaxed | Shaken |
| --- | --- | --- | --- | --- | --- | --- | --- | --- |
| (010) | 60 | 49.6 | no | 2 Cr–O, 2 Ru–O | 0.29 | 1.067 | 0.836 | 0.836 |
| (010) | 120 | 99.3 | no | 1 Ga–O, 6 Ru–O, 3 Cr–O | 0.69 | 1.406 | 1.111 | 1.110 |
| (010) | 120 | 99.3 | no | 1 Ga–O, 6 Ru–O, 3 Cr–O | 0.65 | 1.405 | 1.112 | 1.112 |
| (0 1 −1) | 90 | 70.0 | no | 6 Ru–O, 2 Cr–O, 2 Ga–O | 0.48 | 1.508 | 1.188 | 1.188 |
| (0 1 −1) | 90 | 70.0 | no | 6 Ru–O, 2 Cr–O, 2 Ga–O, 1 P–O | 0.67 | 1.776 | 1.201 | 1.201 |
| (111) | 60 | 61.3 | no | 2 Cr–O, 6 Ru–O, 2 Ga–O | 0.52 | 1.592 | 1.296 | 1.296 |
| (001) | 60 | 36.7 | no | 4 Ru–O, 2 Ga–O | 0.25 | 1.585 | 1.322 | 1.321 |
| (0 1 −1) | 180 | 140.0 | no | 2 P–O, 16 Ru–O, 4 Cr–O | 0.85 | 1.856 | 1.328 | 1.328 |
| (0 1 −1) | 90 | 70.0 | no | 1 P–O, 8 Ru–O, 2 Cr–O | 0.85 | 1.856 | 1.328 | 1.328 |
| (010) | 60 | 49.6 | no | 1 Ga–O, 4 Ru–O, 1 Cr–O | 0.64 | 1.743 | 1.386 | 1.386 |
| (111) | 120 | 122.7 | no | 4 Cr–O, 1 P–O, 12 Ru–O, 4 Ga–O | 1.64 | 1.879 | 1.434 | 1.433 |
| (1 0 −1) | 90 | 69.9 | no | 10 Ru–O, 3 Ga–O, 2 Cr–O | 1.54 | 2.353 | 1.529 | 1.529 |
| (100) | 60 | 57.9 | no | 2 Cr–O, 8 Ru–O, 2 Ga–O | 1.17 | 2.121 | 1.533 | 1.533 |
| (011) | 60 | 52.3 | no | 6 Ru–O, 2 Cr–O, 2 Ga–O | 1.40 | 2.160 | 1.562 | 1.562 |
| (111) | 60 | 61.3 | no | 2 Cr–O, 1 P–O, 6 Ru–O, 2 Ga–O | 0.62 | 2.131 | 1.594 | 1.594 |
| (011) | 60 | 52.3 | no | 3 Ru–O, 6 Ga–O, 2 Cr–O | 0.71 | 2.328 | 1.624 | 1.624 |
| (001) | 120 | 73.5 | no | 4 Cr–O, 4 Ga–O, 6 Ru–O | 0.45 | 2.074 | 1.698 | 1.698 |
| (001) | 60 | 36.7 | no | 2 Cr–O, 2 Ga–O, 3 Ru–O | 0.45 | 2.074 | 1.698 | 1.698 |
| (101) | 60 | 67.2 | no | 8 Ru–O, 3 Ga–O, 3 Cr–O | 0.45 | 2.188 | 1.702 | 1.702 |
| (100) | 60 | 57.9 | no | 7 Ru–O, 3 Ga–O, 2 Cr–O | 0.84 | 2.207 | 1.734 | 1.734 |
| (225) | 180 | 189.2 | no | 24 Ru–O, 10 Ga–O, 4 Cr–O | 0.30 | 1.974 | 1.735 | 1.735 |
| (101) | 60 | 67.2 | no | 9 Ru–O, 3 Ga–O, 3 Cr–O | 0.45 | 2.288 | 1.745 | 1.745 |
| (100) | 60 | 57.9 | no | 2 Ga–O, 8 Ru–O, 2 Cr–O | 1.28 | 2.244 | 1.752 | 1.752 |
| (111) | 60 | 61.3 | no | 4 Ru–O, 2 Cr–O, 2 Ga–O, 2 P–Ru | 0.46 | 2.138 | 1.771 | 1.771 |
| (100) | 120 | 115.8 | no | 15 Ru–O, 5 Ga–O, 4 Cr–O | 0.95 | 2.226 | 1.774 | 1.774 |
| (101) | 120 | 134.5 | no | 8 Ga–O, 18 Ru–O, 4 Cr–O | 0.98 | 2.472 | 1.775 | 1.775 |
| (101) | 60 | 67.2 | no | 9 Ru–O, 3 Ga–O, 3 Cr–O | 0.38 | 2.212 | 1.784 | 1.784 |
| (101) | 120 | 134.5 | no | 8 Ga–O, 19 Ru–O, 4 Cr–O | 1.93 | 2.553 | 1.796 | 1.796 |
| (101) | 120 | 134.5 | no | 7 Ga–O, 18 Ru–O, 5 Cr–O | 1.14 | 2.506 | 1.803 | 1.803 |
| (012) | 90 | 75.5 | no | 7 Ru–O, 8 Ga–O, 2 Cr–O | 0.64 | 2.367 | 1.861 | 1.861 |
| (1 0 −1) | 90 | 69.9 | no | 3 Ga–O, 2 P–O, 5 Ru–O, 2 Cr–O | 0.52 | 2.351 | 1.872 | 1.872 |
| (1 0 −1) | 180 | 139.8 | no | 11 Ru–O, 6 Ga–O, 4 P–O, 4 Cr–O | 0.54 | 2.392 | 1.872 | 1.872 |
| (110) | 120 | 121.2 | no | 16 Ru–O, 6 Cr–O, 6 Ga–O | 0.81 | 2.530 | 1.889 | 1.889 |
| (100) | 60 | 57.9 | no | 2 Ga–O, 4 Ru–O, 3 Cr–O, 2 P–Ru | 0.75 | 2.312 | 1.891 | 1.891 |
| (225) | 180 | 189.2 | no | 22 Ru–O, 10 Ga–O, 2 P–Ru, 4 Cr–O | 0.69 | 2.117 | 1.893 | 1.893 |
| (001) | 120 | 73.5 | no | 4 Cr–O, 10 Ru–O | 0.34 | 2.243 | 1.900 | 1.900 |
| (1 0 −1) | 90 | 69.9 | no | 2 Cr–O, 8 Ru–O, 3 Ga–O, 1 P–Ru | 0.72 | 2.388 | 1.906 | 1.906 |
| (100) | 60 | 57.9 | no | 4 Ru–O, 3 Ga–O, 2 P–Ru, 2 Cr–O | 0.69 | 2.326 | 1.913 | 1.913 |
| (110) | 60 | 60.6 | no | 3 Cr–O, 2 P–Ru, 2 Ga–O, 6 Ru–O | 1.09 | 2.667 | 1.916 | 1.916 |
| (1 0 −2) | 90 | 95.5 | no | 5 Ga–O, 10 Ru–O, 2 P–O, 2 Cr–O | 0.44 | 2.341 | 1.917 | 1.917 |
| (1 0 −2) | 90 | 95.5 | no | 14 Ru–O, 2 Cr–O, 4 Ga–O | 0.66 | 2.479 | 1.931 | 1.931 |
| (1 0 −1) | 90 | 69.9 | no | 3 Ga–O, 7 Ru–O, 2 P–Ru, 2 Cr–O | 0.48 | 2.404 | 1.933 | 1.933 |
| (1 0 −2) | 90 | 95.5 | no | 14 Ru–O, 5 Ga–O, 2 Cr–O | 0.62 | 2.300 | 1.943 | 1.943 |
| (1 0 −2) | 180 | 191.0 | no | 22 Ru–O, 3 P–O, 4 Cr–O, 8 Ga–O | 0.65 | 2.457 | 1.950 | 1.950 |
| (1 0 −2) | 90 | 95.5 | no | 10 Ru–O, 2 P–O, 2 Cr–O, 4 Ga–O | 0.65 | 2.455 | 1.966 | 1.966 |
| (225) | 180 | 189.2 | no | 4 Cr–O, 2 P–O, 22 Ru–O, 2 P–Ru, 8 Ga–O | 0.69 | 2.425 | 1.969 | 1.969 |
| (011) | 60 | 52.3 | no | 2 Cr–O, 2 Ru–O, 2 P–O, 6 Ga–O | 0.66 | 2.842 | 2.026 | 2.024 |
| (110) | 60 | 60.6 | no | 2 Cr–O, 2 P–O, 5 Ru–O, 4 Ga–O | 0.64 | 2.560 | 2.035 | 2.035 |
| (1 0 −2) | 90 | 95.5 | no | 11 Ru–O, 2 P–Ru, 5 Ga–O, 2 Cr–O | 0.55 | 2.365 | 2.043 | 2.043 |
| (012) | 90 | 75.5 | no | 9 Ru–O, 5 Cr–O, 6 Ga–O | 1.53 | 3.121 | 2.107 | 2.107 |
| (012) | 90 | 75.5 | no | 8 Ru–O, 5 Cr–O, 6 Ga–O | 1.16 | 2.917 | 2.128 | 2.128 |
| (012) | 90 | 75.5 | no | 6 Cr–O, 8 Ru–O, 6 Ga–O | 0.58 | 3.029 | 2.175 | 2.175 |
| (012) | 90 | 75.5 | no | 13 Ru–O, 4 Ga–O | 0.48 | 2.691 | 2.213 | 2.213 |
| (011) | 120 | 104.6 | no | 18 Ru–O, 4 Ga–O | 0.63 | 2.809 | 2.229 | 2.229 |
| (011) | 60 | 52.3 | no | 9 Ru–O, 2 Ga–O | 0.63 | 2.809 | 2.229 | 2.229 |

A face's best cut is its lowest, though a tie within 5% goes to one with like sides, and then to the one with fewest atoms. The whole ranking took 12 minutes on a machine with 16 CPU cores.

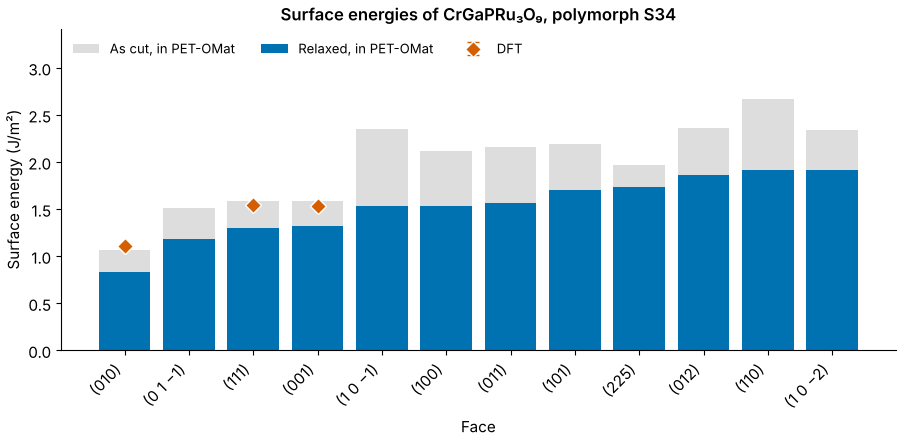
The energy of each face's best cut, before and after relaxing in PET-OMat, and in DFT for the faces that were run there, with their numerical errors where those are larger than the markers.

### The equilibrium shape

By Wulff's construction, the shape of least surface energy for its volume has each face at a distance from the centre in proportion to its γ. A face whose plane lies outside the others' doesn't appear. Where a slab's sides differ, both get their mean energy.

| Face | γ (J/m²) | Share of the area |
| --- | --- | --- |
| (010) | 0.836 | 38% |
| (0 1 −1) | 1.188 | 5% |
| (111) | 1.296 | 20% |
| (001) | 1.322 | 17% |
| (1 0 −1) | 1.529 | 12% |
| (100) | 1.533 | 5% |
| (011) | 1.562 | 2% |
| (101) | 1.702 | 1% |
| (225) | 1.735 | none |
| (012) | 1.861 | none |
| (110) | 1.916 | none |
| (1 0 −2) | 1.917 | none |

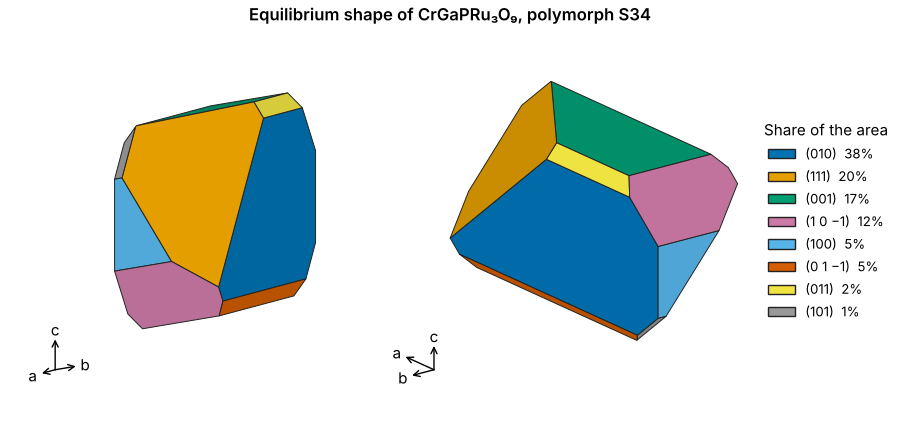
The equilibrium shape by Wulff's construction from PET-OMat's surface energies, seen from two directions. Faces that symmetry makes equal share a colour with their opposites, and the arrows are the cell's edges.

The mean over the area is Σ share × γ = 1.169 J/m², and the faces' spread about it is 24% of that. With the distances in units of γ, the shape has an area of 28.48 and a volume of 11.1, so its shape factor A/V^(2/3) is 5.72, against (36π)^(1/3) = 4.84 for a sphere. The crystal has 10.12 Å³ an atom, so a particle whose volume is that of a cube of side L has a surface energy per atom of 72.99 meV/Å² × 5.72 × 10.12 Å³/L, which is 85 meV for 5 nm, 21 meV for 20 nm and 4 meV for 100 nm.

### Slabs in DFT

The faces (010), (001) and (111) are calculated in r²SCAN+rVV10+U, in VASP with a 600 eV cutoff. Each run starts from PET-OMat's slab. After each DFT point, the next geometry is the least of PET-OMat's energy with its slope corrected to DFT's forces, within 0.2 Å.

#### The (010) face

The slab has 60 atoms in 2 repeats of the crystal, and as cut is 10.4 Å thick between its outermost atoms, with 14.4 Å of vacuum. Its surface cell is 5.738 by 8.786 Å at 100.0°, with an area of 49.65 Å², and its k-mesh is 4×3×1. The cut breaks 2 Cr–O bonds and 2 Ru–O bonds in each surface cell. For speed the projectors are applied in real space, here and in the crystal's run. Its two sides differ, so a dipole correction is applied, and the energy is the mean of the two. The 24 atoms nearest the middle are held.

The crystal itself is calculated first, in a cell with the same surface vectors and a 4×3×4 mesh, so that errors of the mesh cancel. VASP printed:

```
  FREE ENERGIE OF THE ION-ELECTRON SYSTEM (eV)
  ---------------------------------------------------
  free  energy   TOTEN  =      -364.70567780 eV

  energy  without entropy=     -364.70567780  energy(sigma->0) =     -364.70567780

 POSITION                                       TOTAL-FORCE (eV/Angst)
 -----------------------------------------------------------------------------------
      1.17741      6.46631      0.95339         0.032457      0.303810      0.010494
      1.06146      3.99317      0.97283        -0.071027     -0.268245      0.184212
      4.07550      2.38758      3.06790         0.040362     -0.002741     -0.088806
      5.40208      3.15693      5.18946         0.043084     -0.046315     -0.050707
      2.53438      3.28265      5.01088        -0.033809     -0.013116     -0.048128
      1.01278      2.25028      3.08147        -0.035796     -0.088241      0.123473
      4.02867      3.92743      1.05276         0.001111     -0.075077      0.031862
      3.94762      6.51224      1.07179        -0.005414      0.070984      0.010883
      2.70403     -0.35311      2.89240        -0.011586      0.230948      0.147596
      3.89912      0.39416      5.03775         0.002599      0.010197     -0.050165
      6.94042      0.38262      4.90213         0.010525      0.101656      0.064545
      5.35983     -0.51853      2.98416         0.005242     -0.024805     -0.096073
      0.76185      0.10494      0.95085        -0.038640     -0.018199      0.026654
      2.99453      1.72244      0.99675         0.043493      0.037590      0.026595
      5.43454      5.34833      2.92975         0.012140     -0.096860     -0.003704
      0.98192      6.02533      4.97368        -0.047048      0.097961      0.198264
      4.04715      6.23992      4.96162        -0.008491      0.217111     -0.008061
      2.51622      5.21629      3.09248        -0.010211     -0.098234      0.017921
      3.65156      8.01336      1.32992         0.239943      0.072774      0.015507
      4.32412      2.44533      1.41898        -0.332535     -0.054393      0.012277
     -0.28044      5.29276      0.92632         0.227153      0.007645     -0.029300
      2.51515      5.16733      1.10061        -0.189531     -0.032722     -0.126860
      2.52661      1.45510      4.09742        -0.044301     -0.079097     -0.043465
      5.44354      1.33646      4.32545         0.059573     -0.024513     -0.000471
      0.94449      4.22127      4.04195        -0.048162     -0.021489     -0.125913
      5.53819      7.20033      3.90266         0.044571     -0.025114     -0.035847
      2.34291      7.12812      4.03063         0.014971     -0.004655      0.036040
      4.11994      4.29971      4.06928         0.048551      0.025678     -0.029179
      0.77343      2.10873      1.07553         0.346027      0.362021     -0.097768
      2.97647     -0.28805      0.92932        -0.295252     -0.564561     -0.071878
 -----------------------------------------------------------------------------------
    total drift:                                0.007345      0.021776      0.002439
```

Its 30 atoms have −364.7057 eV, or −12.15686 eV each, and its largest force is 0.641 eV/Å. Those leftover forces are taken off the slab's, and the work that they do is added back to its energy, so that only the face moves the atoms.

The slab's point 1:

```
       N       E                     dE             d eps       ncg     rms          rms(c)
DAV:   1    -0.806240219234E+03   -0.80624E+03   -0.21122E+02 17475   0.737E+01    0.711E+01
DAV:   2    -0.126690992806E+04   -0.46067E+03   -0.67937E+02 16575   0.164E+02    0.132E+02
DAV:   3    -0.741025554928E+03    0.52588E+03   -0.33571E+02 18855   0.159E+02    0.331E+01
DAV:   4    -0.723969070721E+03    0.17056E+02   -0.85419E+01 16455   0.259E+01    0.212E+01
DAV:   5    -0.723619647794E+03    0.34942E+00   -0.73637E+00 18600   0.117E+01    0.161E+01
DAV:   6    -0.723172410995E+03    0.44724E+00   -0.26551E+00 17070   0.571E+00    0.129E+01
DAV:   7    -0.722715588736E+03    0.45682E+00   -0.95457E-01 17850   0.430E+00    0.989E+00
DAV:   8    -0.722666745298E+03    0.48843E-01   -0.27620E-01 17940   0.197E+00    0.939E+00
DAV:   9    -0.722461801632E+03    0.20494E+00   -0.14818E-01 17430   0.239E+00    0.792E+00
DAV:  10    -0.722135953954E+03    0.32585E+00   -0.66028E-01 16650   0.562E+00    0.498E+00
DAV:  11    -0.722047187245E+03    0.88767E-01   -0.74839E-01 17400   0.363E+00    0.369E+00
DAV:  12    -0.722052495488E+03   -0.53082E-02   -0.14599E-01 16425   0.154E+00    0.373E+00
DAV:  13    -0.722059497330E+03   -0.70018E-02   -0.19654E-02 18540   0.763E-01    0.409E+00
DAV:  14    -0.722059669670E+03   -0.17234E-03   -0.11347E-01 16605   0.154E+00    0.336E+00
DAV:  15    -0.722091448916E+03   -0.31779E-01   -0.21297E-01 17280   0.181E+00    0.277E+00
DAV:  16    -0.722086424910E+03    0.50240E-02   -0.62378E-02 18225   0.118E+00    0.235E+00
DAV:  17    -0.722092640734E+03   -0.62158E-02   -0.85824E-02 17670   0.112E+00    0.178E+00
DAV:  18    -0.722090441929E+03    0.21988E-02   -0.31303E-02 17820   0.748E-01    0.152E+00
DAV:  19    -0.722097031809E+03   -0.65899E-02   -0.39393E-02 17595   0.913E-01    0.148E+00
DAV:  20    -0.722103361946E+03   -0.63301E-02   -0.41986E-02 17460   0.678E-01    0.148E+00
DAV:  21    -0.722099088986E+03    0.42730E-02   -0.16722E-02 18150   0.578E-01    0.129E+00
DAV:  22    -0.722097218658E+03    0.18703E-02   -0.58621E-02 16590   0.953E-01    0.106E+00
DAV:  23    -0.722096373710E+03    0.84495E-03   -0.27272E-02 18000   0.580E-01    0.798E-01
DAV:  24    -0.722097136719E+03   -0.76301E-03   -0.38465E-03 15360   0.238E-01    0.785E-01
DAV:  25    -0.722097112708E+03    0.24011E-04   -0.68859E-04 18465   0.116E-01    0.733E-01
DAV:  26    -0.722096478329E+03    0.63438E-03   -0.12075E-03 16530   0.171E-01    0.669E-01
DAV:  27    -0.722103073400E+03   -0.65951E-02   -0.34104E-02 15300   0.486E-01    0.572E-01
DAV:  28    -0.722106183432E+03   -0.31100E-02   -0.12363E-02 18585   0.467E-01    0.569E-01
DAV:  29    -0.722112796148E+03   -0.66127E-02   -0.21155E-02 16920   0.295E-01    0.644E-01
DAV:  30    -0.722114309075E+03   -0.15129E-02   -0.45207E-03 17700   0.184E-01    0.597E-01
DAV:  31    -0.722114745661E+03   -0.43659E-03   -0.54235E-04 16365   0.645E-02    0.585E-01
DAV:  32    -0.722117919722E+03   -0.31741E-02   -0.67126E-03 16350   0.123E-01    0.567E-01
DAV:  33    -0.722118391859E+03   -0.47214E-03   -0.61032E-04 15855   0.618E-02    0.566E-01
DAV:  34    -0.722117736209E+03    0.65565E-03   -0.66724E-04 10290   0.534E-02    0.547E-01
DAV:  35    -0.722113735987E+03    0.40002E-02   -0.22313E-02 16215   0.258E-01    0.547E-01
DAV:  36    -0.722112009054E+03    0.17269E-02   -0.89337E-03 17775   0.144E-01    0.512E-01
DAV:  37    -0.722112163978E+03   -0.15492E-03   -0.75294E-04 15750   0.903E-02    0.475E-01
DAV:  38    -0.722112243109E+03   -0.79131E-04   -0.83276E-02 16365   0.420E-01    0.548E-01
DAV:  39    -0.722112098231E+03    0.14488E-03   -0.28998E-03 15990   0.161E-01    0.522E-01
DAV:  40    -0.722112701887E+03   -0.60366E-03   -0.15316E-03 16965   0.947E-02    0.484E-01
DAV:  41    -0.722117605617E+03   -0.49037E-02   -0.42197E-02 16125   0.373E-01    0.351E-01
DAV:  42    -0.722117502863E+03    0.10275E-03   -0.46761E-03 17205   0.173E-01    0.333E-01
DAV:  43    -0.722118187563E+03   -0.68470E-03   -0.22606E-03 17055   0.800E-02    0.327E-01
DAV:  44    -0.722118711679E+03   -0.52412E-03   -0.70395E-03 17490   0.205E-01    0.229E-01
DAV:  45    -0.722118904544E+03   -0.19286E-03   -0.25495E-02 16755   0.197E-01    0.149E-01
DAV:  46    -0.722119097363E+03   -0.19282E-03   -0.19196E-02 17400   0.155E-01    0.156E-01
DAV:  47    -0.722118631456E+03    0.46591E-03   -0.16090E-03 16350   0.102E-01    0.130E-01
DAV:  48    -0.722118607468E+03    0.23988E-04   -0.12768E-03 13050   0.927E-02    0.103E-01
DAV:  49    -0.722118669556E+03   -0.62088E-04   -0.83336E-04 15450   0.594E-02    0.916E-02
DAV:  50    -0.722118336880E+03    0.33268E-03   -0.14824E-02 16140   0.156E-01    0.772E-02
DAV:  51    -0.722118552971E+03   -0.21609E-03   -0.97105E-03 17925   0.127E-01    0.932E-02
DAV:  52    -0.722118310109E+03    0.24286E-03   -0.16352E-03 14250   0.771E-02    0.617E-02
DAV:  53    -0.722118386827E+03   -0.76718E-04   -0.12270E-03 11625   0.466E-02    0.461E-02
DAV:  54    -0.722118350695E+03    0.36132E-04   -0.10976E-03  9525   0.536E-02    0.256E-02
DAV:  55    -0.722118392287E+03   -0.41592E-04   -0.14022E-03 14430   0.506E-02    0.168E-02
DAV:  56    -0.722118384672E+03    0.76149E-05   -0.19447E-04  8535   0.380E-02    0.122E-02
DAV:  57    -0.722118396530E+03   -0.11858E-04   -0.22526E-05  8445   0.285E-02
   1 F= -.72211840E+03 E0= -.72211710E+03  d E =-.258323E-02  mag=     9.9997

  FREE ENERGIE OF THE ION-ELECTRON SYSTEM (eV)
  ---------------------------------------------------
  free  energy   TOTEN  =      -722.11839653 eV

  energy  without entropy=     -722.11581330  energy(sigma->0) =     -722.11710492

 dipolmoment           0.000000      0.000000      0.779002 electrons x Angstroem

 POSITION                                       TOTAL-FORCE (eV/Angst)
 -----------------------------------------------------------------------------------
      0.66572      0.12650      7.00870         0.021192     -0.988489      0.002758
      1.17937      6.48178      6.94317        -0.253958     -0.468354      0.136836
      1.04919      4.01710      7.00528         0.135208      0.548359      0.205691
      3.05548      1.77329      7.06160        -0.023203      0.809428      0.195001
      4.01624      3.97022      7.25155        -0.174633      0.404208      0.030752
      3.91619      6.54426      7.16273         0.174158     -0.263128      0.072737
      1.16275      8.28606      9.15903        -0.124105      0.195916      0.436581
     -0.29990      5.36166      9.20014         0.040102     -0.177908      0.018563
      3.88521      8.12986      9.20558        -0.066341     -0.297471      0.162899
      4.01492      2.39063      9.30204        -0.058772      0.236068      0.207383
      1.01429      2.28367      9.34923        -0.091416      0.159047      0.635201
      2.51256      5.22993      9.35285        -0.018264     -0.159198      0.115317
      1.20282      0.38262     11.18581        -0.044089      0.085938     -0.183614
      4.04715      6.23992     11.24530        -0.093823      0.206135     -0.102160
      0.98192      6.02533     11.25736         0.013854      0.311915      0.210144
      2.53438      3.28265     11.29455        -0.043815      0.101254     -0.126465
      3.89912      0.39416     11.32142         0.092791      0.060927     -0.373829
     -0.33552      3.15693     11.47314         0.016677     -0.032844     -0.403271
      2.06944      6.85910     13.35031        -0.003540      0.073867     -0.138522
      4.00401      4.56715     13.35285         0.001985      0.159657     -0.178243
      3.88807      2.09401     13.37229        -0.072368     -0.208027      0.212729
     -1.43549      8.47661     13.39622         0.045552     -0.092332     -0.174380
      1.11767      2.02827     13.45222        -0.000996      0.342973     -0.326835
      1.03662      4.61308     13.47125         0.045066     -0.246815     -0.291400
      3.99765      6.35155     15.29359        -0.032362      0.374722      0.219997
      2.54113      3.44361     15.34133        -0.194316     -0.030824      0.472750
      0.93668      6.20180     15.36326        -0.044092     -0.013268     -0.124362
      1.17959      0.53429     15.43741         0.093466      0.087269     -0.116861
      3.84135      0.34351     15.49402         0.037497      0.292560      0.162401
     -0.41499      3.31663     15.48615        -0.162847     -0.219617      0.364775
      2.49017      7.12606     17.36808         0.040988      0.032390     -0.059369
      1.08611      4.32392     17.22102         0.038568      0.417553     -0.198174
      3.83744      4.15147     17.43766        -0.030064     -0.594192     -0.183150
      5.37195      1.44630     17.35443        -0.086620     -0.279687     -0.153763
     -0.47114      7.19956     17.36542         0.002572      0.095269     -0.251068
      2.46237      1.32839     17.61810         0.355902      0.210961     -0.682354
      3.61768      8.03503      7.57854         0.335946      0.730613     -0.104153
      4.31516      2.48485      7.67783        -0.008953     -0.690001     -0.226569
      0.74056      6.11419     13.72938         0.325659      0.044950      0.498852
      1.41313      0.54617     13.81844        -0.374681     -0.051442      0.789762
     -0.27649      5.33570      7.27022         0.522499     -0.171003      0.250484
      2.47353      5.19203      7.41506        -0.410176     -0.163233     -0.020210
      2.54617      3.39360     13.32579         0.246849      0.000007      0.130795
     -0.39584      3.26817     13.50007        -0.163736     -0.024759      0.020538
      2.52661      1.45509     10.38110        -0.140862     -0.127062     -0.199796
      5.44354      1.33646     10.60913         0.122678      0.019823     -0.092098
      3.84811      8.24161     16.65998         0.097348     -0.104715      0.236756
      1.02670      8.14488     16.80044        -0.118408     -0.261798      0.236865
      1.48746      8.41665      7.22262         0.037174     -0.318949     -0.374020
      0.71072      2.11098      7.37820        -0.083059      0.213828     -0.368482
     -0.19941      7.20033     10.18633         0.219186      0.053826     -0.195748
      2.34291      7.12812     10.31431         0.075132      0.162040     -0.311884
      0.94449      4.22127     10.32563         0.175333     -0.266610     -0.358012
      4.11994      4.29971     10.35295        -0.295189     -0.062252     -0.215834
      4.28405      6.46612     13.32878        -0.441893     -0.557817      0.442078
      3.60004      0.20957     13.47499         0.433269      0.165000      0.307986
      2.62437      5.29914     16.35380        -0.272189      0.010832     -0.059726
     -0.56325      5.24571     16.45443         0.162603      0.108291     -0.283557
      3.76529      2.32681     16.50669         0.711657      0.281568      0.174909
      1.20446      2.42617     16.48719        -0.692140     -0.125400     -0.073634
 -----------------------------------------------------------------------------------
    total drift:                               -0.009587     -0.020256      0.027273
```

The slab's point 2:

```
       N       E                     dE             d eps       ncg     rms          rms(c)
DAV:   1    -0.709709591027E+03   -0.70971E+03   -0.91733E+02 14580   0.161E+02    0.852E+00
DAV:   2    -0.721742067385E+03   -0.12032E+02   -0.11395E+02 17595   0.472E+01    0.429E+00
DAV:   3    -0.722239516247E+03   -0.49745E+00   -0.45893E+00 18735   0.842E+00    0.349E+00
DAV:   4    -0.722278152352E+03   -0.38636E-01   -0.40265E-01 19185   0.308E+00    0.216E+00
DAV:   5    -0.722300768632E+03   -0.22616E-01   -0.12421E-01 18345   0.141E+00    0.108E+00
DAV:   6    -0.722318603966E+03   -0.17835E-01   -0.48604E-02 18780   0.910E-01    0.419E-01
DAV:   7    -0.722321257191E+03   -0.26532E-02   -0.12333E-02 17340   0.401E-01    0.301E-01
DAV:   8    -0.722322691433E+03   -0.14342E-02   -0.85645E-03 18705   0.228E-01    0.200E-01
DAV:   9    -0.722324371441E+03   -0.16800E-02   -0.70964E-03 17415   0.123E-01    0.179E-01
DAV:  10    -0.722325552905E+03   -0.11815E-02   -0.33002E-03 17370   0.772E-02    0.187E-01
DAV:  11    -0.722324695642E+03    0.85726E-03   -0.30711E-03 13185   0.689E-02    0.177E-01
DAV:  12    -0.722322573317E+03    0.21223E-02   -0.22456E-02 15810   0.117E-01    0.144E-01
DAV:  13    -0.722321031433E+03    0.15419E-02   -0.31429E-02 16440   0.145E-01    0.100E-01
DAV:  14    -0.722320537604E+03    0.49383E-03   -0.26817E-03 16995   0.943E-02    0.788E-02
DAV:  15    -0.722320935900E+03   -0.39830E-03   -0.57197E-03 16935   0.959E-02    0.523E-02
DAV:  16    -0.722320948467E+03   -0.12567E-04   -0.17602E-03 17265   0.612E-02    0.434E-02
DAV:  17    -0.722320998831E+03   -0.50363E-04   -0.12616E-03 13095   0.565E-02    0.296E-02
DAV:  18    -0.722321089198E+03   -0.90367E-04   -0.11387E-04 11745   0.374E-02    0.238E-02
DAV:  19    -0.722321176270E+03   -0.87072E-04   -0.70762E-05  9600   0.361E-02    0.175E-02
DAV:  20    -0.722321264133E+03   -0.87864E-04   -0.21519E-04 12705   0.411E-02    0.131E-02
DAV:  21    -0.722321281903E+03   -0.17770E-04   -0.63046E-05  8550   0.323E-02
   1 F= -.72232128E+03 E0= -.72232128E+03  d E =-.131878E-04  mag=    10.0000

  FREE ENERGIE OF THE ION-ELECTRON SYSTEM (eV)
  ---------------------------------------------------
  free  energy   TOTEN  =      -722.32128190 eV

  energy  without entropy=     -722.32126872  energy(sigma->0) =     -722.32127531

 dipolmoment           0.000000      0.000000      0.681089 electrons x Angstroem
```

The slab's point 3, which is its lowest:

```
       N       E                     dE             d eps       ncg     rms          rms(c)
DAV:   1    -0.721458474646E+03   -0.72146E+03   -0.78566E+01 11580   0.369E+01    0.210E+00
DAV:   2    -0.722321368220E+03   -0.86289E+00   -0.83298E+00 17970   0.142E+01    0.110E+00
DAV:   3    -0.722349988043E+03   -0.28620E-01   -0.27975E-01 17145   0.200E+00    0.917E-01
DAV:   4    -0.722351671771E+03   -0.16837E-02   -0.36946E-02 18630   0.881E-01    0.552E-01
DAV:   5    -0.722353492986E+03   -0.18212E-02   -0.10697E-02 16275   0.372E-01    0.262E-01
DAV:   6    -0.722354732915E+03   -0.12399E-02   -0.35743E-03 18375   0.267E-01    0.133E-01
DAV:   7    -0.722354943456E+03   -0.21054E-03   -0.86719E-04 18015   0.109E-01    0.890E-02
DAV:   8    -0.722355011699E+03   -0.68243E-04   -0.24363E-04 14010   0.554E-02    0.616E-02
DAV:   9    -0.722355149165E+03   -0.13747E-03   -0.58144E-04 15720   0.480E-02    0.443E-02
DAV:  10    -0.722355233881E+03   -0.84717E-04   -0.20981E-04 10245   0.305E-02    0.423E-02
DAV:  11    -0.722355308473E+03   -0.74591E-04   -0.16019E-04  8640   0.262E-02    0.431E-02
DAV:  12    -0.722355242140E+03    0.66333E-04   -0.25876E-04  8085   0.305E-02    0.410E-02
DAV:  13    -0.722355148791E+03    0.93349E-04   -0.59902E-04  9240   0.279E-02    0.340E-02
DAV:  14    -0.722355103828E+03    0.44963E-04   -0.53957E-04 10365   0.363E-02    0.254E-02
DAV:  15    -0.722355122475E+03   -0.18647E-04   -0.14352E-03 14610   0.468E-02    0.161E-02
DAV:  16    -0.722355118309E+03    0.41663E-05   -0.12869E-04  9885   0.321E-02
   1 F= -.72235512E+03 E0= -.72235502E+03  d E =-.201272E-03  mag=    10.0000

  FREE ENERGIE OF THE ION-ELECTRON SYSTEM (eV)
  ---------------------------------------------------
  free  energy   TOTEN  =      -722.35511831 eV

  energy  without entropy=     -722.35491704  energy(sigma->0) =     -722.35501767

 dipolmoment           0.000000      0.000000      0.687063 electrons x Angstroem

 POSITION                                       TOTAL-FORCE (eV/Angst)
 -----------------------------------------------------------------------------------
      0.72248      0.03152      7.01385        -0.009762     -0.135544      0.032197
      1.19058      6.43687      6.99400        -0.008359      0.182991     -0.012108
      1.06860      3.99882      7.04382        -0.055460     -0.149566      0.143226
      3.03136      1.78642      7.09483         0.012177      0.156526      0.051372
      4.03205      3.95536      7.28294         0.000249     -0.034672      0.033001
      3.92945      6.49512      7.23300         0.002012      0.031300      0.008760
      1.16206      8.28845      9.16494        -0.023140      0.219239      0.181201
     -0.29566      5.35691      9.22048         0.008816     -0.096829     -0.010512
      3.88404      8.11365      9.22811         0.010726     -0.079515     -0.033399
      4.01917      2.39775      9.32556         0.025847      0.029567     -0.039110
      1.00560      2.29931      9.37492        -0.023614     -0.049143      0.189484
      2.51292      5.22220      9.37988        -0.004113     -0.097254      0.036016
      1.20282      0.38262     11.18581        -0.032879      0.038975     -0.125490
      4.04715      6.23992     11.24530        -0.050197      0.204396     -0.006960
      0.98192      6.02533     11.25736         0.002138      0.335844      0.308208
      2.53438      3.28265     11.29455        -0.027782      0.129324     -0.004156
      3.89912      0.39416     11.32142         0.071079      0.005552     -0.271543
     -0.33552      3.15693     11.47314         0.013287      0.025688     -0.266733
      2.06944      6.85910     13.35031        -0.025882      0.065319     -0.071317
      4.00401      4.56715     13.35285        -0.013389      0.177123     -0.078534
      3.88807      2.09401     13.37229        -0.081139     -0.181362      0.241745
     -1.43549      8.47661     13.39622         0.053371     -0.115537     -0.146637
      1.11767      2.02827     13.45222        -0.006535      0.365052     -0.292001
      1.03662      4.61308     13.47125         0.035525     -0.215397     -0.225878
      3.97959      6.36844     15.29558        -0.007289      0.221849      0.113087
      2.51735      3.44323     15.35936         0.012798     -0.085669     -0.000836
      0.92808      6.20615     15.36149         0.010125      0.004964     -0.135320
      1.18125      0.54085     15.43574         0.049622     -0.011063     -0.114585
      3.86162      0.37719     15.49574        -0.037906     -0.081267      0.091439
     -0.42433      3.31537     15.48782        -0.028603     -0.116190     -0.010330
      2.48118      7.10848     17.34860         0.004831      0.097802      0.076876
      1.07663      4.33093     17.19055         0.049874      0.221254      0.000508
      3.84670      4.10461     17.39144        -0.036983      0.080954      0.158274
      5.37228      1.41192     17.34693        -0.019348     -0.031780     -0.024354
     -0.47417      7.19507     17.34288         0.005146      0.022629     -0.048664
      2.48883      1.33467     17.55793         0.062821     -0.049320     -0.072042
      3.64732      8.01474      7.58760         0.230320      0.180646     -0.065110
      4.32435      2.44808      7.68411        -0.269919     -0.155443     -0.059843
      0.74056      6.11419     13.72938         0.282099      0.063200      0.205686
      1.41313      0.54617     13.81844        -0.345724     -0.041723      0.643706
     -0.25785      5.29702      7.31539         0.267207     -0.006609     -0.018059
      2.48536      5.15653      7.45887        -0.220260     -0.057914     -0.140581
      2.54617      3.39360     13.32579         0.200281      0.000788      0.088281
     -0.39584      3.26817     13.50007        -0.169826     -0.054084     -0.184321
      2.52661      1.45509     10.38110        -0.154371     -0.111617     -0.244271
      5.44354      1.33646     10.60913         0.098963      0.039891     -0.126609
      3.84622      8.22107     16.65379        -0.029417     -0.082051      0.020349
      1.02245      8.13992     16.80463         0.041954     -0.046730      0.029208
      1.51680      8.39934      7.20868        -0.211672     -0.515366     -0.070219
      0.70846      2.05949      7.38064         0.225872      0.309786     -0.141102
     -0.19941      7.20033     10.18633         0.266023      0.090975     -0.035884
      2.34291      7.12812     10.31431         0.019030      0.185665     -0.145091
      0.94449      4.22127     10.32563         0.127983     -0.371130      0.036060
      4.11994      4.29971     10.35295        -0.228039     -0.210340      0.103242
      4.28405      6.46612     13.32878        -0.523984     -0.487488      0.273348
      3.60004      0.20957     13.47499         0.482977      0.207431      0.256116
      2.60156      5.28723     16.34144        -0.023385     -0.012951     -0.009763
     -0.57354      5.24567     16.42091        -0.012515     -0.011365      0.033291
      3.79844      2.32340     16.49088         0.013746      0.003595     -0.103409
      1.16496      2.41607     16.47918        -0.005407     -0.003407     -0.019912
 -----------------------------------------------------------------------------------
    total drift:                               -0.004559     -0.010042     -0.001924

 magnetization (x)

# of ion       s       p       d       f       tot
--------------------------------------------------
    1        0.000  -0.000   0.000   0.000   0.000
    2        0.001  -0.004   0.005   0.000   0.002
    3        0.001  -0.009   0.006   0.000  -0.002
    4        0.001   0.018   0.001   0.000   0.019
    5        0.002   0.007   0.006   0.000   0.014
    6        0.001   0.009   0.006   0.000   0.016
    7       -0.003   0.027  -0.000   0.000   0.024
    8       -0.002  -0.034   0.003   0.000  -0.033
    9        0.000   0.001  -0.000   0.000   0.001
   10        0.001   0.000   0.000   0.000   0.001
   11        0.000  -0.002  -0.000   0.000  -0.002
   12       -0.001  -0.028   0.003   0.000  -0.026
   13        0.001   0.002   0.000   0.000   0.003
   14       -0.000  -0.010  -0.001   0.000  -0.011
   15       -0.000  -0.007   0.000   0.000  -0.007
   16       -0.001  -0.012   0.002   0.000  -0.011
   17        0.001   0.003  -0.000   0.000   0.004
   18       -0.001  -0.014   0.002   0.000  -0.013
   19       -0.001  -0.040  -0.001   0.000  -0.043
   20       -0.002  -0.053   0.005   0.000  -0.050
   21       -0.003  -0.049   0.005   0.000  -0.046
   22       -0.001  -0.035  -0.001   0.000  -0.038
   23        0.001   0.011   0.005   0.000   0.017
   24        0.001   0.018   0.006   0.000   0.024
   25       -0.000  -0.028  -0.001   0.000  -0.030
   26       -0.001  -0.020   0.001   0.000  -0.020
   27        0.001   0.010   0.000   0.000   0.011
   28       -0.000   0.001   0.000   0.000   0.001
   29       -0.000  -0.016  -0.001   0.000  -0.017
   30       -0.000  -0.014   0.002   0.000  -0.012
   31       -0.000  -0.008  -0.000   0.000  -0.009
   32       -0.004  -0.164  -0.000   0.000  -0.169
   33        0.002   0.069   0.001   0.000   0.072
   34        0.000  -0.011   0.000   0.000  -0.010
   35       -0.000  -0.007  -0.000   0.000  -0.007
   36        0.002   0.066   0.000   0.000   0.068
   37        0.001   0.002   0.000   0.000   0.004
   38        0.002   0.004   0.000   0.000   0.006
   39        0.005   0.008   0.000   0.000   0.013
   40        0.005   0.009   0.000   0.000   0.014
   41        0.012   0.015   2.676   0.001   2.704
   42        0.012   0.017   2.690   0.001   2.720
   43        0.011   0.015   2.653   0.001   2.680
   44        0.011   0.015   2.646   0.001   2.673
   45        0.004   0.001   0.000   0.000   0.005
   46        0.002   0.000   0.000   0.000   0.002
   47        0.000  -0.001  -0.001   0.000  -0.001
   48        0.005   0.002  -0.000   0.000   0.006
   49       -0.002   0.002   0.039   0.000   0.039
   50        0.000   0.001  -0.004   0.000  -0.002
   51       -0.001  -0.001  -0.078  -0.000  -0.081
   52        0.000  -0.000   0.030  -0.000   0.030
   53        0.001   0.001   0.004   0.000   0.006
   54        0.001   0.001   0.058   0.000   0.061
   55       -0.003  -0.001  -0.741   0.000  -0.745
   56       -0.003   0.000  -0.747   0.000  -0.749
   57       -0.002  -0.000  -0.363   0.000  -0.365
   58        0.001   0.002  -0.057  -0.000  -0.054
   59        0.010   0.002   1.097  -0.000   1.109
   60       -0.009  -0.003  -0.611   0.001  -0.623
--------------------------------------------------
tot          0.057  -0.233   9.345   0.003   9.172
```

The whole job in r²SCAN+rVV10+U, with the crystal's run, took 157 minutes on a machine with 60 CPU cores. For each point the relaxation's driver returned the following. Its force is the largest on a free atom, after the crystal's are taken off.

| Point | Energy (eV) | Work added back (eV) | Largest force (eV/Å) | Surface energy (J/m²) | Expected further fall (J/m²) | Electronic cycles |
| --- | --- | --- | --- | --- | --- | --- |
| 1 | −722.1171 | −0.1300 | 0.974 | 1.1559 | 0.0493 | 57 |
| 2 | −722.3213 | −0.1760 | 0.321 | 1.1156 | 0.0044 | 21 |
| 3 | −722.3550 | −0.1588 | 0.139 | 1.1129 | 0.0009 | 16 |

At the lowest point, γ = (E_slab + W − N e_crystal)/2A = (−722.3550 + (−0.1588) − 60 × (−12.15686))/(2 × 49.65) = 0.06946 eV/Å², or 1.113 J/m². PET-OMat gave 0.836. The largest force on a held atom is 0.77 eV/Å. The relaxation ends here, since a further step is expected to gain under 0.004 J/m².

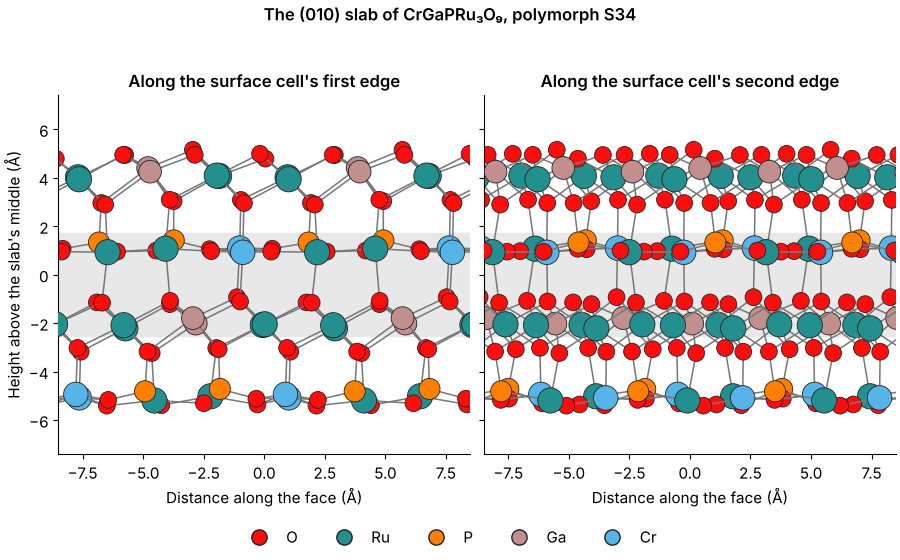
The (010) slab at its lowest point in DFT, seen edge on from two directions, with vacuum above and below. The grey band spans the atoms that were held where the crystal has them.

The crystal has a gap of 0.94 eV, but this slab has only 0.09 eV, from 1.455 to 1.548 eV. The vacuum levels of its two sides differ by 2.50 eV, so it is polar, and charge can cross it by an amount that depends on the thickness. PET-OMat has no long-range field and can't test that, so this γ is rough and has no error bar.

To test the mesh, the first point is run again on 6×4×1, with the crystal on 6×4×5. The crystal's energy and then the slab's:

```
  FREE ENERGIE OF THE ION-ELECTRON SYSTEM (eV)
  ---------------------------------------------------
  free  energy   TOTEN  =      -364.70634796 eV

  energy  without entropy=     -364.70634796  energy(sigma->0) =     -364.70634796

  FREE ENERGIE OF THE ION-ELECTRON SYSTEM (eV)
  ---------------------------------------------------
  free  energy   TOTEN  =      -722.11926532 eV

  energy  without entropy=     -722.11655349  energy(sigma->0) =     -722.11790940
```

With −0.1303 eV of work added back, they give 1.1560 J/m² against 1.1559, a change of +0.0001.

Once relaxed it has O outermost on top and O, Ru, Cr and P below. The atom that moved most is O 2, by 0.25 Å. The atoms are numbered in the order of VASP's output. In the table x and y lie in the face and z is the height above the slab's middle, all in Å. The move is from the atom's place in the crystal, and a positive outward move is away from the middle. Neighbours are counted out to the bonds' cutoffs.

| Atom | x | y | z | Move | Outward | Neighbours in the crystal, as cut and relaxed |
| --- | --- | --- | --- | --- | --- | --- |
| O 1 | 0.722 | 0.032 | −5.386 | 0.236 | +0.221 | 3, 3, 3 |
| O 2 | 1.191 | 6.437 | −5.405 | 0.245 | +0.243 | 3, 3, 3 |
| O 3 | 1.069 | 3.999 | −5.356 | 0.213 | +0.213 | 3, 3, 3 |
| O 4 | 3.031 | 1.786 | −5.305 | 0.200 | +0.186 | 3, 3, 3 |
| O 5 | 4.032 | 3.955 | −5.117 | 0.060 | +0.053 | 3, 3, 3 |
| O 6 | 3.929 | 6.495 | −5.166 | 0.125 | +0.122 | 3, 3, 3 |
| O 7 | 1.162 | 8.288 | −3.235 | 0.028 | +0.011 | 4, 4, 4 |
| O 8 | −0.296 | 5.357 | −3.179 | 0.013 | −0.007 | 4, 4, 4 |
| O 9 | 3.884 | 8.114 | −3.171 | 0.062 | +0.040 | 4, 4, 4 |
| O 10 | 4.019 | 2.398 | −3.074 | 0.063 | +0.026 | 4, 4, 4 |
| O 11 | 1.006 | 2.299 | −3.025 | 0.051 | −0.010 | 4, 4, 4 |
| O 12 | 2.513 | 5.222 | −3.020 | 0.008 | −0.004 | 4, 4, 4 |
| O 13 | 1.203 | 0.383 | −1.214 | held |  | 3, 3, 3 |
| O 14 | 4.047 | 6.240 | −1.154 | held |  | 4, 4, 4 |
| O 15 | 0.982 | 6.025 | −1.142 | held |  | 3, 3, 3 |
| O 16 | 2.534 | 3.283 | −1.105 | held |  | 4, 4, 4 |
| O 17 | 3.899 | 0.394 | −1.078 | held |  | 4, 4, 4 |
| O 18 | −0.336 | 3.157 | −0.926 | held |  | 4, 4, 4 |
| O 19 | 2.069 | 6.859 | 0.951 | held |  | 3, 3, 3 |
| O 20 | 4.004 | 4.567 | 0.953 | held |  | 3, 3, 3 |
| O 21 | 3.888 | 2.094 | 0.973 | held |  | 3, 3, 3 |
| O 22 | −1.435 | 8.477 | 0.997 | held |  | 3, 3, 3 |
| O 23 | 1.118 | 2.028 | 1.053 | held |  | 3, 3, 3 |
| O 24 | 1.037 | 4.613 | 1.072 | held |  | 3, 3, 3 |
| O 25 | 3.980 | 6.368 | 2.896 | 0.046 | +0.004 | 4, 4, 4 |
| O 26 | 2.517 | 3.443 | 2.960 | 0.031 | +0.030 | 4, 4, 4 |
| O 27 | 0.928 | 6.206 | 2.962 | 0.037 | −0.022 | 4, 4, 4 |
| O 28 | 1.181 | 0.541 | 3.036 | 0.063 | −0.032 | 4, 4, 4 |
| O 29 | 3.862 | 0.377 | 3.096 | 0.037 | +0.015 | 4, 4, 4 |
| O 30 | −0.424 | 3.315 | 3.088 | 0.030 | −0.004 | 4, 4, 4 |
| O 31 | 2.481 | 7.108 | 4.949 | 0.062 | +0.047 | 3, 3, 3 |
| O 32 | 1.077 | 4.331 | 4.791 | 0.181 | −0.171 | 4, 3, 3 |
| O 33 | 3.847 | 4.105 | 4.992 | 0.047 | +0.018 | 3, 3, 3 |
| O 34 | 5.372 | 1.412 | 4.947 | 0.070 | −0.063 | 4, 3, 3 |
| O 35 | −0.474 | 7.195 | 4.943 | 0.120 | −0.094 | 4, 3, 3 |
| O 36 | 2.489 | 1.335 | 5.158 | 0.083 | −0.031 | 4, 3, 3 |
| P 37 | 3.647 | 8.015 | −4.812 | 0.026 | +0.026 | 4, 4, 4 |
| P 38 | 4.324 | 2.448 | −4.715 | 0.019 | +0.019 | 4, 4, 4 |
| P 39 | 0.741 | 6.114 | 1.330 | held |  | 4, 4, 4 |
| P 40 | 1.413 | 0.546 | 1.419 | held |  | 4, 4, 4 |
| Cr 41 | −0.258 | 5.297 | −5.084 | 0.108 | −0.105 | 6, 5, 5 |
| Cr 42 | 2.485 | 5.157 | −4.941 | 0.081 | −0.075 | 6, 5, 5 |
| Cr 43 | 2.546 | 3.394 | 0.926 | held |  | 6, 6, 6 |
| Cr 44 | −0.396 | 3.268 | 1.101 | held |  | 6, 6, 6 |
| Ga 45 | 2.527 | 1.455 | −2.018 | held |  | 6, 6, 6 |
| Ga 46 | 5.444 | 1.336 | −1.790 | held |  | 6, 6, 6 |
| Ga 47 | 3.846 | 8.221 | 4.254 | 0.158 | +0.157 | 6, 6, 6 |
| Ga 48 | 1.022 | 8.140 | 4.405 | 0.094 | +0.080 | 6, 6, 6 |
| Ru 49 | 1.517 | 8.399 | −5.191 | 0.069 | +0.004 | 6, 5, 5 |
| Ru 50 | 0.708 | 2.059 | −5.019 | 0.084 | −0.021 | 6, 5, 5 |
| Ru 51 | −0.199 | 7.200 | −2.213 | held |  | 6, 6, 6 |
| Ru 52 | 2.343 | 7.128 | −2.085 | held |  | 6, 6, 6 |
| Ru 53 | 0.944 | 4.221 | −2.074 | held |  | 6, 6, 6 |
| Ru 54 | 4.120 | 4.300 | −2.047 | held |  | 6, 6, 6 |
| Ru 55 | 4.284 | 6.466 | 0.929 | held |  | 6, 6, 6 |
| Ru 56 | 3.600 | 0.210 | 1.076 | held |  | 6, 6, 6 |
| Ru 57 | 2.602 | 5.287 | 3.942 | 0.049 | +0.039 | 6, 6, 6 |
| Ru 58 | −0.574 | 5.246 | 4.021 | 0.020 | −0.009 | 6, 6, 6 |
| Ru 59 | 3.798 | 2.323 | 4.091 | 0.057 | +0.049 | 6, 6, 6 |
| Ru 60 | 1.165 | 2.416 | 4.080 | 0.048 | +0.010 | 6, 6, 6 |

These are the cut slab's bonds that have an atom within 2 Å of the outermost ones, with the same pairs of atoms after relaxing.

| Bond | Count | Mean and range as cut (Å) | Relaxed (Å) |
| --- | --- | --- | --- |
| Ga–O | 12 | 2.035 (1.87 to 2.29) | 2.058 (1.85 to 2.41) |
| Cr–O | 10 | 1.933 (1.87 to 2.00) | 1.921 (1.87 to 1.98) |
| P–O | 6 | 1.598 (1.55 to 1.67) | 1.606 (1.57 to 1.67) |
| Ru–O | 32 | 2.072 (1.91 to 2.26) | 2.069 (1.96 to 2.36) |
| P–Ru | 2 | 2.249 (2.24 to 2.26) | 2.188 (2.18 to 2.20) |

No surface stress is taken from this slab, since a held atom is under more than 0.5 eV/Å or has lost a neighbour.

#### The (001) face

The slab has 60 atoms in 2 repeats of the crystal, and as cut is 15.2 Å thick between its outermost atoms, with 14.4 Å of vacuum. Its surface cell is 5.738 by 7.000 Å at 66.2°, with an area of 36.74 Å², and its k-mesh is 5×4×1. The cut breaks 4 Ru–O bonds and 2 Ga–O bonds in each surface cell. For speed the projectors are applied in real space, here and in the crystal's run. Its two sides differ, so a dipole correction is applied, and the energy is the mean of the two. The 22 atoms nearest the middle are held.

The crystal itself is calculated first, in a cell with the same surface vectors and a 5×4×3 mesh, so that errors of the mesh cancel. VASP printed:

```
  FREE ENERGIE OF THE ION-ELECTRON SYSTEM (eV)
  ---------------------------------------------------
  free  energy   TOTEN  =      -364.70700357 eV

  energy  without entropy=     -364.70700357  energy(sigma->0) =     -364.70700357

 POSITION                                       TOTAL-FORCE (eV/Angst)
 -----------------------------------------------------------------------------------
      1.38884      2.57809      2.97577         0.031756     -0.079582     -0.295376
      7.01049      3.33010      5.33188        -0.071582      0.254919      0.201633
      4.28693      5.80708      6.24393         0.040819     -0.081265      0.027652
      5.61351      7.60504      4.88001         0.041589     -0.036028      0.060891
      8.48341      7.39721      4.81290        -0.034477     -0.042670      0.025589
      6.96182      5.86077      6.37102        -0.035168      0.147137      0.046487
      4.24010      3.42594      5.37097         0.000243      0.051719      0.059954
      4.15905      2.67755      2.89679        -0.003840     -0.009802     -0.070199
      7.13404      3.88600      0.64932        -0.011816      0.070952     -0.268691
      4.11055      8.27950      7.56348         0.004660     -0.053154      0.002363
      7.15186      8.15340      7.61472         0.008790      0.030543     -0.117166
      4.05224      4.02269      0.78009         0.005529     -0.083904      0.049908
      5.19187      1.89596      0.78768        -0.036674      0.029461      0.009337
      3.20596      4.02637      7.49337         0.041861      0.013798     -0.045215
      5.64597      4.79709      3.45734         0.011758      0.026941      0.093106
      6.93096      6.54831      2.20464        -0.045955      0.160773     -0.152595
      4.25858      6.47315      2.00328        -0.007783     -0.072671     -0.207438
      2.72766      4.99167      3.53517        -0.009683      0.044794      0.087411
      3.86299      2.47888      1.38666         0.240924     -0.005392     -0.073190
      4.53555      4.21522      6.67778        -0.335811      0.028226      0.045967
      5.66860      2.90028      4.10455         0.224801     -0.028683      0.001557
      2.72658      3.10393      4.17265        -0.186299     -0.113844      0.068190
      8.47564      7.06683      6.82914        -0.048857     -0.007632      0.105587
      5.65497      7.31979      6.87481         0.067927      0.002111      0.038884
      6.89352      6.19351      4.20386        -0.046253     -0.112162      0.058934
      5.74962      5.17700      1.40013         0.043127     -0.029172      0.029896
      2.55434      5.32063      1.43113         0.013619      0.037164     -0.011806
      4.33137      6.19634      4.12084         0.046699     -0.034531     -0.012993
      6.72246      3.98705      7.10109         0.354724     -0.201800     -0.314678
      1.66888      1.99194      1.16937        -0.304625      0.093753      0.556003
 -----------------------------------------------------------------------------------
    total drift:                               -0.001075     -0.000106      0.018321
```

Its 30 atoms have −364.7070 eV, or −12.15690 eV each, and its largest force is 0.641 eV/Å. Those leftover forces are taken off the slab's, and the work that they do is added back to its energy, so that only the face moves the atoms.

The slab's point 1:

```
       N       E                     dE             d eps       ncg     rms          rms(c)
DAV:   1    -0.795640717333E+03   -0.79564E+03   -0.12597E+02 26430   0.685E+01    0.667E+01
DAV:   2    -0.245303892507E+04   -0.16574E+04   -0.15969E+03 27435   0.273E+02    0.160E+02
DAV:   3    -0.760106754858E+03    0.16929E+04   -0.12886E+03 30195   0.173E+02    0.576E+01
DAV:   4    -0.721332152385E+03    0.38775E+02   -0.20340E+02 27300   0.436E+01    0.217E+01
DAV:   5    -0.723992121340E+03   -0.26600E+01   -0.35262E+01 27540   0.206E+01    0.161E+01
DAV:   6    -0.723787036526E+03    0.20508E+00   -0.61076E+00 28470   0.821E+00    0.130E+01
DAV:   7    -0.723531472498E+03    0.25556E+00   -0.19851E+00 28410   0.530E+00    0.114E+01
DAV:   8    -0.723156754933E+03    0.37472E+00   -0.10548E+00 28005   0.374E+00    0.914E+00
DAV:   9    -0.722913628452E+03    0.24313E+00   -0.41215E-01 28350   0.354E+00    0.778E+00
DAV:  10    -0.722522026997E+03    0.39160E+00   -0.49316E-01 27300   0.449E+00    0.569E+00
DAV:  11    -0.722262814167E+03    0.25921E+00   -0.46446E-01 28470   0.379E+00    0.416E+00
DAV:  12    -0.722020113635E+03    0.24270E+00   -0.19074E-01 28860   0.320E+00    0.292E+00
DAV:  13    -0.722000502743E+03    0.19611E-01   -0.23764E-01 26805   0.176E+00    0.301E+00
DAV:  14    -0.721945465986E+03    0.55037E-01   -0.43649E-02 27600   0.102E+00    0.336E+00
DAV:  15    -0.722066689771E+03   -0.12122E+00   -0.38278E-01 25590   0.126E+00    0.501E+00
DAV:  16    -0.722029615408E+03    0.37074E-01   -0.24790E-02 24855   0.520E-01    0.481E+00
DAV:  17    -0.722061770727E+03   -0.32155E-01   -0.55688E-03 28965   0.299E-01    0.489E+00
DAV:  18    -0.722027732878E+03    0.34038E-01   -0.39144E-03 26415   0.310E-01    0.487E+00
DAV:  19    -0.722215428712E+03   -0.18770E+00   -0.23355E-01 26010   0.275E+00    0.331E+00
DAV:  20    -0.722238116018E+03   -0.22687E-01   -0.92103E-02 28275   0.991E-01    0.285E+00
DAV:  21    -0.722238733234E+03   -0.61722E-03   -0.71191E-03 28980   0.502E-01    0.264E+00
DAV:  22    -0.722274705360E+03   -0.35972E-01   -0.11167E-01 26145   0.221E+00    0.114E+00
DAV:  23    -0.722295146106E+03   -0.20441E-01   -0.40482E-02 27195   0.741E-01    0.155E+00
DAV:  24    -0.722296477459E+03   -0.13314E-02   -0.66710E-03 26775   0.324E-01    0.168E+00
DAV:  25    -0.722285214233E+03    0.11263E-01   -0.28048E-02 26850   0.540E-01    0.102E+00
DAV:  26    -0.722285402644E+03   -0.18841E-03   -0.11326E-02 27300   0.408E-01    0.847E-01
DAV:  27    -0.722284706812E+03    0.69583E-03   -0.10310E-02 26955   0.426E-01    0.840E-01
DAV:  28    -0.722282505338E+03    0.22015E-02   -0.77624E-03 27885   0.398E-01    0.596E-01
DAV:  29    -0.722283135400E+03   -0.63006E-03   -0.28975E-03 27105   0.244E-01    0.604E-01
DAV:  30    -0.722284785215E+03   -0.16498E-02   -0.16377E-03 26385   0.231E-01    0.481E-01
DAV:  31    -0.722286867393E+03   -0.20822E-02   -0.34224E-03 25410   0.209E-01    0.391E-01
DAV:  32    -0.722289393571E+03   -0.25262E-02   -0.52580E-03 26520   0.246E-01    0.310E-01
DAV:  33    -0.722290873025E+03   -0.14795E-02   -0.37677E-03 26730   0.162E-01    0.224E-01
DAV:  34    -0.722292005108E+03   -0.11321E-02   -0.19886E-03 26685   0.111E-01    0.188E-01
DAV:  35    -0.722295205456E+03   -0.32003E-02   -0.67590E-03 25380   0.178E-01    0.123E-01
DAV:  36    -0.722296006976E+03   -0.80152E-03   -0.22675E-03 28185   0.131E-01    0.997E-02
DAV:  37    -0.722297529560E+03   -0.15226E-02   -0.49947E-03 26070   0.156E-01    0.955E-02
DAV:  38    -0.722297882355E+03   -0.35279E-03   -0.17037E-03 28050   0.135E-01    0.754E-02
DAV:  39    -0.722298195634E+03   -0.31328E-03   -0.37440E-04 26715   0.663E-02    0.428E-02
DAV:  40    -0.722298262242E+03   -0.66608E-04   -0.19406E-04 18600   0.663E-02    0.391E-02
DAV:  41    -0.722298422967E+03   -0.16072E-03   -0.92073E-05 17250   0.420E-02    0.322E-02
DAV:  42    -0.722298533465E+03   -0.11050E-03   -0.29125E-05 14325   0.333E-02    0.256E-02
DAV:  43    -0.722298687390E+03   -0.15392E-03   -0.52177E-05 14940   0.391E-02    0.147E-02
DAV:  44    -0.722298785270E+03   -0.97880E-04   -0.49721E-05 15345   0.343E-02    0.119E-02
DAV:  45    -0.722298906630E+03   -0.12136E-03   -0.47842E-05 15675   0.339E-02    0.171E-02
DAV:  46    -0.722298963615E+03   -0.56985E-04   -0.24841E-05 13620   0.302E-02    0.183E-02
DAV:  47    -0.722299017237E+03   -0.53622E-04   -0.28983E-05 14025   0.344E-02    0.171E-02
DAV:  48    -0.722299026218E+03   -0.89805E-05   -0.15215E-05 11580   0.294E-02
   1 F= -.72229903E+03 E0= -.72229683E+03  d E =-.439139E-02  mag=     8.0024

  FREE ENERGIE OF THE ION-ELECTRON SYSTEM (eV)
  ---------------------------------------------------
  free  energy   TOTEN  =      -722.29902622 eV

  energy  without entropy=     -722.29463482  energy(sigma->0) =     -722.29683052

 dipolmoment           0.000000      0.000000      0.342811 electrons x Angstroem

 POSITION                                       TOTAL-FORCE (eV/Angst)
 -----------------------------------------------------------------------------------
      7.15215      3.98209      7.24247        -0.158988      0.370599     -0.012957
      4.09372      4.15575      7.38176        -0.042449     -0.326258      0.153013
      5.11490      1.89761      7.12149        -0.160317      0.198928      0.467339
      1.43208      0.14327      8.58216        -0.032391     -0.171854     -0.359515
      4.13235      0.17898      8.85781        -0.081755      0.303185     -0.381421
      4.16226      2.67999      9.39533         0.087502      0.051123     -0.005327
      1.39364      2.63347      9.46139         0.072154     -0.253625     -0.429601
      5.62515      4.84076     10.05118         0.017761     -0.017725     -0.343335
      2.75680      5.01986     10.14256        -0.074021      0.084441     -0.141101
      5.65836      1.02328     11.38636        -0.045234     -0.128243     -0.142141
      2.78370      1.22637     11.45324         0.104664     -0.104018     -0.135351
      7.01049      3.33010     11.89256         0.059505      0.092252     -0.788492
      4.24010      3.42594     11.93164        -0.002055     -0.100923     -0.529656
      4.28693      5.80708     12.80461         0.011241      0.066428     -0.131707
      6.96182      5.86077     12.93170        -0.014726      0.229062      0.151996
      3.20596      4.02637     14.05405         0.111914      0.017978     -0.320629
      1.28394      1.87562     14.12416        -0.000766      0.004453     -0.188421
      4.32525      1.74952     14.17540        -0.000393      0.036313     -0.349431
      0.08885      0.04839     15.47404        -0.022194      0.101925     -0.398447
      2.74466      0.18508     15.60481         0.028595     -0.097481     -0.071906
      6.71089      4.46223     15.61240         0.012513     -0.027730     -0.232104
      2.95099      2.63554     16.82800        -0.004028     -0.115602     -0.326021
      5.62337      2.71070     17.02936        -0.041002      0.053372     -0.134328
      5.67807      5.24382     17.72151        -0.017302     -0.026879     -0.137299
      2.90786      5.14436     17.80049        -0.016628      0.026810     -0.098309
      4.33676      0.94152     18.28267         0.015464      0.077440      0.013719
      1.42676      1.13896     18.35961        -0.041397      0.095549      0.006996
      7.17889      3.54262     19.58903        -0.054235      0.016036      0.004186
      4.31622      3.74704     19.66837         0.029255      0.029022      0.045187
      2.78595      5.90410     20.17531        -0.042074      0.188626      0.208591
      5.75428      5.97869     20.25602        -0.154891     -0.025076     -0.124801
      3.01854      1.96184     21.05961        -0.000629      0.119105     -0.120239
      5.72454      1.92141     21.15052         0.049693      0.571831     -0.061769
      1.97681      0.29563     22.52679         0.227267     -0.109679     -0.577395
      2.79454      4.37736     22.26850        -0.039048     -0.152726      0.072382
      5.79528      4.12396     22.46232        -0.011496      0.045168      0.129117
      3.92473      2.57196      7.82264         0.275076     -0.165402     -0.519780
      4.53555      4.21522     13.23846        -0.440771     -0.126435      0.394170
      5.38201      5.04516     16.21137         0.107176      0.032716      0.265914
      3.18987      0.38163     21.59307        -0.026191      0.052217      0.747186
      5.66350      2.90953     10.63067         0.115175     -0.040118      0.205255
      2.73906      3.10031     10.69909        -0.110480     -0.126141      0.301425
      7.17668      5.46316     18.94899         0.172663     -0.013145      0.129842
      4.25332      5.66376     19.01358        -0.111940     -0.054237      0.228753
      5.64904      0.66296     13.38982        -0.025513      0.102931      0.687636
      2.82836      0.91591     13.43548         0.038621      0.161074      0.581576
      7.14936      3.30520     21.59151        -0.061945     -0.115787     -0.176075
      4.32376      3.53032     21.65859         0.014608     -0.034097     -0.165896
      1.61100      2.07121      7.63480        -0.280081      0.226236      1.009213
      5.80350      5.21818      8.03546        -0.316550      0.078224      0.315739
      2.54430      5.35170      8.10025         0.496491     -0.032132      0.095061
      4.32439      6.23367     10.69983         0.328278      0.071319      0.166518
      6.90248      6.21804     10.81111        -0.275454     -0.168272      0.107350
      6.72246      3.98705     13.66177         0.364230     -0.253582     -0.019609
      3.18790      4.55821     15.99409        -0.250183      0.091052      0.899800
      4.44203      1.33939     16.22485         0.005611     -0.090650      0.182128
      1.24675      1.48302     16.25585         0.072488      0.013810      0.178374
      3.03613      2.34317     18.94500         0.028401     -0.074597      0.105218
      5.59197      2.32504     19.03008         0.016915     -0.036890     -0.035100
      5.52490      0.12407     21.95032         0.093868     -0.619919     -0.395523
 -----------------------------------------------------------------------------------
    total drift:                               -0.005583     -0.012251      0.009003
```

The slab's point 2, which is its lowest:

```
       N       E                     dE             d eps       ncg     rms          rms(c)
DAV:   1    -0.706025512452E+03   -0.70603E+03   -0.14016E+03 19095   0.144E+02    0.791E+00
DAV:   2    -0.722024736835E+03   -0.15999E+02   -0.15275E+02 28560   0.641E+01    0.410E+00
DAV:   3    -0.722423776579E+03   -0.39904E+00   -0.52644E+00 27375   0.909E+00    0.368E+00
DAV:   4    -0.722375952668E+03    0.47824E-01   -0.53273E-01 29595   0.339E+00    0.286E+00
DAV:   5    -0.722313875685E+03    0.62077E-01   -0.30092E-01 29040   0.246E+00    0.183E+00
DAV:   6    -0.722320832897E+03   -0.69572E-02   -0.81283E-02 26505   0.130E+00    0.148E+00
DAV:   7    -0.722331154940E+03   -0.10322E-01   -0.12442E-01 28740   0.169E+00    0.189E+00
DAV:   8    -0.722316757129E+03    0.14398E-01   -0.77175E-02 27360   0.157E+00    0.539E-01
DAV:   9    -0.722320714182E+03   -0.39571E-02   -0.14237E-02 25530   0.498E-01    0.391E-01
DAV:  10    -0.722320947005E+03   -0.23282E-03   -0.37199E-03 29520   0.242E-01    0.306E-01
DAV:  11    -0.722321376946E+03   -0.42994E-03   -0.13356E-03 27255   0.149E-01    0.196E-01
DAV:  12    -0.722321692327E+03   -0.31538E-03   -0.78011E-04 28245   0.143E-01    0.125E-01
DAV:  13    -0.722321996256E+03   -0.30393E-03   -0.66298E-04 26415   0.874E-02    0.719E-02
DAV:  14    -0.722322076530E+03   -0.80274E-04   -0.18485E-04 22050   0.658E-02    0.379E-02
DAV:  15    -0.722322274008E+03   -0.19748E-03   -0.23390E-04 23970   0.460E-02    0.416E-02
DAV:  16    -0.722322371561E+03   -0.97554E-04   -0.78189E-05 18345   0.377E-02    0.292E-02
DAV:  17    -0.722322463620E+03   -0.92059E-04   -0.57912E-05 15780   0.291E-02    0.196E-02
DAV:  18    -0.722322686988E+03   -0.22337E-03   -0.31651E-04 23700   0.471E-02    0.145E-02
DAV:  19    -0.722322771484E+03   -0.84496E-04   -0.13853E-04 19830   0.315E-02    0.164E-02
DAV:  20    -0.722322806428E+03   -0.34944E-04   -0.41075E-05 15675   0.266E-02    0.107E-02
DAV:  21    -0.722322813081E+03   -0.66527E-05   -0.13161E-05 12570   0.254E-02
   1 F= -.72232281E+03 E0= -.72232094E+03  d E =-.374053E-02  mag=     7.9998

  FREE ENERGIE OF THE ION-ELECTRON SYSTEM (eV)
  ---------------------------------------------------
  free  energy   TOTEN  =      -722.32281308 eV

  energy  without entropy=     -722.31907255  energy(sigma->0) =     -722.32094281

 dipolmoment           0.000000      0.000000      0.388073 electrons x Angstroem

 POSITION                                       TOTAL-FORCE (eV/Angst)
 -----------------------------------------------------------------------------------
      7.12906      3.99618      7.31737         0.037947     -0.066665     -0.403807
      4.07434      4.13328      7.39595         0.002126      0.018958      0.104806
      5.15105      1.91091      7.20959        -0.057091      0.015020     -0.022731
      1.41846      0.14065      8.57526        -0.007572     -0.132963     -0.161761
      4.11281      0.20631      8.84075        -0.001570      0.059675     -0.061479
      4.15769      2.69659      9.42058        -0.011898     -0.037003     -0.065397
      1.39939      2.57138      9.50792         0.036687      0.030292     -0.307352
      5.62448      4.83272     10.02176        -0.007997      0.114975      0.108556
      2.74595      5.02323     10.12957         0.008522      0.082712      0.105395
      5.65442      1.00689     11.37476        -0.032242      0.012553      0.056470
      2.79208      1.22167     11.44771         0.021007     -0.024573      0.068405
      7.01049      3.33010     11.89256        -0.013121      0.126936     -0.551486
      4.24010      3.42594     11.93164         0.029657     -0.009146     -0.359434
      4.28693      5.80708     12.80461         0.037359      0.049743     -0.122407
      6.96182      5.86077     12.93170        -0.041432      0.181398      0.109320
      3.20596      4.02637     14.05405         0.114324      0.013426     -0.354113
      1.28394      1.87562     14.12416         0.002176     -0.009964     -0.218081
      4.32525      1.74952     14.17540         0.006789      0.038759     -0.368628
      0.08885      0.04839     15.47404        -0.021463      0.104934     -0.402392
      2.74466      0.18508     15.60481         0.029764     -0.098477     -0.072672
      6.71089      4.46223     15.61240         0.016768     -0.021370     -0.235850
      2.95099      2.63554     16.82800        -0.013077     -0.086641     -0.332725
      5.62337      2.71070     17.02936        -0.076286      0.135242     -0.376203
      5.67807      5.24382     17.72151        -0.041379      0.016357     -0.170838
      2.90786      5.14436     17.80049         0.123622      0.065851     -0.141488
      4.33439      0.94847     18.27787         0.048088      0.046023      0.117139
      1.42346      1.14688     18.35112        -0.030075      0.040453      0.128630
      7.16733      3.55559     19.58041        -0.024656     -0.063770      0.025954
      4.31697      3.75705     19.66803         0.059480     -0.078894      0.111701
      2.79191      5.84364     20.17419        -0.129023      0.372850      0.286604
      5.77250      5.97379     20.24260         0.050292      0.061399      0.102165
      3.02994      1.97726     21.05284         0.116193     -0.110746      0.114898
      5.77845      1.88625     21.04077        -0.006532      0.041587      0.272469
      2.00919      0.21811     22.46120        -0.017264      0.059826      0.023780
      2.68818      4.37369     22.28295         0.013053      0.024013     -0.005974
      5.69190      3.92396     22.59144         0.038391      0.085402     -0.173032
      3.91884      2.55904      7.84556         0.214356      0.000396      0.015282
      4.53555      4.21522     13.23846        -0.410680     -0.089175      0.493206
      5.38201      5.04516     16.21137         0.097401      0.017155      0.246319
      3.23504      0.39132     21.58399        -0.601313      0.036521     -0.142150
      5.65840      2.90118     10.64576         0.224693     -0.085537     -0.027928
      2.74092      3.10284     10.71755        -0.188284     -0.157781      0.034117
      7.17727      5.46862     18.94326         0.205981     -0.087053     -0.085491
      4.25978      5.67538     19.01550        -0.151530     -0.149874     -0.027994
      5.64904      0.66296     13.38982        -0.053868      0.066086      0.638797
      2.82836      0.91591     13.43548         0.064785      0.133380      0.581380
      7.06492      3.29587     21.57518        -0.134798     -0.123972      0.121016
      4.22891      3.56915     21.65209         0.043547     -0.051213      0.073422
      1.59843      2.08054      7.68091        -0.316337      0.144991      0.465396
      5.77345      5.23323      8.04702         0.180509     -0.068081      0.104206
      2.55101      5.36049      8.11762        -0.136371      0.077057     -0.027056
      4.33418      6.23251     10.70361        -0.128784     -0.074621     -0.056025
      6.88908      6.21309     10.80085         0.104746     -0.135853      0.060020
      6.72246      3.98705     13.66177         0.348024     -0.226342      0.012169
      3.18790      4.55821     15.99409        -0.238948      0.101189      0.919310
      4.44203      1.33939     16.22485        -0.025125     -0.062691      0.137681
      1.24675      1.48302     16.25585         0.079971      0.034036      0.087395
      3.03211      2.35024     18.94608         0.094010     -0.020552     -0.069078
      5.59411      2.33248     19.02111        -0.112069     -0.095263     -0.146585
      5.48937      0.11660     21.92077         0.580520     -0.240971     -0.235852
 -----------------------------------------------------------------------------------
    total drift:                               -0.017987      0.002779      0.002080

 magnetization (x)

# of ion       s       p       d       f       tot
--------------------------------------------------
    1       -0.001  -0.018  -0.000   0.000  -0.019
    2        0.001   0.004   0.000   0.000   0.004
    3       -0.001   0.001  -0.000   0.000   0.001
    4        0.000  -0.013  -0.000   0.000  -0.013
    5        0.000  -0.009  -0.000   0.000  -0.008
    6        0.001   0.020   0.005   0.000   0.026
    7       -0.002  -0.056   0.005   0.000  -0.052
    8       -0.001  -0.023   0.002   0.000  -0.023
    9       -0.001  -0.017   0.002   0.000  -0.016
   10       -0.001  -0.014   0.002   0.000  -0.013
   11       -0.001  -0.016   0.002   0.000  -0.015
   12       -0.002  -0.050   0.004   0.000  -0.048
   13        0.001   0.010   0.005   0.000   0.016
   14        0.000   0.002   0.000   0.000   0.002
   15       -0.000  -0.014  -0.001   0.000  -0.015
   16       -0.001  -0.029  -0.001   0.000  -0.031
   17        0.000  -0.000  -0.000   0.000   0.000
   18        0.000  -0.005   0.000   0.000  -0.005
   19       -0.000  -0.012  -0.001   0.000  -0.013
   20        0.001   0.004   0.000   0.000   0.005
   21       -0.001  -0.045  -0.001   0.000  -0.048
   22        0.000  -0.006  -0.001   0.000  -0.007
   23       -0.000  -0.017  -0.000   0.000  -0.017
   24        0.000   0.015   0.006   0.000   0.021
   25       -0.003  -0.080   0.005   0.000  -0.078
   26       -0.001  -0.020   0.002   0.000  -0.019
   27       -0.001  -0.019   0.002   0.000  -0.018
   28       -0.001  -0.011   0.002   0.000  -0.010
   29       -0.001  -0.017   0.001   0.000  -0.016
   30       -0.002  -0.036   0.006   0.000  -0.032
   31        0.001   0.013   0.005   0.000   0.019
   32        0.001   0.003   0.000   0.000   0.004
   33       -0.002  -0.067  -0.001   0.000  -0.070
   34        0.000   0.006  -0.000   0.000   0.006
   35        0.000  -0.013  -0.000   0.000  -0.013
   36       -0.000  -0.013   0.000   0.000  -0.013
   37        0.004   0.006   0.000   0.000   0.010
   38        0.005   0.008   0.000   0.000   0.013
   39        0.005   0.008   0.000   0.000   0.013
   40        0.005   0.008   0.000   0.000   0.013
   41        0.011   0.015   2.660   0.001   2.686
   42        0.011   0.015   2.651   0.001   2.678
   43        0.011   0.015   2.649   0.001   2.676
   44        0.011   0.015   2.656   0.001   2.683
   45       -0.001  -0.000  -0.000   0.000  -0.001
   46        0.000   0.000  -0.000   0.000   0.000
   47        0.003   0.001  -0.000   0.000   0.003
   48        0.001  -0.000  -0.000   0.000   0.001
   49       -0.002  -0.003  -0.625  -0.000  -0.630
   50       -0.001  -0.001   0.010  -0.000   0.007
   51       -0.003  -0.001   0.021  -0.000   0.017
   52        0.001   0.000   0.003  -0.000   0.004
   53        0.001  -0.000   0.010   0.000   0.010
   54       -0.003   0.000  -0.744   0.000  -0.746
   55       -0.003  -0.001  -0.730   0.000  -0.733
   56       -0.001  -0.000  -0.023  -0.000  -0.024
   57       -0.000  -0.000   0.018  -0.000   0.017
   58        0.001   0.001   0.045  -0.000   0.047
   59       -0.000  -0.000  -0.116   0.000  -0.116
   60       -0.002  -0.002  -0.736  -0.000  -0.740
--------------------------------------------------
tot          0.036  -0.454   7.796   0.002   7.380
```

The slab's point 3:

```
       N       E                     dE             d eps       ncg     rms          rms(c)
DAV:   1    -0.704463569757E+03   -0.70446E+03   -0.17633E+03 19530   0.147E+02    0.102E+01
DAV:   2    -0.721863340314E+03   -0.17400E+02   -0.16811E+02 28545   0.592E+01    0.516E+00
DAV:   3    -0.722596828588E+03   -0.73349E+00   -0.95287E+00 28800   0.118E+01    0.466E+00
DAV:   4    -0.722493520181E+03    0.10331E+00   -0.84573E-01 29805   0.408E+00    0.353E+00
DAV:   5    -0.722369091976E+03    0.12443E+00   -0.31586E-01 28575   0.409E+00    0.207E+00
DAV:   6    -0.722391520600E+03   -0.22429E-01   -0.29413E-01 28440   0.209E+00    0.202E+00
DAV:   7    -0.722381858211E+03    0.96624E-02   -0.96226E-02 27480   0.148E+00    0.137E+00
DAV:   8    -0.722387880374E+03   -0.60222E-02   -0.38304E-02 25140   0.815E-01    0.994E-01
DAV:   9    -0.722389065864E+03   -0.11855E-02   -0.38464E-02 27660   0.122E+00    0.609E-01
DAV:  10    -0.722388782297E+03    0.28357E-03   -0.97211E-03 25815   0.422E-01    0.429E-01
DAV:  11    -0.722388682552E+03    0.99745E-04   -0.21858E-03 29445   0.259E-01    0.279E-01
DAV:  12    -0.722388913641E+03   -0.23109E-03   -0.14036E-03 27195   0.136E-01    0.177E-01
DAV:  13    -0.722389086698E+03   -0.17306E-03   -0.54211E-04 28440   0.115E-01    0.737E-02
DAV:  14    -0.722389340846E+03   -0.25415E-03   -0.30251E-04 25800   0.718E-02    0.599E-02
DAV:  15    -0.722389528865E+03   -0.18802E-03   -0.77252E-05 17805   0.487E-02    0.307E-02
DAV:  16    -0.722389826082E+03   -0.29722E-03   -0.84422E-05 18195   0.624E-02    0.526E-02
DAV:  17    -0.722389921616E+03   -0.95534E-04   -0.27933E-05 13710   0.395E-02    0.348E-02
DAV:  18    -0.722390191786E+03   -0.27017E-03   -0.86686E-05 17400   0.344E-02    0.234E-02
DAV:  19    -0.722390369842E+03   -0.17806E-03   -0.29888E-05 13920   0.315E-02    0.235E-02
DAV:  20    -0.722390564125E+03   -0.19428E-03   -0.63545E-05 17220   0.322E-02    0.129E-02
DAV:  21    -0.722390636145E+03   -0.72020E-04   -0.13621E-05 12375   0.268E-02    0.134E-02
DAV:  22    -0.722390767286E+03   -0.13114E-03   -0.25122E-05 13590   0.293E-02    0.429E-03
DAV:  23    -0.722390793773E+03   -0.26486E-04   -0.10678E-05 11895   0.295E-02    0.416E-03
DAV:  24    -0.722390832487E+03   -0.38714E-04   -0.84360E-06 12180   0.249E-02    0.263E-03
DAV:  25    -0.722390854538E+03   -0.22051E-04   -0.92544E-06 11880   0.250E-02    0.251E-03
DAV:  26    -0.722390863551E+03   -0.90137E-05   -0.64846E-06 12030   0.218E-02
   1 F= -.72239086E+03 E0= -.72238890E+03  d E =-.393480E-02  mag=     8.0396

  FREE ENERGIE OF THE ION-ELECTRON SYSTEM (eV)
  ---------------------------------------------------
  free  energy   TOTEN  =      -722.39086355 eV

  energy  without entropy=     -722.38692875  energy(sigma->0) =     -722.38889615

 dipolmoment           0.000000      0.000000      0.359503 electrons x Angstroem
```

The slab's point 4:

```
       N       E                     dE             d eps       ncg     rms          rms(c)
DAV:   1    -0.681669955227E+03   -0.68167E+03   -0.39615E+03 19410   0.212E+02    0.165E+01
DAV:   2    -0.729187402422E+03   -0.47517E+02   -0.47831E+02 28905   0.973E+01    0.253E+01
DAV:   3    -0.722072474315E+03    0.71149E+01   -0.10377E+02 28290   0.362E+01    0.918E+00
DAV:   4    -0.722540712865E+03   -0.46824E+00   -0.53947E+00 28155   0.101E+01    0.690E+00
DAV:   5    -0.722466892389E+03    0.73820E-01   -0.95774E-01 29220   0.406E+00    0.559E+00
DAV:   6    -0.722336949320E+03    0.12994E+00   -0.49283E-01 28395   0.336E+00    0.366E+00
DAV:   7    -0.722294549505E+03    0.42400E-01   -0.48476E-01 28275   0.300E+00    0.208E+00
DAV:   8    -0.722279927281E+03    0.14622E-01   -0.19835E-01 29175   0.259E+00    0.114E+00
DAV:   9    -0.722261125269E+03    0.18802E-01   -0.54309E-02 28740   0.182E+00    0.836E-01
DAV:  10    -0.722266545097E+03   -0.54198E-02   -0.41242E-02 28995   0.161E+00    0.174E+00
DAV:  11    -0.722259657058E+03    0.68880E-02   -0.27244E-02 24600   0.610E-01    0.132E+00
DAV:  12    -0.722263716697E+03   -0.40596E-02   -0.39892E-03 29295   0.252E-01    0.140E+00
DAV:  13    -0.722263230153E+03    0.48654E-03   -0.90778E-04 27165   0.105E-01    0.140E+00
DAV:  14    -0.722257012202E+03    0.62180E-02   -0.69408E-03 25335   0.620E-01    0.591E-01
DAV:  15    -0.722259448856E+03   -0.24367E-02   -0.67083E-03 26685   0.373E-01    0.424E-01
DAV:  16    -0.722260827630E+03   -0.13788E-02   -0.53527E-03 26790   0.483E-01    0.429E-01
DAV:  17    -0.722260893506E+03   -0.65876E-04   -0.31845E-03 28125   0.315E-01    0.262E-01
DAV:  18    -0.722260590881E+03    0.30263E-03   -0.11047E-03 26010   0.165E-01    0.158E-01
DAV:  19    -0.722260724544E+03   -0.13366E-03   -0.82748E-04 27465   0.105E-01    0.131E-01
DAV:  20    -0.722260567273E+03    0.15727E-03   -0.13265E-04 19605   0.622E-02    0.122E-01
DAV:  21    -0.722260373936E+03    0.19334E-03   -0.40820E-04 26010   0.622E-02    0.622E-02
DAV:  22    -0.722260424024E+03   -0.50087E-04   -0.94606E-05 19980   0.339E-02    0.453E-02
DAV:  23    -0.722260500317E+03   -0.76293E-04   -0.22230E-05 12900   0.261E-02    0.406E-02
DAV:  24    -0.722260597575E+03   -0.97259E-04   -0.24362E-04 23205   0.487E-02    0.268E-02
DAV:  25    -0.722260638073E+03   -0.40497E-04   -0.30919E-05 14280   0.269E-02    0.258E-02
DAV:  26    -0.722260700746E+03   -0.62673E-04   -0.55295E-05 15495   0.337E-02    0.231E-02
DAV:  27    -0.722260731694E+03   -0.30948E-04   -0.21377E-05 12585   0.267E-02    0.177E-02
DAV:  28    -0.722260749501E+03   -0.17807E-04   -0.30990E-05 13365   0.275E-02
   1 F= -.72226075E+03 E0= -.72225845E+03  d E =-.459124E-02  mag=     8.1130

  FREE ENERGIE OF THE ION-ELECTRON SYSTEM (eV)
  ---------------------------------------------------
  free  energy   TOTEN  =      -722.26074950 eV

  energy  without entropy=     -722.25615826  energy(sigma->0) =     -722.25845388

 dipolmoment           0.000000      0.000000      0.389093 electrons x Angstroem
```

The slab's point 5:

```
       N       E                     dE             d eps       ncg     rms          rms(c)
DAV:   1    -0.677463463442E+03   -0.67746E+03   -0.43413E+03 19110   0.223E+02    0.172E+01
DAV:   2    -0.725451360584E+03   -0.47988E+02   -0.48596E+02 29025   0.925E+01    0.196E+01
DAV:   3    -0.722222267446E+03    0.32291E+01   -0.59927E+01 28335   0.322E+01    0.786E+00
DAV:   4    -0.722577521334E+03   -0.35525E+00   -0.51418E+00 28680   0.909E+00    0.637E+00
DAV:   5    -0.722532676034E+03    0.44845E-01   -0.79568E-01 28290   0.362E+00    0.537E+00
DAV:   6    -0.722445729526E+03    0.86947E-01   -0.31711E-01 29235   0.269E+00    0.374E+00
DAV:   7    -0.722380816250E+03    0.64913E-01   -0.50322E-01 27930   0.365E+00    0.171E+00
DAV:   8    -0.722377524304E+03    0.32919E-02   -0.22551E-01 28545   0.246E+00    0.117E+00
DAV:   9    -0.722371843042E+03    0.56813E-02   -0.68812E-02 27810   0.151E+00    0.978E-01
DAV:  10    -0.722372402289E+03   -0.55925E-03   -0.21046E-02 28395   0.796E-01    0.736E-01
DAV:  11    -0.722371856216E+03    0.54607E-03   -0.65685E-03 27930   0.369E-01    0.583E-01
DAV:  12    -0.722372663293E+03   -0.80708E-03   -0.11456E-02 27105   0.614E-01    0.306E-01
DAV:  13    -0.722373050558E+03   -0.38726E-03   -0.54752E-03 28350   0.287E-01    0.251E-01
DAV:  14    -0.722373009605E+03    0.40952E-04   -0.13203E-03 27960   0.181E-01    0.190E-01
DAV:  15    -0.722373125196E+03   -0.11559E-03   -0.46345E-04 28950   0.793E-02    0.153E-01
DAV:  16    -0.722373277698E+03   -0.15250E-03   -0.92367E-05 18645   0.381E-02    0.130E-01
DAV:  17    -0.722373647071E+03   -0.36937E-03   -0.29123E-04 24630   0.756E-02    0.504E-02
DAV:  18    -0.722373836571E+03   -0.18950E-03   -0.10271E-04 19770   0.374E-02    0.462E-02
DAV:  19    -0.722374026904E+03   -0.19033E-03   -0.42493E-05 14790   0.313E-02    0.398E-02
DAV:  20    -0.722374460956E+03   -0.43405E-03   -0.25733E-04 22200   0.512E-02    0.283E-02
DAV:  21    -0.722374755414E+03   -0.29446E-03   -0.18382E-04 21480   0.504E-02    0.187E-02
DAV:  22    -0.722374846074E+03   -0.90660E-04   -0.31331E-05 14295   0.307E-02    0.153E-02
DAV:  23    -0.722375032480E+03   -0.18641E-03   -0.31398E-05 14565   0.314E-02    0.112E-02
DAV:  24    -0.722375125674E+03   -0.93194E-04   -0.27638E-05 14175   0.286E-02    0.105E-02
DAV:  25    -0.722375197261E+03   -0.71587E-04   -0.19563E-05 12960   0.315E-02    0.743E-03
DAV:  26    -0.722375243304E+03   -0.46043E-04   -0.16925E-05 12735   0.269E-02    0.602E-03
DAV:  27    -0.722375307072E+03   -0.63768E-04   -0.17227E-05 12705   0.296E-02    0.377E-03
DAV:  28    -0.722375335677E+03   -0.28605E-04   -0.13095E-05 11790   0.276E-02    0.289E-03
DAV:  29    -0.722375352013E+03   -0.16336E-04   -0.95443E-06 11550   0.271E-02
   1 F= -.72237535E+03 E0= -.72237370E+03  d E =-.329950E-02  mag=     8.2206

  FREE ENERGIE OF THE ION-ELECTRON SYSTEM (eV)
  ---------------------------------------------------
  free  energy   TOTEN  =      -722.37535201 eV

  energy  without entropy=     -722.37205251  energy(sigma->0) =     -722.37370226

 dipolmoment           0.000000      0.000000      0.361188 electrons x Angstroem
```

The whole job in r²SCAN+rVV10+U, with the crystal's run, took 299 minutes on a machine with 60 CPU cores. For each point the relaxation's driver returned the following. Its force is the largest on a free atom, after the crystal's are taken off.

| Point | Energy (eV) | Work added back (eV) | Largest force (eV/Å) | Surface energy (J/m²) | Expected further fall (J/m²) | Electronic cycles |
| --- | --- | --- | --- | --- | --- | --- |
| 1 | −722.2968 | 0.0168 | 0.770 | 1.5554 | 0.0352 | 48 |
| 2 | −722.3209 | −0.0396 | 0.329 | 1.5378 | 0.0211 | 21 |
| 3 | −722.3889 | 0.0428 | 0.454 | 1.5410 | 0.0313 | 26 |
| 4 | −722.2585 | −0.0615 | 0.600 | 1.5467 | 0.0351 | 28 |
| 5 | −722.3737 | 0.0407 | 0.674 | 1.5438 | 0.0386 | 29 |

At the lowest point, γ = (E_slab + W − N e_crystal)/2A = (−722.3209 + (−0.0396) − 60 × (−12.15690))/(2 × 36.74) = 0.09598 eV/Å², or 1.538 J/m². The later steps didn't lower it. PET-OMat gave 1.322. The largest force on a held atom is 0.96 eV/Å. The relaxation was stopped before it finished, and a further step is expected to gain 0.021 J/m², so this is an upper bound.

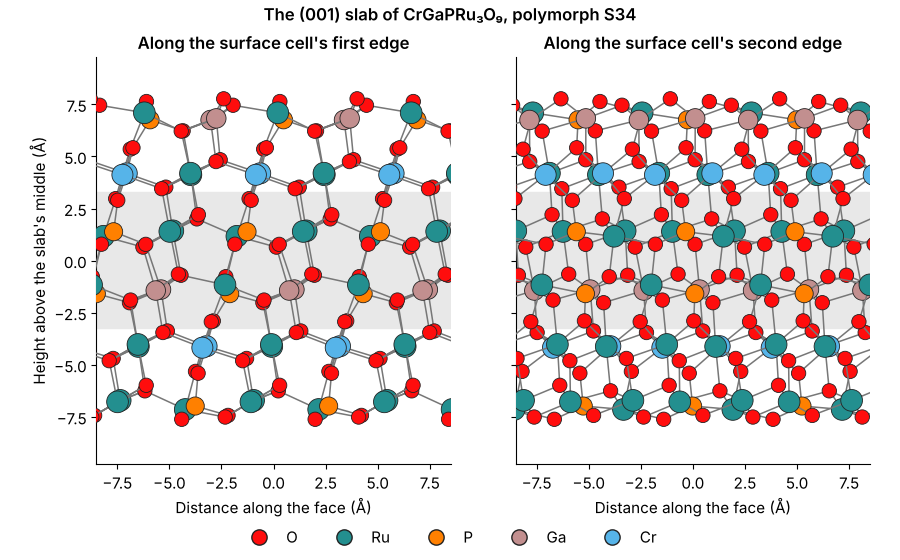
The (001) slab at its lowest point in DFT, seen edge on from two directions, with vacuum above and below. The grey band spans the atoms that were held where the crystal has them.

The crystal has a gap of 0.94 eV, but this slab has none. The vacuum levels of its two sides differ by 1.92 eV, so it is polar, and charge can cross it by an amount that depends on the thickness. PET-OMat has no long-range field and can't test that, so this γ is rough and has no error bar.

Once relaxed it has O outermost on top and O and Ru below. The atom that moved most is O 36, by 0.45 Å. The atoms are numbered in the order of VASP's output. In the table x and y lie in the face and z is the height above the slab's middle, all in Å. The move is from the atom's place in the crystal, and a positive outward move is away from the middle. Neighbours are counted out to the bonds' cutoffs.

| Atom | x | y | z | Move | Outward | Neighbours in the crystal, as cut and relaxed |
| --- | --- | --- | --- | --- | --- | --- |
| O 1 | 7.129 | 3.996 | −7.507 | 0.154 | −0.107 | 4, 3, 3 |
| O 2 | 4.074 | 4.133 | −7.429 | 0.126 | −0.055 | 4, 3, 3 |
| O 3 | 5.151 | 1.911 | −7.615 | 0.145 | +0.139 | 3, 2, 2 |
| O 4 | 1.418 | 0.141 | −6.249 | 0.074 | −0.011 | 4, 4, 4 |
| O 5 | 4.113 | 0.206 | −5.984 | 0.098 | −0.075 | 3, 3, 3 |
| O 6 | 4.158 | 2.697 | −5.404 | 0.042 | +0.037 | 3, 3, 3 |
| O 7 | 1.399 | 2.571 | −5.317 | 0.031 | +0.029 | 3, 3, 3 |
| O 8 | 5.624 | 4.833 | −4.803 | 0.042 | −0.004 | 4, 4, 4 |
| O 9 | 2.746 | 5.023 | −4.695 | 0.050 | −0.034 | 4, 4, 4 |
| O 10 | 5.654 | 1.007 | −3.450 | 0.014 | −0.001 | 4, 4, 4 |
| O 11 | 2.792 | 1.222 | −3.377 | 0.022 | −0.007 | 4, 4, 4 |
| O 12 | 7.010 | 3.330 | −2.932 | held |  | 3, 3, 3 |
| O 13 | 4.240 | 3.426 | −2.893 | held |  | 3, 3, 3 |
| O 14 | 4.287 | 5.807 | −2.020 | held |  | 4, 4, 4 |
| O 15 | 6.962 | 5.861 | −1.893 | held |  | 4, 4, 4 |
| O 16 | 3.206 | 4.026 | −0.771 | held |  | 3, 3, 3 |
| O 17 | 1.284 | 1.876 | −0.701 | held |  | 4, 4, 4 |
| O 18 | 4.325 | 1.750 | −0.649 | held |  | 3, 3, 3 |
| O 19 | 0.089 | 0.048 | 0.649 | held |  | 4, 4, 4 |
| O 20 | 2.745 | 0.185 | 0.780 | held |  | 4, 4, 4 |
| O 21 | 6.711 | 4.462 | 0.788 | held |  | 3, 3, 3 |
| O 22 | 2.951 | 2.636 | 2.003 | held |  | 4, 4, 4 |
| O 23 | 5.623 | 2.711 | 2.205 | held |  | 3, 3, 3 |
| O 24 | 5.678 | 5.244 | 2.897 | held |  | 3, 3, 3 |
| O 25 | 2.908 | 5.144 | 2.976 | held |  | 3, 3, 3 |
| O 26 | 4.334 | 0.948 | 3.453 | 0.012 | −0.004 | 4, 4, 4 |
| O 27 | 1.423 | 1.147 | 3.526 | 0.012 | −0.009 | 4, 4, 4 |
| O 28 | 7.167 | 3.556 | 4.756 | 0.058 | −0.057 | 4, 4, 4 |
| O 29 | 4.317 | 3.757 | 4.843 | 0.040 | −0.037 | 4, 4, 4 |
| O 30 | 2.792 | 5.844 | 5.349 | 0.056 | +0.018 | 3, 3, 3 |
| O 31 | 5.772 | 5.974 | 5.418 | 0.052 | +0.047 | 3, 3, 3 |
| O 32 | 3.030 | 1.977 | 6.228 | 0.054 | −0.016 | 4, 4, 4 |
| O 33 | 5.778 | 1.886 | 6.216 | 0.241 | −0.155 | 4, 4, 4 |
| O 34 | 2.009 | 0.218 | 7.636 | 0.183 | +0.143 | 3, 2, 2 |
| O 35 | 2.688 | 4.374 | 7.458 | 0.170 | −0.105 | 4, 3, 3 |
| O 36 | 5.692 | 3.924 | 7.767 | 0.447 | +0.152 | 3, 2, 2 |
| P 37 | 3.919 | 2.559 | −6.979 | 0.141 | +0.102 | 4, 4, 4 |
| P 38 | 4.536 | 4.215 | −1.586 | held |  | 4, 4, 4 |
| P 39 | 5.382 | 5.045 | 1.387 | held |  | 4, 4, 4 |
| P 40 | 3.235 | 0.391 | 6.759 | 0.083 | +0.081 | 4, 4, 4 |
| Cr 41 | 5.658 | 2.901 | −4.179 | 0.022 | +0.019 | 6, 6, 6 |
| Cr 42 | 2.741 | 3.103 | −4.107 | 0.021 | +0.016 | 6, 6, 6 |
| Cr 43 | 7.177 | 5.469 | 4.119 | 0.018 | +0.014 | 6, 6, 6 |
| Cr 44 | 4.260 | 5.675 | 4.191 | 0.024 | +0.018 | 6, 6, 6 |
| Ga 45 | 5.649 | 0.663 | −1.435 | held |  | 6, 6, 6 |
| Ga 46 | 2.828 | 0.916 | −1.389 | held |  | 6, 6, 6 |
| Ga 47 | 1.327 | 3.296 | 6.750 | 0.146 | −0.079 | 6, 5, 5 |
| Ga 48 | 4.229 | 3.569 | 6.827 | 0.154 | −0.047 | 6, 5, 5 |
| Ru 49 | 1.598 | 2.081 | −7.144 | 0.123 | +0.049 | 6, 5, 5 |
| Ru 50 | 5.773 | 5.233 | −6.778 | 0.106 | −0.086 | 6, 5, 5 |
| Ru 51 | 2.551 | 5.360 | −6.707 | 0.132 | −0.126 | 6, 5, 5 |
| Ru 52 | 4.334 | 6.233 | −4.121 | 0.042 | −0.022 | 6, 6, 6 |
| Ru 53 | 6.889 | 6.213 | −4.024 | 0.041 | −0.036 | 6, 6, 6 |
| Ru 54 | 6.722 | 3.987 | −1.163 | held |  | 6, 6, 6 |
| Ru 55 | 3.188 | 4.558 | 1.169 | held |  | 6, 6, 6 |
| Ru 56 | 4.442 | 1.339 | 1.400 | held |  | 6, 6, 6 |
| Ru 57 | 1.247 | 1.483 | 1.431 | held |  | 6, 6, 6 |
| Ru 58 | 3.032 | 2.350 | 4.121 | 0.012 | +0.001 | 6, 6, 6 |
| Ru 59 | 5.594 | 2.332 | 4.196 | 0.026 | −0.007 | 6, 6, 6 |
| Ru 60 | 5.489 | 0.117 | 7.096 | 0.082 | −0.005 | 6, 5, 5 |

These are the cut slab's bonds that have an atom within 2 Å of the outermost ones, with the same pairs of atoms after relaxing.

| Bond | Count | Mean and range as cut (Å) | Relaxed (Å) |
| --- | --- | --- | --- |
| Ga–O | 10 | 1.995 (1.87 to 2.13) | 1.997 (1.77 to 2.37) |
| P–O | 6 | 1.598 (1.55 to 1.67) | 1.596 (1.52 to 1.69) |
| Ru–O | 22 | 2.083 (1.91 to 2.26) | 2.062 (1.89 to 2.32) |
| P–Ru | 2 | 2.249 (2.24 to 2.26) | 2.335 (2.30 to 2.37) |

No surface stress is taken from this slab, since a held atom is under more than 0.5 eV/Å or has lost a neighbour.

#### The (111) face

The slab has 60 atoms in 2 repeats of the crystal, and as cut is 8.7 Å thick between its outermost atoms, with 14.4 Å of vacuum. Its surface cell is 7.034 by 9.205 Å at 108.7°, with an area of 61.33 Å², and its k-mesh is 4×3×1. The cut breaks 2 Cr–O bonds, 6 Ru–O bonds and 2 Ga–O bonds in each surface cell. For speed the projectors are applied in real space, here and in the crystal's run. Its two sides differ, so a dipole correction is applied, and the energy is the mean of the two. The 30 atoms nearest the middle are held.

The crystal itself is calculated first, in a cell with the same surface vectors and a 4×3×5 mesh, so that errors of the mesh cancel. VASP printed:

```
  FREE ENERGIE OF THE ION-ELECTRON SYSTEM (eV)
  ---------------------------------------------------
  free  energy   TOTEN  =      -364.70705773 eV

  energy  without entropy=     -364.70705773  energy(sigma->0) =     -364.70705773

 POSITION                                       TOTAL-FORCE (eV/Angst)
 -----------------------------------------------------------------------------------
      1.77226      7.37248      1.97073        -0.086190     -0.278643     -0.096985
     -1.57712      0.82161      2.91650         0.261825      0.177658      0.103094
      1.80489      2.14959      1.82858        -0.093851      0.024711      0.009858
      2.89271      0.23481      3.24386        -0.049515      0.048537      0.041542
      3.89022      1.03057      0.66643        -0.024487      0.038588     -0.037267
      0.74684      1.48695      4.19828         0.147047      0.034758      0.040800
     -0.34343      1.64974      0.57598         0.047337      0.051578      0.040675
      0.71643      6.48083      4.37497        -0.008157     -0.066087     -0.030021
      2.95978      4.99264      1.74891         0.070344     -0.258444     -0.065399
      4.12866      3.12546      3.06668        -0.048708      0.007576     -0.015693
      5.12965      3.97289      0.70693         0.022637     -0.115788     -0.016972
      1.98519      4.32808      4.13588        -0.079808      0.059729     -0.013129
     -0.42250      4.28512      4.28747         0.043600      0.015996     -0.018261
      0.63113      3.88232      0.59551        -0.002300     -0.056934      0.027052
     -2.62946      7.96581      1.71709         0.017870      0.080062      0.050859
     -1.56698      6.17469      3.11359         0.164296     -0.152841     -0.026200
     -0.52952      6.76903      0.71396        -0.063378     -0.182363     -0.099913
     -3.61901      7.19602      4.25096         0.045376      0.077703      0.036990
      0.65809      5.16152      3.56032        -0.105130     -0.139406      0.182258
      0.25284      2.69862      1.55698         0.163775      0.136660     -0.262376
      5.62135      0.10425      1.19885        -0.121361     -0.062735      0.184480
      4.64987     -0.66909      3.71274        -0.023696      0.133932     -0.184583
      3.59267      2.98751      1.17267         0.003491      0.115136     -0.017376
      2.61587      2.15119      3.80345        -0.016652      0.023190      0.066939
      1.07802     -0.59129      3.57923        -0.083472      0.081299     -0.066644
     -2.32650      5.93569      1.29995        -0.042847      0.022343      0.039509
     -3.24781      5.20857      3.55993         0.028155     -0.018709      0.025437
      2.14086      0.07296      1.34302        -0.049629     -0.026287      0.023015
     -0.85987      2.49550      3.48945        -0.327762     -0.374528      0.121404
      1.12276      5.65632      1.40679         0.211190      0.603307     -0.043095
 -----------------------------------------------------------------------------------
    total drift:                                0.004975      0.015578      0.003206
```

Its 30 atoms have −364.7071 eV, or −12.15690 eV each, and its largest force is 0.641 eV/Å. Those leftover forces are taken off the slab's, and the work that they do is added back to its energy, so that only the face moves the atoms.

The slab's point 1:

```
       N       E                     dE             d eps       ncg     rms          rms(c)
DAV:   1    -0.717261728568E+03   -0.71726E+03   -0.38974E-05  7380   0.354E-02    0.134E-01
DAV:   2    -0.717262364066E+03   -0.63550E-03   -0.61184E-04 14025   0.600E-02    0.991E-02
DAV:   3    -0.717262933834E+03   -0.56977E-03   -0.80203E-04 12150   0.503E-02    0.945E-02
DAV:   4    -0.717263215697E+03   -0.28186E-03   -0.33552E-04 13290   0.420E-02    0.928E-02
DAV:   5    -0.717264324584E+03   -0.11089E-02   -0.38634E-03 15375   0.918E-02    0.885E-02
DAV:   6    -0.717264451095E+03   -0.12651E-03   -0.36459E-04 15630   0.466E-02    0.863E-02
DAV:   7    -0.717265262876E+03   -0.81178E-03   -0.34203E-03 15600   0.105E-01    0.943E-02
DAV:   8    -0.717267201530E+03   -0.19387E-02   -0.15570E-02 16455   0.188E-01    0.965E-02
DAV:   9    -0.717266790953E+03    0.41058E-03   -0.10149E-03 15750   0.989E-02    0.775E-02
DAV:  10    -0.717267030658E+03   -0.23971E-03   -0.74915E-04 13440   0.499E-02    0.720E-02
DAV:  11    -0.717267852695E+03   -0.82204E-03   -0.61357E-03 15630   0.118E-01    0.611E-02
DAV:  12    -0.717267615547E+03    0.23715E-03   -0.38721E-04 14595   0.695E-02    0.513E-02
DAV:  13    -0.717267578333E+03    0.37213E-04   -0.56530E-05  9270   0.239E-02    0.480E-02
DAV:  14    -0.717267738224E+03   -0.15989E-03   -0.45139E-04 10785   0.426E-02    0.508E-02
DAV:  15    -0.717267718057E+03    0.20167E-04   -0.58887E-05  8970   0.357E-02    0.507E-02
DAV:  16    -0.717267566132E+03    0.15192E-03   -0.36046E-04  9990   0.404E-02    0.454E-02
DAV:  17    -0.717267389618E+03    0.17651E-03   -0.87348E-04 14595   0.530E-02    0.397E-02
DAV:  18    -0.717267393292E+03   -0.36734E-05   -0.92816E-05 10815   0.321E-02
   1 F= -.71726739E+03 E0= -.71726732E+03  d E =-.139492E-03  mag=     8.0029

  FREE ENERGIE OF THE ION-ELECTRON SYSTEM (eV)
  ---------------------------------------------------
  free  energy   TOTEN  =      -717.26739329 eV

  energy  without entropy=     -717.26725380  energy(sigma->0) =     -717.26732355

 dipolmoment           0.000000      0.000000     -0.376069 electrons x Angstroem

 POSITION                                       TOTAL-FORCE (eV/Angst)
 -----------------------------------------------------------------------------------
     -0.26750      1.57784      7.07097        -0.100539      0.070878      0.367894
      0.46207      3.92558      7.33455         0.024708     -0.459650     -0.159440
      3.87436      1.01208      7.35537         0.094245     -0.001309     -0.100105
      4.81905      4.22083      7.00634        -0.182914     -0.671552      0.217261
     -0.54594      6.77262      7.52741        -0.142169     -0.181137     -0.370194
     -2.61774      7.96979      8.30395         0.080914      0.075464      0.230890
      2.89258      5.04434      8.40623         0.348745     -0.233865      0.021121
      1.82977      2.15822      8.41550         0.016386     -0.148436      0.131701
      1.77506      7.38670      8.57671         0.028531      0.031116      0.025550
      5.45734      0.82161      9.55052         0.489943     -0.110050     -0.448497
      4.12866      3.12546      9.70070         0.307206      0.077977     -0.222296
     -1.56698      6.17469      9.74761        -0.346738      0.198068      0.024455
      2.89271      0.23481      9.87788         0.097852      0.143042      0.192945
      1.98519      4.32808     10.76990        -0.142782      0.005386      0.211281
      0.74684      1.48695     10.83230         0.285540      0.051159      0.180039
      3.41545      7.19602     10.88498        -0.086870     -0.011410      0.336123
     -0.42250      4.28512     10.92149         0.197911      0.141844     -0.344240
      0.71643      6.48083     11.00898        -0.040519      0.041492      0.281768
      1.36420      8.70379     12.16095         0.041924      0.171542      0.283203
      5.29125      2.21777     12.18048        -0.226510     -0.286206      0.740795
     -1.43661      8.08462     12.25140         0.097329      0.038879      0.193896
      2.75531      2.30833     12.29190         0.013029     -0.086497      0.336914
      4.13061      5.10447     12.29893        -0.033691     -0.173667      0.162017
      2.03066      6.30125     13.30206         0.075316      0.118160     -0.023534
      0.58545      3.32808     13.33388        -0.034632     -0.355268     -0.104975
      6.46501      0.48503     13.41354        -0.091872      0.026171     -0.075682
     -0.60207      5.70793     13.55569        -0.260600     -0.067940      0.550697
      0.12927      7.85217     14.54245         0.433832      0.390714      0.203922
      1.73714      1.41620     14.69223         0.033565      0.132468      0.182477
      3.12336      4.52849     14.68009        -0.132266     -0.044172     -0.207994
     -2.43238      7.27793     14.94688         0.023446      0.133669      0.179259
     -0.26437      2.59995     15.70505         0.102154     -0.195716      0.278052
      2.46230      8.50980     15.82618         0.307011      0.203193     -0.207239
      1.13067      5.50856     15.71039        -0.016741      0.111421      0.064359
      4.31581      2.58244     15.85208         0.035981     -0.060873      0.360640
     -1.51825      4.77281     16.18971         0.080394     -0.227750     -0.144667
      0.26188      2.60017      8.10213         0.000002      0.632684     -0.164957
      0.65809      5.16152     10.19434        -0.086944     -0.491784      0.414014
      4.91296      1.03406     13.14194         0.236988      0.417950     -0.968938
      5.44234      3.50675     15.31377        -0.193261      0.036428     -0.716131
      5.63428      0.14519      7.78921        -0.165585      0.211651      0.481867
      1.69737      8.04952     10.34676         0.260177     -0.037700     -1.188114
      0.29452      7.15830     12.78382        -0.521816      0.068091      0.722955
     -0.61662      6.29434     15.35413        -0.300096     -0.172590     -0.674361
      3.83770      2.87267      7.78293        -0.148608      0.402163     -0.107752
      2.61587      2.15119     10.43747        -0.279021      0.296512     -0.733844
      1.21834      1.32295     12.75764         0.092211     -0.118955     -0.209782
      0.04674      0.58034     15.33917        -0.068994     -0.111000     -0.577557
      4.69369      5.88216      7.96336         0.149349      0.054594      0.208151
      2.17968      0.04710      8.03310         0.321205      0.196952      0.284111
      1.01498      5.64552      8.10195         0.286785      0.754070      0.283980
      6.17458      2.49550     10.12347        -0.230428     -1.008787     -0.762422
      3.78665      5.20857     10.19395        -0.596745     -0.029491      0.008558
     -1.87448      8.12732     10.21325        -0.604883     -0.061679      0.027336
      2.33362      4.27113     12.88492         0.870595      0.226390     -0.565906
      3.84849      7.12702     12.92799         0.816333      0.032517     -0.243950
     -1.25157      3.99176     12.99175         0.373181      1.018265      1.073573
      3.87788      0.83776     15.03057        -0.684069     -0.527058      0.313625
      1.45188      3.54993     15.08372        -0.497925     -0.161233     -0.075022
      2.76520      6.48304     15.11818        -0.405567     -0.475136     -0.177831
 -----------------------------------------------------------------------------------
    total drift:                               -0.002832      0.015602     -0.014018
```

The slab's point 2:

```
       N       E                     dE             d eps       ncg     rms          rms(c)
DAV:   1    -0.698322499377E+03   -0.69832E+03   -0.13033E+03 13065   0.197E+02    0.963E+00
DAV:   2    -0.716658545798E+03   -0.18336E+02   -0.17365E+02 18000   0.642E+01    0.491E+00
DAV:   3    -0.717372250518E+03   -0.71370E+00   -0.63789E+00 18525   0.109E+01    0.392E+00
DAV:   4    -0.717424203041E+03   -0.51953E-01   -0.57766E-01 19185   0.385E+00    0.280E+00
DAV:   5    -0.717440773695E+03   -0.16571E-01   -0.14026E-01 17805   0.167E+00    0.150E+00
DAV:   6    -0.717462654901E+03   -0.21881E-01   -0.76413E-02 18255   0.120E+00    0.551E-01
DAV:   7    -0.717468342765E+03   -0.56879E-02   -0.16058E-02 17700   0.496E-01    0.369E-01
DAV:   8    -0.717469135379E+03   -0.79261E-03   -0.35373E-03 19155   0.286E-01    0.245E-01
DAV:   9    -0.717469607541E+03   -0.47216E-03   -0.15108E-03 18120   0.154E-01    0.149E-01
DAV:  10    -0.717470213571E+03   -0.60603E-03   -0.13598E-03 18600   0.123E-01    0.915E-02
DAV:  11    -0.717470508972E+03   -0.29540E-03   -0.54974E-04 17430   0.716E-02    0.796E-02
DAV:  12    -0.717470994048E+03   -0.48508E-03   -0.10405E-03 16275   0.807E-02    0.566E-02
DAV:  13    -0.717471203670E+03   -0.20962E-03   -0.46892E-04 15840   0.535E-02    0.541E-02
DAV:  14    -0.717471312946E+03   -0.10928E-03   -0.11989E-04 11190   0.306E-02    0.508E-02
DAV:  15    -0.717471678467E+03   -0.36552E-03   -0.76050E-04 15375   0.587E-02    0.486E-02
DAV:  16    -0.717472065193E+03   -0.38673E-03   -0.10554E-03 16485   0.622E-02    0.471E-02
DAV:  17    -0.717471817735E+03    0.24746E-03   -0.41223E-04 12600   0.543E-02    0.453E-02
DAV:  18    -0.717471438938E+03    0.37880E-03   -0.20393E-03 15330   0.806E-02    0.456E-02
DAV:  19    -0.717471222640E+03    0.21630E-03   -0.27897E-04 14895   0.398E-02    0.459E-02
DAV:  20    -0.717471410809E+03   -0.18817E-03   -0.39421E-04 10905   0.466E-02    0.483E-02
DAV:  21    -0.717471776165E+03   -0.36536E-03   -0.93250E-04 15900   0.564E-02    0.523E-02
DAV:  22    -0.717471176002E+03    0.60016E-03   -0.35244E-03 13560   0.114E-01    0.478E-02
DAV:  23    -0.717470654708E+03    0.52129E-03   -0.53713E-03 16560   0.126E-01    0.428E-02
DAV:  24    -0.717470692961E+03   -0.38253E-04   -0.84676E-04 14655   0.843E-02    0.532E-02
DAV:  25    -0.717470296624E+03    0.39634E-03   -0.21723E-03 14595   0.867E-02    0.501E-02
DAV:  26    -0.717470087363E+03    0.20926E-03   -0.15422E-03 17295   0.692E-02    0.481E-02
DAV:  27    -0.717469936556E+03    0.15081E-03   -0.35329E-03 16290   0.989E-02    0.362E-02
DAV:  28    -0.717469656277E+03    0.28028E-03   -0.59965E-03 16890   0.125E-01    0.444E-02
DAV:  29    -0.717469884505E+03   -0.22823E-03   -0.58162E-03 14490   0.159E-01    0.447E-02
DAV:  30    -0.717469661470E+03    0.22304E-03   -0.25515E-04 13590   0.522E-02    0.415E-02
DAV:  31    -0.717469748715E+03   -0.87246E-04   -0.19151E-04 10980   0.316E-02    0.439E-02
DAV:  32    -0.717469773203E+03   -0.24488E-04   -0.63192E-05 11265   0.225E-02    0.461E-02
DAV:  33    -0.717469902865E+03   -0.12966E-03   -0.21518E-04 10725   0.355E-02    0.374E-02
DAV:  34    -0.717469821932E+03    0.80933E-04   -0.68725E-04 10845   0.572E-02    0.298E-02
DAV:  35    -0.717469745683E+03    0.76248E-04   -0.20926E-04 13335   0.362E-02    0.302E-02
DAV:  36    -0.717469719945E+03    0.25738E-04   -0.19782E-05  7590   0.243E-02    0.308E-02
DAV:  37    -0.717469935284E+03   -0.21534E-03   -0.18334E-02 13050   0.215E-01    0.315E-02
DAV:  38    -0.717469162154E+03    0.77313E-03   -0.11350E-03 15495   0.113E-01    0.357E-02
DAV:  39    -0.717469127472E+03    0.34681E-04   -0.89308E-05 11310   0.327E-02    0.357E-02
DAV:  40    -0.717469126349E+03    0.11231E-05   -0.91831E-06  8160   0.203E-02
   1 F= -.71746913E+03 E0= -.71746911E+03  d E =-.285868E-04  mag=     8.0004

  FREE ENERGIE OF THE ION-ELECTRON SYSTEM (eV)
  ---------------------------------------------------
  free  energy   TOTEN  =      -717.46912635 eV

  energy  without entropy=     -717.46909776  energy(sigma->0) =     -717.46911206

 dipolmoment           0.000000      0.000000     -0.329543 electrons x Angstroem
```

The slab's point 3:

```
       N       E                     dE             d eps       ncg     rms          rms(c)
DAV:   1    -0.713478149937E+03   -0.71348E+03   -0.35964E+02 12345   0.899E+01    0.485E+00
DAV:   2    -0.717288074792E+03   -0.38099E+01   -0.36063E+01 17715   0.276E+01    0.230E+00
DAV:   3    -0.717442674183E+03   -0.15460E+00   -0.13570E+00 18435   0.471E+00    0.185E+00
DAV:   4    -0.717453883402E+03   -0.11209E-01   -0.12774E-01 18900   0.176E+00    0.119E+00
DAV:   5    -0.717459824189E+03   -0.59408E-02   -0.34015E-02 17625   0.724E-01    0.642E-01
DAV:   6    -0.717464982774E+03   -0.51586E-02   -0.13725E-02 18360   0.525E-01    0.247E-01
DAV:   7    -0.717465607934E+03   -0.62516E-03   -0.27704E-03 17850   0.211E-01    0.190E-01
DAV:   8    -0.717465749347E+03   -0.14141E-03   -0.81290E-04 19110   0.124E-01    0.133E-01
DAV:   9    -0.717465899005E+03   -0.14966E-03   -0.44900E-04 17565   0.775E-02    0.771E-02
DAV:  10    -0.717466038083E+03   -0.13908E-03   -0.34203E-04 16725   0.575E-02    0.448E-02
DAV:  11    -0.717466107829E+03   -0.69745E-04   -0.15956E-04 11820   0.466E-02    0.323E-02
DAV:  12    -0.717466175739E+03   -0.67911E-04   -0.13258E-04 11265   0.399E-02    0.263E-02
DAV:  13    -0.717466277277E+03   -0.10154E-03   -0.29742E-04 12810   0.452E-02    0.253E-02
DAV:  14    -0.717466269430E+03    0.78478E-05   -0.27306E-05  7515   0.330E-02
   1 F= -.71746627E+03 E0= -.71746625E+03  d E =-.356262E-04  mag=     8.0005

  FREE ENERGIE OF THE ION-ELECTRON SYSTEM (eV)
  ---------------------------------------------------
  free  energy   TOTEN  =      -717.46626943 eV

  energy  without entropy=     -717.46623380  energy(sigma->0) =     -717.46625162

 dipolmoment           0.000000      0.000000     -0.350314 electrons x Angstroem
```

The slab's point 4, which is its lowest:

```
       N       E                     dE             d eps       ncg     rms          rms(c)
DAV:   1    -0.715559922349E+03   -0.71556E+03   -0.18474E+02 12300   0.631E+01    0.347E+00
DAV:   2    -0.717404594207E+03   -0.18447E+01   -0.17298E+01 17760   0.188E+01    0.161E+00
DAV:   3    -0.717479629147E+03   -0.75035E-01   -0.66647E-01 18285   0.330E+00    0.130E+00
DAV:   4    -0.717486359288E+03   -0.67301E-02   -0.69020E-02 18915   0.127E+00    0.836E-01
DAV:   5    -0.717489454199E+03   -0.30949E-02   -0.16963E-02 17490   0.525E-01    0.444E-01
DAV:   6    -0.717492067680E+03   -0.26135E-02   -0.66531E-03 18690   0.362E-01    0.167E-01
DAV:   7    -0.717492500555E+03   -0.43288E-03   -0.12614E-03 17490   0.140E-01    0.120E-01
DAV:   8    -0.717492666688E+03   -0.16613E-03   -0.50229E-04 18870   0.899E-02    0.744E-02
DAV:   9    -0.717492787444E+03   -0.12076E-03   -0.27159E-04 15075   0.515E-02    0.486E-02
DAV:  10    -0.717492914027E+03   -0.12658E-03   -0.25943E-04 13635   0.436E-02    0.372E-02
DAV:  11    -0.717493016161E+03   -0.10213E-03   -0.24151E-04 12285   0.429E-02    0.337E-02
DAV:  12    -0.717493124582E+03   -0.10842E-03   -0.29615E-04 12930   0.398E-02    0.327E-02
DAV:  13    -0.717493142507E+03   -0.17925E-04   -0.38419E-05  8100   0.315E-02
   1 F= -.71749314E+03 E0= -.71749313E+03  d E =-.308657E-04  mag=     8.0004

  FREE ENERGIE OF THE ION-ELECTRON SYSTEM (eV)
  ---------------------------------------------------
  free  energy   TOTEN  =      -717.49314251 eV

  energy  without entropy=     -717.49311164  energy(sigma->0) =     -717.49312707

 dipolmoment           0.000000      0.000000     -0.341085 electrons x Angstroem

 POSITION                                       TOTAL-FORCE (eV/Angst)
 -----------------------------------------------------------------------------------
     -0.29063      1.61157      7.12159         0.070630      0.056281      0.029880
      0.54572      3.92136      7.30230        -0.037978      0.008257      0.048790
      3.87049      1.03189      7.36268        -0.045477      0.022015     -0.054225
      4.87782      4.14096      7.09421         0.003732     -0.025301     -0.052219
     -0.53087      6.77409      7.50007         0.006866     -0.119011     -0.031601
     -2.60138      7.98125      8.30728         0.026785      0.056221      0.035544
      2.92747      5.04543      8.39499        -0.000452     -0.239563     -0.005611
      1.83293      2.15576      8.45038        -0.061564      0.054396     -0.004802
      1.78647      7.40883      8.58317        -0.074064     -0.321316     -0.110303
      5.45734      0.82161      9.55052         0.511287      0.097969     -0.138029
      4.12866      3.12546      9.70070         0.249818      0.068374      0.042894
     -1.56698      6.17469      9.74761        -0.114833      0.227484      0.197696
      2.89271      0.23481      9.87788         0.240676      0.114123      0.389393
      1.98519      4.32808     10.76990        -0.127330      0.037898      0.138416
      0.74684      1.48695     10.83230         0.245780      0.018557      0.233724
      3.41545      7.19602     10.88498        -0.072380      0.040195      0.317769
     -0.42250      4.28512     10.92149         0.200617      0.162632     -0.308355
      0.71643      6.48083     11.00898        -0.053309      0.055900      0.304802
      1.36420      8.70379     12.16095         0.074199      0.166429      0.280535
      5.29125      2.21777     12.18048        -0.172272     -0.306894      0.667739
     -1.43661      8.08462     12.25140         0.089039      0.044750      0.241100
      2.75531      2.30833     12.29190        -0.020892     -0.104336      0.358052
      4.13061      5.10447     12.29893        -0.073328     -0.166991      0.246860
      2.03066      6.30125     13.30206        -0.099073      0.043324     -0.171581
      0.58545      3.32808     13.33388        -0.270019     -0.526608     -0.399993
      6.46501      0.48503     13.41354        -0.143177      0.001334     -0.424387
     -0.60207      5.70793     13.55569        -0.344096     -0.223263      0.158257
      0.11634      7.84638     14.55003         0.120151     -0.057002      0.058218
      1.73046      1.41196     14.70559        -0.122540      0.039455     -0.022117
      3.07181      4.50824     14.68849         0.188628     -0.131342     -0.023968
      4.57555      7.25881     14.96375        -0.043824      0.017709      0.035122
     -0.29695      2.54613     15.68976        -0.051754      0.104415     -0.048574
      2.44582      8.51314     15.78138         0.264651     -0.101150      0.079928
      1.07776      5.49244     15.69990         0.062994      0.063777      0.021636
      4.29605      2.55905     15.85200         0.133569      0.244596      0.022071
     -1.53252      4.72876     16.13448         0.008085     -0.033518     -0.065588
      0.24771      2.65194      8.12007         0.168479      0.046012     -0.246314
      0.65809      5.16152     10.19434         0.034933     -0.441899      0.406763
      4.91296      1.03406     13.14194        -0.188619      0.390515     -0.685185
      5.41468      3.47139     15.24989        -0.237708     -0.285554      0.342667
      5.63169      0.18108      7.80621        -0.094113     -0.033187      0.188739
      1.69737      8.04952     10.34676         0.309532      0.004819     -1.014951
      0.29452      7.15830     12.78382        -0.523709      0.146623      0.826448
     -0.67400      6.27191     15.32604         0.023118      0.174154     -0.204434
      3.73311      2.91290      7.79906         0.094250      0.049071      0.024186
      2.61587      2.15119     10.43747        -0.244311      0.347279     -0.590476
      1.21834      1.32295     12.75764         0.214245     -0.083951     -0.282531
      0.03772      0.53193     15.28477        -0.068403      0.066942      0.059886
      4.73967      5.86735      7.96811        -0.191872      0.032364      0.081371
      2.20127      0.06714      8.04614        -0.053941     -0.014640      0.014579
      1.03544      5.66508      8.10798         0.271912      0.551472     -0.128700
      6.17458      2.49550     10.12347        -0.316603     -0.639078     -0.523495
      3.78665      5.20857     10.19395        -0.424763     -0.136577      0.057000
     -1.87448      8.12732     10.21325        -0.585021     -0.062291     -0.033832
      2.33362      4.27113     12.88492         0.542365      0.031452     -0.535894
      3.84849      7.12702     12.92799         0.655042     -0.178497     -0.139399
     -1.25157      3.99176     12.99175         0.205128      0.784582      0.607939
      3.84273      0.82325     15.03894        -0.168540     -0.264319     -0.145844
      1.39405      3.52302     15.08417         0.084323     -0.093262     -0.023647
      2.71587      6.43901     15.12184        -0.074871      0.218173     -0.101952
 -----------------------------------------------------------------------------------
    total drift:                               -0.007314     -0.010868      0.012617

 magnetization (x)

# of ion       s       p       d       f       tot
--------------------------------------------------
    1        0.001   0.012   0.003   0.000   0.016
    2       -0.001  -0.039  -0.002   0.000  -0.041
    3       -0.000  -0.018   0.002   0.000  -0.017
    4        0.001   0.027   0.000   0.000   0.028
    5       -0.001  -0.048  -0.001   0.000  -0.050
    6        0.000  -0.017   0.001   0.000  -0.015
    7       -0.000  -0.007  -0.001   0.000  -0.008
    8       -0.000   0.001   0.000   0.000   0.000
    9       -0.002  -0.023   0.004   0.000  -0.021
   10       -0.004  -0.089   0.005   0.000  -0.088
   11        0.000   0.001  -0.000   0.000   0.002
   12       -0.002  -0.008   0.000   0.000  -0.010
   13       -0.000  -0.010   0.002   0.000  -0.009
   14        0.001   0.004   0.000   0.000   0.005
   15       -0.000  -0.013  -0.001   0.000  -0.014
   16       -0.001  -0.020   0.002   0.000  -0.019
   17       -0.001  -0.035  -0.001   0.000  -0.038
   18        0.001   0.017   0.006   0.000   0.024
   19        0.001   0.011   0.006   0.000   0.017
   20       -0.001  -0.031  -0.001   0.000  -0.033
   21       -0.001  -0.016   0.001   0.000  -0.015
   22        0.000  -0.005   0.000   0.000  -0.005
   23        0.000  -0.005  -0.001   0.000  -0.005
   24       -0.001  -0.019   0.002   0.000  -0.018
   25       -0.000  -0.015  -0.001   0.000  -0.016
   26        0.000   0.002   0.000   0.000   0.002
   27       -0.004  -0.086   0.006   0.000  -0.084
   28       -0.003  -0.060   0.004   0.000  -0.059
   29        0.000  -0.001  -0.000   0.000  -0.001
   30       -0.000  -0.016   0.000   0.000  -0.016
   31       -0.000  -0.016   0.001   0.000  -0.015
   32        0.000   0.004   0.000   0.000   0.004
   33       -0.000  -0.011  -0.001   0.000  -0.013
   34        0.000  -0.011   0.002   0.000  -0.009
   35       -0.001  -0.053  -0.002   0.000  -0.056
   36        0.001   0.013   0.003   0.000   0.017
   37        0.005   0.008   0.000   0.000   0.013
   38        0.005   0.009   0.000   0.000   0.015
   39        0.006   0.011   0.000   0.000   0.017
   40        0.005   0.008   0.000   0.000   0.013
   41        0.013   0.013   2.702   0.000   2.728
   42        0.011   0.015   2.653   0.001   2.680
   43        0.011   0.016   2.662   0.001   2.690
   44        0.013   0.012   2.703   0.000   2.728
   45       -0.002  -0.000   0.000   0.000  -0.002
   46       -0.001  -0.000  -0.000   0.000  -0.001
   47        0.000   0.000  -0.000   0.000   0.000
   48       -0.004  -0.001   0.000   0.000  -0.005
   49       -0.006  -0.007  -0.004  -0.000  -0.017
   50       -0.001   0.001   0.087  -0.000   0.087
   51       -0.003  -0.002  -0.750   0.000  -0.755
   52       -0.003  -0.000  -0.773   0.000  -0.776
   53        0.000   0.000   0.009  -0.000   0.010
   54        0.000  -0.000  -0.028   0.000  -0.028
   55       -0.000  -0.000  -0.006  -0.000  -0.007
   56        0.000   0.001  -0.092   0.000  -0.091
   57       -0.003  -0.002  -0.779   0.000  -0.784
   58       -0.003   0.001  -0.763   0.000  -0.764
   59        0.001  -0.000   0.006   0.000   0.007
   60       -0.000   0.000   0.139  -0.000   0.138
--------------------------------------------------
tot          0.027  -0.497   7.804   0.002   7.336
```

The whole job in r²SCAN+rVV10+U, with the crystal's run, took 164 minutes on a machine with 60 CPU cores. For each point the relaxation's driver returned the following. Its force is the largest on a free atom, after the crystal's are taken off.

| Point | Energy (eV) | Work added back (eV) | Largest force (eV/Å) | Surface energy (J/m²) | Expected further fall (J/m²) | Electronic cycles |
| --- | --- | --- | --- | --- | --- | --- |
| 1 | −717.2673 | −0.1498 | 0.893 | 1.5670 | 0.0371 | 18 |
| 2 | −717.4691 | −0.1308 | 0.489 | 1.5432 | 0.0080 | 40 |
| 3 | −717.4663 | −0.1515 | 0.335 | 1.5408 | 0.0043 | 14 |
| 4 | −717.4931 | −0.1325 | 0.325 | 1.5398 | 0.0029 | 13 |

At the lowest point, γ = (E_slab + W − N e_crystal)/2A = (−717.4931 + (−0.1325) − 60 × (−12.15690))/(2 × 61.33) = 0.09611 eV/Å², or 1.540 J/m². PET-OMat gave 1.296. The largest force on a held atom is 1.06 eV/Å. The relaxation ends here, since a further step is expected to gain under 0.004 J/m².

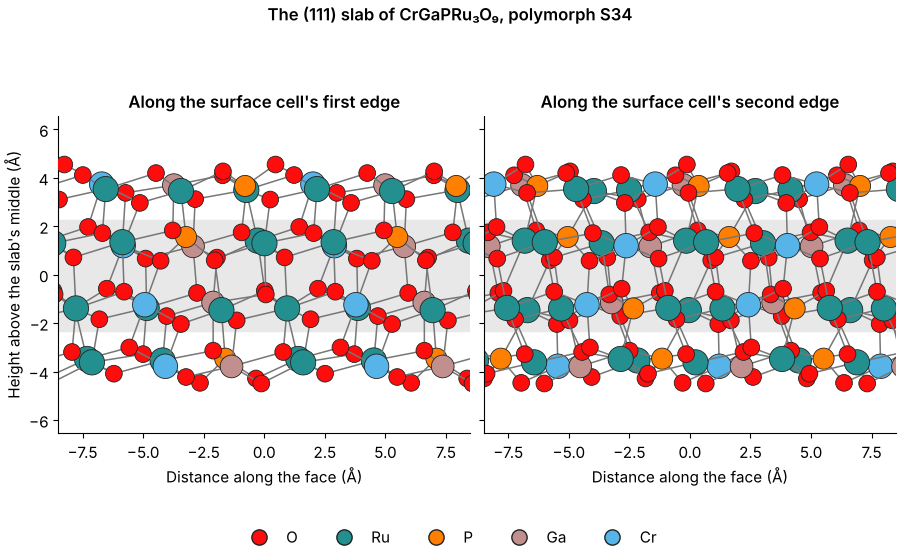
The (111) slab at its lowest point in DFT, seen edge on from two directions, with vacuum above and below. The grey band spans the atoms that were held where the crystal has them.

The crystal has a gap of 0.94 eV, but this slab has only 0.12 eV, from 0.981 to 1.101 eV. The vacuum levels of its two sides differ by 1.01 eV, so it is polar, and charge can cross it by an amount that depends on the thickness. PET-OMat has no long-range field and can't test that, so this γ is rough and has no error bar.

Once relaxed it has O outermost. The atom that moved most is O 4, by 0.39 Å. The atoms are numbered in the order of VASP's output. In the table x and y lie in the face and z is the height above the slab's middle, all in Å. The move is from the atom's place in the crystal, and a positive outward move is away from the middle. Neighbours are counted out to the bonds' cutoffs.

| Atom | x | y | z | Move | Outward | Neighbours in the crystal, as cut and relaxed |
| --- | --- | --- | --- | --- | --- | --- |
| O 1 | −0.291 | 1.612 | −4.463 | 0.110 | +0.088 | 3, 2, 2 |
| O 2 | 0.546 | 3.921 | −4.283 | 0.119 | −0.073 | 3, 2, 2 |
| O 3 | 3.870 | 1.032 | −4.222 | 0.065 | −0.062 | 4, 3, 3 |
| O 4 | 4.878 | 4.141 | −4.491 | 0.391 | +0.247 | 3, 2, 2 |
| O 5 | −0.531 | 6.774 | −4.085 | 0.152 | −0.152 | 4, 3, 3 |
| O 6 | −2.601 | 7.981 | −3.278 | 0.054 | +0.044 | 4, 4, 4 |
| O 7 | 2.927 | 5.045 | −3.190 | 0.063 | −0.012 | 4, 4, 4 |
| O 8 | 1.833 | 2.156 | −3.135 | 0.031 | +0.012 | 4, 4, 4 |
| O 9 | 1.786 | 7.409 | −3.002 | 0.045 | +0.022 | 3, 3, 3 |
| O 10 | 5.457 | 0.822 | −2.034 | held |  | 3, 3, 3 |
| O 11 | 4.129 | 3.125 | −1.884 | held |  | 4, 4, 4 |
| O 12 | −1.567 | 6.175 | −1.837 | held |  | 3, 3, 3 |
| O 13 | 2.893 | 0.235 | −1.707 | held |  | 4, 4, 4 |
| O 14 | 1.985 | 4.328 | −0.815 | held |  | 4, 4, 4 |
| O 15 | 0.747 | 1.487 | −0.753 | held |  | 4, 4, 4 |
| O 16 | 3.415 | 7.196 | −0.700 | held |  | 4, 4, 4 |
| O 17 | −0.422 | 4.285 | −0.663 | held |  | 3, 3, 3 |
| O 18 | 0.716 | 6.481 | −0.576 | held |  | 3, 3, 3 |
| O 19 | 1.364 | 8.704 | 0.576 | held |  | 3, 3, 3 |
| O 20 | 5.291 | 2.218 | 0.596 | held |  | 3, 3, 3 |
| O 21 | −1.437 | 8.085 | 0.666 | held |  | 4, 4, 4 |
| O 22 | 2.755 | 2.308 | 0.707 | held |  | 3, 3, 3 |
| O 23 | 4.131 | 5.104 | 0.714 | held |  | 4, 4, 4 |
| O 24 | 2.031 | 6.301 | 1.717 | held |  | 4, 4, 4 |
| O 25 | 0.585 | 3.328 | 1.749 | held |  | 4, 4, 4 |
| O 26 | 6.465 | 0.485 | 1.829 | held |  | 4, 4, 4 |
| O 27 | −0.602 | 5.708 | 1.971 | held |  | 3, 3, 3 |
| O 28 | 0.116 | 7.846 | 2.965 | 0.058 | +0.049 | 3, 3, 3 |
| O 29 | 1.730 | 1.412 | 3.121 | 0.077 | +0.054 | 4, 4, 4 |
| O 30 | 3.072 | 4.508 | 3.104 | 0.024 | −0.010 | 3, 3, 3 |
| O 31 | −2.459 | 7.259 | 3.379 | 0.140 | +0.135 | 4, 4, 4 |
| O 32 | −0.297 | 2.546 | 4.105 | 0.152 | −0.031 | 4, 3, 3 |
| O 33 | 2.446 | 8.513 | 4.196 | 0.029 | −0.002 | 4, 3, 3 |
| O 34 | 1.078 | 5.492 | 4.115 | 0.146 | −0.136 | 4, 3, 3 |
| O 35 | 4.296 | 2.559 | 4.267 | 0.087 | −0.020 | 3, 2, 2 |
| O 36 | 5.502 | 4.729 | 4.550 | 0.232 | +0.175 | 3, 2, 2 |
| P 37 | 0.248 | 2.652 | −3.465 | 0.085 | +0.071 | 4, 4, 4 |
| P 38 | 0.658 | 5.162 | −1.391 | held |  | 4, 4, 4 |
| P 39 | 4.913 | 1.034 | 1.557 | held |  | 4, 4, 4 |
| P 40 | 5.415 | 3.471 | 3.665 | 0.145 | +0.105 | 4, 4, 4 |
| Cr 41 | 5.632 | 0.181 | −3.779 | 0.082 | +0.027 | 6, 5, 5 |
| Cr 42 | 1.697 | 8.050 | −1.238 | held |  | 6, 6, 6 |
| Cr 43 | 0.295 | 7.158 | 1.199 | held |  | 6, 6, 6 |
| Cr 44 | −0.674 | 6.272 | 3.741 | 0.117 | +0.028 | 6, 5, 5 |
| Ga 45 | 3.733 | 2.913 | −3.786 | 0.159 | +0.008 | 6, 5, 5 |
| Ga 46 | 2.616 | 2.151 | −1.147 | held |  | 6, 6, 6 |
| Ga 47 | 1.218 | 1.323 | 1.173 | held |  | 6, 6, 6 |
| Ga 48 | 0.038 | 0.532 | 3.700 | 0.233 | −0.104 | 6, 5, 5 |
| Ru 49 | 4.740 | 5.867 | −3.617 | 0.083 | −0.034 | 6, 5, 5 |
| Ru 50 | 2.201 | 0.067 | −3.539 | 0.092 | −0.069 | 6, 5, 5 |
| Ru 51 | 1.035 | 5.665 | −3.477 | 0.111 | −0.067 | 6, 5, 5 |
| Ru 52 | 6.175 | 2.495 | −1.461 | held |  | 6, 6, 6 |
| Ru 53 | 3.787 | 5.209 | −1.391 | held |  | 6, 6, 6 |
| Ru 54 | −1.874 | 8.127 | −1.372 | held |  | 6, 6, 6 |
| Ru 55 | 2.334 | 4.271 | 1.300 | held |  | 6, 6, 6 |
| Ru 56 | 3.848 | 7.127 | 1.343 | held |  | 6, 6, 6 |
| Ru 57 | −1.252 | 3.992 | 1.407 | held |  | 6, 6, 6 |
| Ru 58 | 3.843 | 0.823 | 3.454 | 0.056 | −0.035 | 6, 5, 5 |
| Ru 59 | 1.394 | 3.523 | 3.499 | 0.067 | −0.061 | 6, 5, 5 |
| Ru 60 | 2.716 | 6.439 | 3.537 | 0.085 | −0.042 | 6, 5, 5 |

These are the cut slab's bonds that have an atom within 2 Å of the outermost ones, with the same pairs of atoms after relaxing.

| Bond | Count | Mean and range as cut (Å) | Relaxed (Å) |
| --- | --- | --- | --- |
| Ga–O | 12 | 2.056 (1.88 to 2.29) | 2.031 (1.82 to 2.36) |
| Cr–O | 12 | 1.936 (1.87 to 2.03) | 1.941 (1.86 to 2.07) |
| P–O | 6 | 1.598 (1.55 to 1.67) | 1.591 (1.54 to 1.69) |
| Ru–O | 32 | 2.053 (1.91 to 2.19) | 2.034 (1.93 to 2.22) |
| P–Ru | 4 | 2.249 (2.24 to 2.26) | 2.252 (2.18 to 2.35) |

No surface stress is taken from this slab, since a held atom is under more than 0.5 eV/Å or has lost a neighbour.

### What the slabs give

| Face | DFT (J/m²) | PET-OMat (J/m²) | Ratio | 2γ in DFT (meV/Å²) |
| --- | --- | --- | --- | --- |
| (010) | 1.113 | 0.836 | 1.33 | 138.9 |
| (001) | 1.538 | 1.322 | 1.16 | 192.0 |
| (111) | 1.540 | 1.296 | 1.19 | 192.2 |

The least work that parts the crystal along (010) is that of making two faces, 2γ = 2.226 J/m². A real crack takes more.

### Result

Of the 3 faces calculated in r²SCAN+rVV10+U, the lowest is (010) at roughly 1.11 J/m², with O outermost on top and O, Ru, Cr and P below. Its cut breaks 2 Cr–O bonds and 2 Ru–O bonds in each surface cell. Making two such faces takes 2γ = 2.23 J/m², or 139 meV/Å². Next come (001) at roughly 1.54 and (111) at roughly 1.54 J/m². PET-OMat gives 0.84, 1.32 and 1.30 for these. In PET-OMat the 12 faces run from 0.84 to 1.92 J/m².

By PET-OMat's energies the equilibrium crystal has the most area on (010) (38% of its area), (111) (20%) and (001) (17%), with a mean of 1.17 J/m².

### Limits

The faces are clean, in vacuum and at 0 K, and have the crystal's own composition. A rearrangement that one shake missed, a reconstruction in a larger cell, another termination or adsorbed molecules could lower them. The relaxation of (001) ended with forces of up to 0.33 eV/Å. Its next step was expected to gain 0.021 J/m², and later ones could gain more. The relaxation of (111) ended with forces of up to 0.32 eV/Å. Its next step was expected to gain 0.003 J/m², and later ones could gain more. The two sides of (010) differ, so its energy is their mean. The two sides of (001) differ, so its energy is their mean. The two sides of (111) differ, so its energy is their mean. In the (010) slab 3 moments ended over 0.7 μB from the crystal's. The (010) slab is polar and has lost the crystal's gap, so its γ may change with the thickness, and a real face would probably reconstruct or take up ions. The (001) slab is polar and has lost the crystal's gap, so its γ may change with the thickness, and a real face would probably reconstruct or take up ions. The (111) slab is polar and has lost the crystal's gap, so its γ may change with the thickness, and a real face would probably reconstruct or take up ions.

With the slabs' settings the crystal itself has forces of up to 0.64 eV/Å, so it is far from rest under U. No error bar covers that.

Further known sources of error: an incomplete relaxation; forms, sites, paths or phases that the search missed.

## Band edges against the vacuum of CrGaPRu₃O₉, polymorph S34

### Set-up

The slabs are cut from polymorph S34, as DFT relaxed it. Some spins start up and the others down, as in the lowest order that fits the crystal's cell. No other order or filling of the orbitals was tried in the slabs. U is 2.3 eV on Cr and 1.2 eV on Ru, as calculated for polymorph F2. The crystal's cell and atoms were relaxed without U, and are kept. The slabs are those of the surface energies, with the same indices.

A crystal's levels have no zero of their own, so a slab ties them to the vacuum. A thin slab's own levels are moved by its faces and by confinement, so the crystal's edges are carried into it instead, by the potential at the cores of the atoms in its middle. The ionisation energy runs from the valence top to the vacuum, and the electron affinity from the conduction bottom. Both depend on the face, through its dipole.

### The crystal

In r²SCAN+rVV10+U on a 3×3×2 mesh, VASP printed the potential at each atom's core, and the levels at the k-points of the two edges:

```
 average (electrostatic) potential at core
       1-116.0895       2-116.1618       3-117.5581       4-117.0276       5-116.5240
       6-116.4525       7-117.2267       8-117.1210       9-117.2092      10-116.5106
      11-115.7116      12-117.3803      13-117.0350      14-117.0398      15-117.0114
      16-116.6104      17-116.5525      18-116.5310      19-131.6787      20-131.7994
      21 -95.4576      22 -95.4439      23-112.7199      24-112.9057      25 -96.0360
      26 -95.9332      27 -95.9903      28 -96.1224      29 -96.1597      30 -96.0699

 spin component 2
 k-point     8 :       0.0000    0.3333    0.5000
  band No.  band energies     occupation 
    130       7.7722      1.00000
    131       8.0422      1.00000
    132       8.2229      1.00000
    133       9.2870      0.00000
    134       9.5270      0.00000
    135      10.4399      0.00000

 spin component 2
 k-point     2 :       0.3333    0.0000    0.0000
  band No.  band energies     occupation 
    130       7.7806      1.00000
    131       7.9444      1.00000
    132       8.0249      1.00000
    133       9.1678      0.00000
    134       9.2850      0.00000
    135      10.0725      0.00000
```

The highest filled level is 8.223 eV and the lowest empty one 9.168, on the crystal's own zero. The gap on this mesh is 0.945 eV.

### The (010) face

The slab has 60 atoms in 2 repeats of the crystal, and as cut is 10.4 Å thick. No thicker one was run in DFT.

This is VASP's electrostatic energy of an electron, averaged over planes, on the slab's own zero. Each pair is a height above the slab's middle in Å and the energy in eV.

```
−11.90 5.503; −11.40 5.503; −10.90 5.503; −10.40 5.503; −9.90 5.503; −9.40 5.503; −8.90 5.502; −8.40 5.501; −7.90 5.494; −7.40 5.461; −6.90 5.304; −6.40 4.510; −5.90 0.095; −5.40 −16.566; −4.90 −18.342; −4.40 −5.611; −3.90 2.072; −3.40 −3.118; −2.90 −8.181; −2.40 −11.669; −1.90 −14.911; −1.40 −10.500; −0.90 −4.862; −0.40 4.042; 0.10 2.195; 0.60 −9.811; 1.10 −23.556; 1.60 −9.034; 2.10 1.478; 2.60 −0.020; 3.10 −7.907; 3.60 −8.258; 4.10 −15.028; 4.60 −12.945; 5.10 −6.732; 5.60 5.068; 6.10 7.561; 6.60 7.938; 7.10 7.997; 7.60 8.006; 8.10 8.008; 8.60 8.008; 9.10 8.007; 9.60 8.007; 10.10 8.007; 10.60 8.007; 11.10 8.007; 11.60 8.007; 12.10 8.007
```

The vacuum level, read 1.5 Å from the cell's edge, is 5.503 eV below the slab and 8.007 above it. It changes by 0.000 eV over the next 0.7 Å inward.

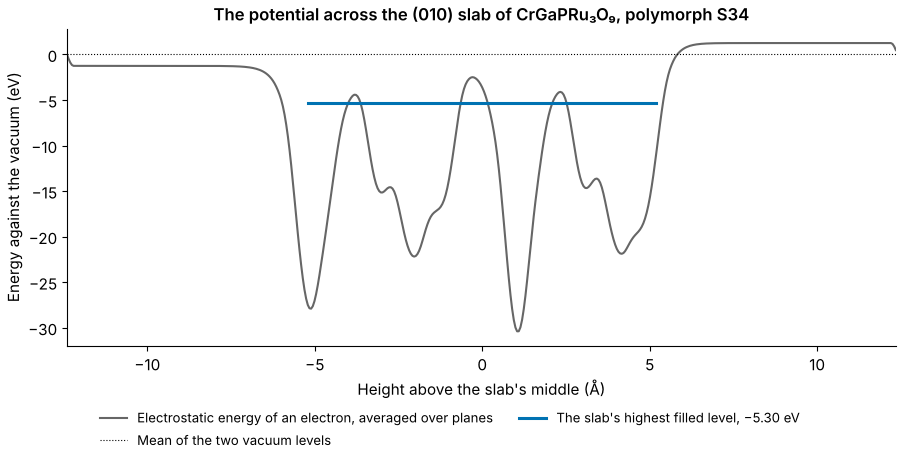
The potential across the (010) slab in r²SCAN+rVV10+U, with the slab's own highest filled level. The step at the cell's edge is the dipole correction.

VASP printed the potential at each atom's core, and the levels at the k-points of the slab's highest filled one and its lowest empty one:

```
 average (electrostatic) potential at core
       1-123.8347       2-122.9244       3-122.9370       4-123.7898       5-124.2018
       6-124.1797       7-124.2959       8-124.6458       9-124.5214      10-124.6274
      11-123.5332      12-124.0741      13-122.8785      14-123.6983      15-123.7027
      16-123.7415      17-123.6775      18-124.2519      19-124.0192      20-123.1387
      21-123.2624      22-123.9351      23-124.1740      24-124.1184      25-124.0705
      26-124.0845      27-124.1672      28-123.9358      29-123.2275      30-123.6494
      31-122.3943      32-123.4524      33-123.7533      34-122.9541      35-122.3932
      36-123.4329      37-138.4555      38-138.4917      39-138.6203      40-138.5916
      41-102.5882      42-102.4805      43-102.5861      44-102.5431      45-119.8388
      46-120.0796      47-119.2402      48-119.3362      49-101.9566      50-101.9344
      51-103.0970      52-103.1407      53-103.2556      54-103.3760      55-103.1206
      56-103.1400      57-103.4923      58-103.3130      59-104.1623      60-103.5763

 spin component 1
 k-point     6 :       0.5000    0.3333    0.0000
  band No.  band energies     occupation 
    271       0.9393      1.00000
    272       1.2090      1.00000
    273       1.4548      0.99148
    274       1.7047      0.00000
    275       1.8588      0.00000
    276       2.0908      0.00000

 spin component 1
 k-point     1 :       0.0000    0.0000    0.0000
  band No.  band energies     occupation 
    271       1.1063      1.00000
    272       1.1165      1.00000
    273       1.4339      0.99963
    274       1.5482      0.02181
    275       2.0141      0.00000
    276       2.0428      0.00000
```

The potential at each atom's core, in eV, is compared with that at the same site of the crystal. The atoms marked as inner give the shift between the two zeros, and the others show how far the face's influence reaches.

| Atom | Height (Å) | In the slab | In the crystal | Shift | Inner |
| --- | --- | --- | --- | --- | --- |
| O 2 | −5.41 | −122.924 | −116.090 | −6.835 |  |
| O 1 | −5.39 | −123.835 | −117.035 | −6.800 |  |
| O 3 | −5.36 | −122.937 | −116.162 | −6.775 |  |
| O 4 | −5.30 | −123.790 | −117.040 | −6.750 |  |
| Ru 49 | −5.19 | −101.957 | −96.070 | −5.887 |  |
| O 6 | −5.17 | −124.180 | −117.121 | −7.059 |  |
| O 5 | −5.12 | −124.202 | −117.227 | −6.975 |  |
| Cr 41 | −5.08 | −102.588 | −95.458 | −7.131 |  |
| Ru 50 | −5.02 | −101.934 | −96.160 | −5.775 |  |
| Cr 42 | −4.94 | −102.481 | −95.444 | −7.037 |  |
| P 37 | −4.81 | −138.456 | −131.679 | −6.777 |  |
| P 38 | −4.72 | −138.492 | −131.799 | −6.692 |  |
| O 7 | −3.23 | −124.296 | −117.209 | −7.087 |  |
| O 8 | −3.18 | −124.646 | −117.011 | −7.634 |  |
| O 9 | −3.17 | −124.521 | −117.380 | −7.141 |  |
| O 10 | −3.07 | −124.627 | −117.558 | −7.069 |  |
| O 11 | −3.02 | −123.533 | −116.453 | −7.081 |  |
| O 12 | −3.02 | −124.074 | −116.531 | −7.543 |  |
| Ru 51 | −2.21 | −103.097 | −95.933 | −7.164 | yes |
| Ru 52 | −2.09 | −103.141 | −95.990 | −7.150 | yes |
| Ru 53 | −2.07 | −103.256 | −96.036 | −7.220 | yes |
| Ru 54 | −2.05 | −103.376 | −96.122 | −7.254 | yes |
| Ga 45 | −2.02 | −119.839 | −112.720 | −7.119 | yes |
| Ga 46 | −1.79 | −120.080 | −112.906 | −7.174 | yes |
| O 13 | −1.21 | −122.879 | −115.712 | −7.167 | yes |
| O 14 | −1.15 | −123.698 | −116.552 | −7.146 | yes |
| O 15 | −1.14 | −123.703 | −116.610 | −7.092 | yes |
| O 16 | −1.10 | −123.742 | −116.524 | −7.218 | yes |
| O 17 | −1.08 | −123.677 | −116.511 | −7.167 | yes |
| O 18 | −0.93 | −124.252 | −117.028 | −7.224 | yes |
| Cr 43 | 0.93 | −102.586 | −95.458 | −7.129 | yes |
| Ru 55 | 0.93 | −103.121 | −96.070 | −7.051 | yes |
| O 19 | 0.95 | −124.019 | −117.035 | −6.984 | yes |
| O 20 | 0.95 | −123.139 | −116.090 | −7.049 | yes |
| O 21 | 0.97 | −123.262 | −116.162 | −7.101 | yes |
| O 22 | 1.00 | −123.935 | −117.040 | −6.895 | yes |
| O 23 | 1.05 | −124.174 | −117.227 | −6.947 | yes |
| O 24 | 1.07 | −124.118 | −117.121 | −6.997 | yes |
| Ru 56 | 1.08 | −103.140 | −96.160 | −6.980 | yes |
| Cr 44 | 1.10 | −102.543 | −95.444 | −7.099 | yes |
| P 39 | 1.33 | −138.620 | −131.679 | −6.942 | yes |
| P 40 | 1.42 | −138.592 | −131.799 | −6.792 | yes |
| O 25 | 2.90 | −124.070 | −117.209 | −6.861 |  |
| O 26 | 2.96 | −124.085 | −117.011 | −7.073 |  |
| O 27 | 2.96 | −124.167 | −117.380 | −6.787 |  |
| O 28 | 3.04 | −123.936 | −117.558 | −6.378 |  |
| O 30 | 3.09 | −123.649 | −116.531 | −7.118 |  |
| O 29 | 3.10 | −123.228 | −116.453 | −6.775 |  |
| Ru 57 | 3.94 | −103.492 | −95.933 | −7.559 |  |
| Ru 58 | 4.02 | −103.313 | −95.990 | −7.323 |  |
| Ru 60 | 4.08 | −103.576 | −96.122 | −7.454 |  |
| Ru 59 | 4.09 | −104.162 | −96.036 | −8.126 |  |
| Ga 47 | 4.25 | −119.240 | −112.720 | −6.520 |  |
| Ga 48 | 4.41 | −119.336 | −112.906 | −6.431 |  |
| O 32 | 4.79 | −123.452 | −116.552 | −6.900 |  |
| O 35 | 4.94 | −122.393 | −116.511 | −5.883 |  |
| O 34 | 4.95 | −122.954 | −116.524 | −6.430 |  |
| O 31 | 4.95 | −122.394 | −115.712 | −6.683 |  |
| O 33 | 4.99 | −123.753 | −116.610 | −7.143 |  |
| O 36 | 5.16 | −123.433 | −117.028 | −6.405 |  |

The 24 inner atoms' mean shift is −7.086 eV, with a scatter of 0.071 about a slope that, if it went on, would drop 0.34 eV from the middle to a side.

No band edges are taken from this face, since its two sides differ, and its middle holds a field of about 0.07 V/Å, in a slab 10 Å thick. Its own highest filled level lies 4.05 and 6.55 eV under the vacuum below and above.

### The (001) face

The slab has 60 atoms in 2 repeats of the crystal, and as cut is 15.2 Å thick. No thicker one was run in DFT.

This is VASP's electrostatic energy of an electron, averaged over planes, on the slab's own zero. Each pair is a height above the slab's middle in Å and the energy in eV.

```
−14.32 6.622; −13.82 6.622; −13.32 6.621; −12.82 6.621; −12.32 6.621; −11.82 6.620; −11.32 6.620; −10.82 6.618; −10.32 6.616; −9.82 6.606; −9.32 6.562; −8.82 6.341; −8.32 5.130; −7.82 −2.191; −7.32 −12.691; −6.82 −12.945; −6.32 −7.165; −5.82 −0.785; −5.32 −1.240; −4.82 −5.806; −4.32 −12.152; −3.82 −11.332; −3.32 −5.896; −2.82 −1.132; −2.32 −0.361; −1.82 −11.139; −1.32 −12.615; −0.82 −9.605; −0.32 0.403; 0.18 2.922; 0.68 −8.197; 1.18 −13.937; 1.68 −10.811; 2.18 −2.993; 2.68 1.089; 3.18 −2.514; 3.68 −8.714; 4.18 −12.153; 4.68 −8.421; 5.18 −2.025; 5.68 0.981; 6.18 −4.972; 6.68 −11.498; 7.18 −9.548; 7.68 −4.024; 8.18 5.278; 8.68 8.024; 9.18 8.456; 9.68 8.530; 10.18 8.543; 10.68 8.544; 11.18 8.544; 11.68 8.543; 12.18 8.542; 12.68 8.541; 13.18 8.540; 13.68 8.540; 14.18 8.539
```

The vacuum level, read 1.5 Å from the cell's edge, is 6.621 eV below the slab and 8.540 above it. It changes by 0.001 eV over the next 0.7 Å inward.

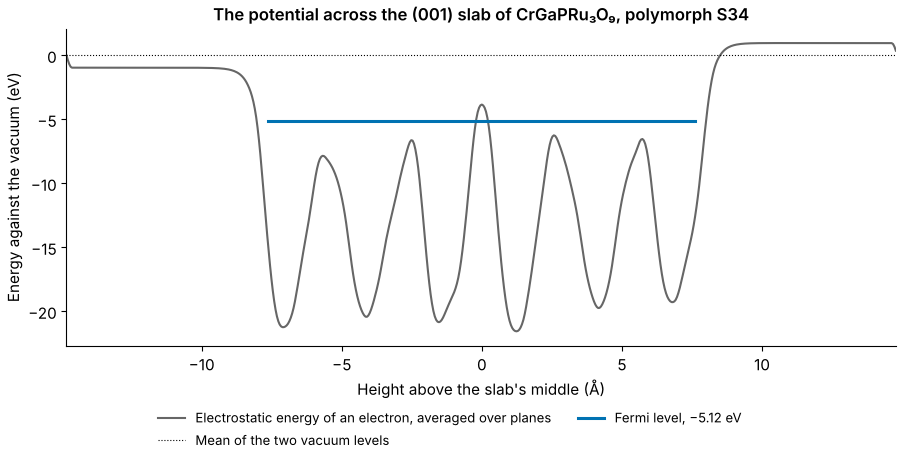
The potential across the (001) slab in r²SCAN+rVV10+U, with its Fermi level. The step at the cell's edge is the dipole correction.

At each point of the relaxation the driver returned the mean vacuum level and the held cores' mean potential, in eV.

| Point | Vacuum | Cores | Difference |
| --- | --- | --- | --- |
| 1 | 7.569 | −120.081 | 127.650 |
| 2 | 7.581 | −120.086 | 127.667 |
| 3 | 7.513 | −120.061 | 127.574 |
| 4 | 7.589 | −120.096 | 127.685 |
| 5 | 7.511 | −120.067 | 127.578 |

```
 E-fermi :   2.4650     XC(G=0):  -7.6945     alpha+bet : -7.9535
```

The slab's Fermi level is 2.465 eV, so its work function is 4.16 and 6.07 eV below and above. The crystal has a gap and this slab has none, so the face's own states hold the Fermi level, and it gives no band edges.

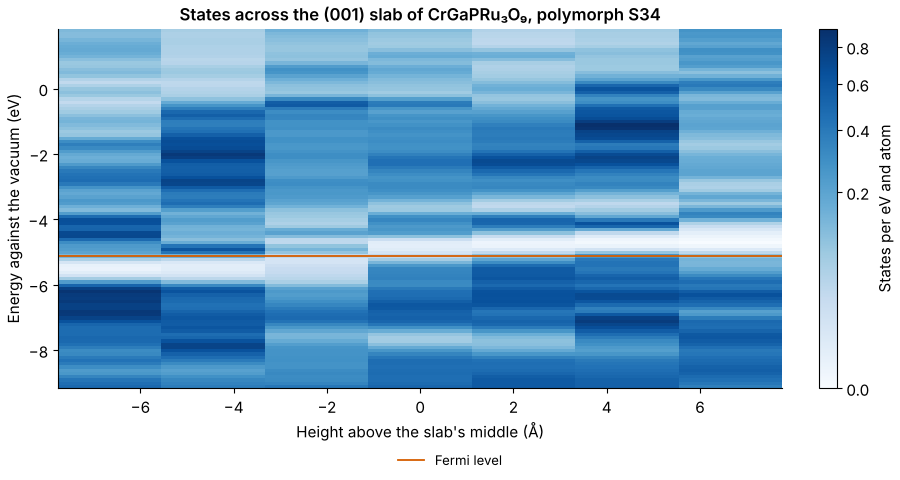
The density of states in slices across the (001) slab in r²SCAN+rVV10+U, counting only what lies within the atoms' spheres, with each atom shared between its two nearest slices. It comes from a 5×4×1 mesh with each level broadened by a Gaussian of 0.1 eV, so edges are blurred and a wide band can show false dips. The colour scale is stretched at its low end, so that faint states show.

### The (111) face

The slab has 60 atoms in 2 repeats of the crystal, and as cut is 8.7 Å thick. No thicker one was run in DFT.

This is VASP's electrostatic energy of an electron, averaged over planes, on the slab's own zero. Each pair is a height above the slab's middle in Å and the energy in eV.

```
−11.08 6.219; −10.58 6.219; −10.08 6.219; −9.58 6.219; −9.08 6.219; −8.58 6.218; −8.08 6.218; −7.58 6.217; −7.08 6.215; −6.58 6.206; −6.08 6.164; −5.58 5.944; −5.08 4.712; −4.58 −2.008; −4.08 −10.076; −3.58 −13.668; −3.08 −9.987; −2.58 0.313; −2.08 −5.068; −1.58 −13.651; −1.08 −13.026; −0.58 −7.230; −0.08 1.670; 0.42 −4.190; 0.92 −11.805; 1.42 −14.316; 1.92 −9.372; 2.42 0.119; 2.92 −6.285; 3.42 −14.559; 3.92 −13.285; 4.42 −5.210; 4.92 2.754; 5.42 4.799; 5.92 5.136; 6.42 5.198; 6.92 5.210; 7.42 5.212; 7.92 5.213; 8.42 5.213; 8.92 5.213; 9.42 5.213; 9.92 5.213; 10.42 5.213; 10.92 5.213
```

The vacuum level, read 1.5 Å from the cell's edge, is 6.219 eV below the slab and 5.213 above it. It changes by 0.000 eV over the next 0.7 Å inward.

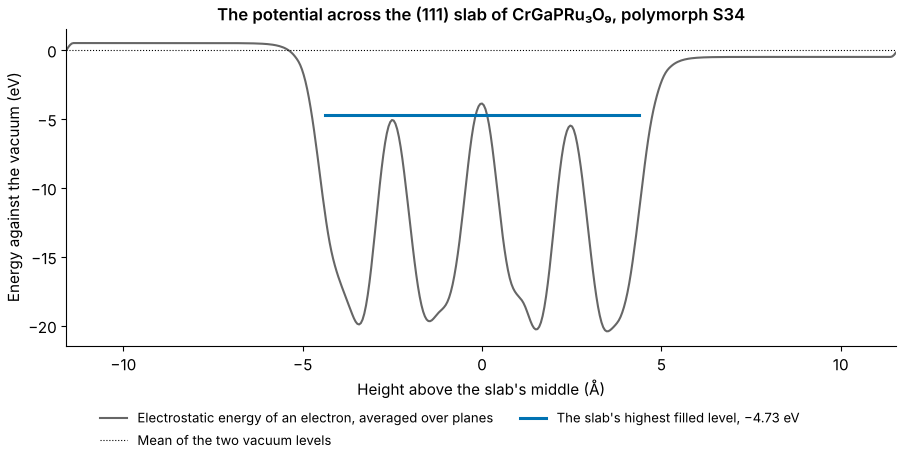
The potential across the (111) slab in r²SCAN+rVV10+U, with the slab's own highest filled level. The step at the cell's edge is the dipole correction.

VASP printed the potential at each atom's core, and the levels at the k-points of the slab's highest filled one and its lowest empty one:

```
 average (electrostatic) potential at core
       1-123.4919       2-123.5443       3-123.4381       4-122.6556       5-123.3524
       6-124.2319       7-124.1333       8-124.6318       9-123.2077      10-123.8901
      11-124.0764      12-124.2380      13-124.9519      14-124.9841      15-124.0555
      16-124.2260      17-124.6072      18-124.8265      19-125.1079      20-124.8213
      21-124.2923      22-123.6194      23-124.2861      24-125.2264      25-125.3529
      26-125.7798      27-124.1217      28-123.7248      29-124.4189      30-124.5336
      31-124.6375      32-124.6735      33-123.9211      34-123.9343      35-124.0140
      36-123.7499      37-138.5250      38-139.3486      39-139.8564      40-138.8233
      41-103.0115      42-103.0378      43-103.3343      44-103.3171      45-120.1261
      46-120.5436      47-120.6431      48-121.1736      49-103.4794      50-103.6368
      51-103.3664      52-103.4628      53-103.3803      54-103.4882      55-103.8739
      56-103.9042      57-103.6642      58-103.8876      59-103.8880      60-104.0497

 spin component 2
 k-point     3 :       0.5000    0.0000    0.0000
  band No.  band energies     occupation 
    262       0.4567      1.00000
    263       0.6470      1.00000
    264       0.9812      0.99726
    265       1.2732      0.00000
    266       1.3325      0.00000
    267       1.7408      0.00000

 spin component 1
 k-point     3 :       0.5000    0.0000    0.0000
  band No.  band energies     occupation 
    270       0.4804      1.00000
    271       0.7316      1.00000
    272       0.8306      1.00000
    273       1.1011      0.00203
    274       1.3164      0.00000
    275       1.5916      0.00000
```

The potential at each atom's core, in eV, is compared with that at the same site of the crystal. The atoms marked as inner give the shift between the two zeros, and the others show how far the face's influence reaches.

| Atom | Height (Å) | In the slab | In the crystal | Shift | Inner |
| --- | --- | --- | --- | --- | --- |
| O 4 | −4.49 | −122.656 | −115.712 | −6.944 |  |
| O 1 | −4.46 | −123.492 | −117.227 | −6.265 |  |
| O 2 | −4.28 | −123.544 | −117.040 | −6.505 |  |
| O 3 | −4.22 | −123.438 | −116.524 | −6.914 |  |
| O 5 | −4.08 | −123.352 | −116.552 | −6.800 |  |
| Ga 45 | −3.79 | −120.126 | −112.720 | −7.406 |  |
| Cr 41 | −3.78 | −103.011 | −95.458 | −7.554 |  |
| Ru 49 | −3.62 | −103.479 | −95.933 | −7.546 |  |
| Ru 50 | −3.54 | −103.637 | −96.122 | −7.514 |  |
| Ru 51 | −3.48 | −103.366 | −96.070 | −7.296 |  |
| P 37 | −3.46 | −138.525 | −131.799 | −6.726 |  |
| O 6 | −3.28 | −124.232 | −117.011 | −7.221 |  |
| O 7 | −3.19 | −124.133 | −117.209 | −6.924 |  |
| O 8 | −3.13 | −124.632 | −117.558 | −7.074 |  |
| O 9 | −3.00 | −123.208 | −116.090 | −7.118 |  |
| O 10 | −2.03 | −123.890 | −116.162 | −7.728 | yes |
| O 11 | −1.88 | −124.076 | −116.511 | −7.566 | yes |
| O 12 | −1.84 | −124.238 | −116.610 | −7.628 | yes |
| O 13 | −1.71 | −124.952 | −117.028 | −7.924 | yes |
| Ru 52 | −1.46 | −103.463 | −96.160 | −7.303 | yes |
| Ru 53 | −1.39 | −103.380 | −95.990 | −7.390 | yes |
| P 38 | −1.39 | −139.349 | −131.679 | −7.670 | yes |
| Ru 54 | −1.37 | −103.488 | −96.036 | −7.452 | yes |
| Cr 42 | −1.24 | −103.038 | −95.444 | −7.594 | yes |
| Ga 46 | −1.15 | −120.544 | −112.906 | −7.638 | yes |
| O 14 | −0.82 | −124.984 | −117.380 | −7.604 | yes |
| O 15 | −0.75 | −124.055 | −116.453 | −7.603 | yes |
| O 16 | −0.70 | −124.226 | −116.531 | −7.695 | yes |
| O 17 | −0.66 | −124.607 | −117.035 | −7.572 | yes |
| O 18 | −0.58 | −124.826 | −117.121 | −7.706 | yes |
| O 19 | 0.58 | −125.108 | −117.227 | −7.881 | yes |
| O 20 | 0.60 | −124.821 | −117.040 | −7.781 | yes |
| O 21 | 0.67 | −124.292 | −116.524 | −7.768 | yes |
| O 22 | 0.71 | −123.619 | −115.712 | −7.908 | yes |
| O 23 | 0.71 | −124.286 | −116.552 | −7.734 | yes |
| Ga 47 | 1.17 | −120.643 | −112.720 | −7.923 | yes |
| Cr 43 | 1.20 | −103.334 | −95.458 | −7.877 | yes |
| Ru 55 | 1.30 | −103.874 | −95.933 | −7.941 | yes |
| Ru 56 | 1.34 | −103.904 | −96.122 | −7.782 | yes |
| Ru 57 | 1.41 | −103.664 | −96.070 | −7.594 | yes |
| P 39 | 1.56 | −139.856 | −131.799 | −8.057 | yes |
| O 24 | 1.72 | −125.226 | −117.011 | −8.215 | yes |
| O 25 | 1.75 | −125.353 | −117.209 | −8.144 | yes |
| O 26 | 1.83 | −125.780 | −117.558 | −8.222 | yes |
| O 27 | 1.97 | −124.122 | −116.090 | −8.032 | yes |
| O 28 | 2.97 | −123.725 | −116.162 | −7.563 |  |
| O 30 | 3.10 | −124.534 | −116.610 | −7.923 |  |
| O 29 | 3.12 | −124.419 | −116.511 | −7.908 |  |
| O 31 | 3.38 | −124.638 | −117.028 | −7.610 |  |
| Ru 58 | 3.45 | −103.888 | −96.160 | −7.728 |  |
| Ru 59 | 3.50 | −103.888 | −95.990 | −7.898 |  |
| Ru 60 | 3.54 | −104.050 | −96.036 | −8.014 |  |
| P 40 | 3.66 | −138.823 | −131.679 | −7.145 |  |
| Ga 48 | 3.70 | −121.174 | −112.906 | −8.268 |  |
| Cr 44 | 3.74 | −103.317 | −95.444 | −7.873 |  |
| O 32 | 4.10 | −124.674 | −117.380 | −7.293 |  |
| O 34 | 4.11 | −123.934 | −116.531 | −7.403 |  |
| O 33 | 4.20 | −123.921 | −116.453 | −7.469 |  |
| O 35 | 4.27 | −124.014 | −117.035 | −6.979 |  |
| O 36 | 4.55 | −123.750 | −117.121 | −6.629 |  |

The 30 inner atoms' mean shift is −7.764 eV, with a scatter of 0.150 about a slope that, if it went on, would drop 0.55 eV from the middle to a side.

No band edges are taken from this face, since its two sides differ, and its middle holds a field of about 0.1 V/Å, in a slab 9 Å thick. Its own highest filled level lies 5.24 and 4.23 eV under the vacuum below and above.

### Limits

The faces are clean and in vacuum. Water, adsorbates or another termination add dipoles, which would move these levels. Spin–orbit coupling is left out, and would move an edge that lies on a heavy element. An edge that lies in a shell with a U moves with that U, whose own error isn't in the bar, and multiplets are left out. (010) gives no band edges, since its two sides differ, and its middle holds a field of about 0.07 V/Å, in a slab 10 Å thick. (001) gives no band edges, since its slab has no gap, so the face's own states set the potential inside it. (111) gives no band edges, since its two sides differ, and its middle holds a field of about 0.1 V/Å, in a slab 9 Å thick.

With the slabs' settings the crystal itself has forces of up to 0.64 eV/Å, so it is far from rest under U. No error bar covers that.

## Adsorption of small molecules on CrGaPRu₃O₉, polymorph S34

### Set-up

The slabs are cut from polymorph S34, as DFT relaxed it. Its indices are those of the surface energies.

The adsorption energy is E = E_both − E_slab − E_molecule, which is negative where the molecule binds. It bears on how the crystal takes to air, and on its use as a sensor or a catalyst.

The face is (111), on its best cut. It is the upper side of the (111) slab, whose other side differs and isn't searched. It is in a slab of 60 atoms whose surface cell is 7.03 by 9.20 Å at 108.7°, with one molecule in it. The sites are searched in PET-MAD, an open machine-learned potential trained on r²SCAN, with the D3 dispersion correction added. D3 alone treats Cr as Cu and Ru as Ag. In each try the molecule is turned at random, lowered at a random place until it touches, and relaxed together with 12 of the slab's atoms. Those over 4 Å under the top are held. So are the magnetic atoms and their nearest neighbours, out to 1.15 times each one's shortest distance, where PET-OMat had relaxed them, since PET-MAD has no spin. Any binding to them is therefore unsure, in either direction. Water is also started split, as OH and H. A molecule counts as split if its own bonds have changed. After each try the molecule is taken away and the face relaxed again. If that lies over 0.05 eV under the clean face, the molecule has also set off a change of the face, and E_slab is the changed face's energy. A try doesn't count if it gains over 6 eV, if it only swaps an H with the slab, or if the molecule or a piece of it ends over 4.5 Å from the slab.

### The search

PET-MAD returned −473.8175 eV for the clean slab, and the following for the molecules alone.

| Molecule | Energy (eV) | Bonds (Å) |
| --- | --- | --- |
| H₂O | −15.3019 | O–H 0.96, O–H 0.96 |
| CO₂ | −24.7570 | C–O 1.16, C–O 1.16 |
| CO | −16.0395 | O–C 1.13 |
| NH₃ | −20.7768 | N–H 1.01, N–H 1.01, N–H 1.01 |

#### H₂O

The contacts are the shortest distance from each of the molecule's elements to the slab, and name the molecule's atom first. The height is its mean above the face's outermost atom.

| Started | Ended | Energy (eV) | E_slab (eV) | Adsorption energy (eV) | Its bonds (Å) | Closest contacts (Å) | Height (Å) | Face's largest move (Å) | Counts |
| --- | --- | --- | --- | --- | --- | --- | --- | --- | --- |
| whole | whole | −490.6963 | −473.8175 | −1.577 | O–H 0.96, O–H 1.01 | H–O 1.54, O–Ru 2.11 | 0.93 | 0.07 | yes |
| whole | whole | −490.6963 | −473.8175 | −1.577 | O–H 0.96, O–H 1.01 | H–O 1.54, O–Ru 2.11 | 0.93 | 0.07 | yes |
| whole | whole | −490.6961 | −473.8175 | −1.577 | O–H 0.96, O–H 1.01 | H–O 1.55, O–Ru 2.11 | 0.93 | 0.07 | yes |
| split | whole | −490.6958 | −473.8175 | −1.576 | O–H 0.96, O–H 1.01 | H–O 1.55, O–Ru 2.11 | 0.94 | 0.07 | yes |
| whole | whole | −490.5460 | −473.8175 | −1.426 | O–H 0.96, O–H 1.00 | H–O 1.65, O–Ru 2.12 | 1.07 | 0.05 | yes |
| whole | whole | −490.3708 | −473.8175 | −1.251 | O–H 0.97, O–H 0.97 | O–Cr 2.10, H–O 2.24 | 1.38 | 0.04 | yes |
| whole | whole | −490.3708 | −473.8175 | −1.251 | O–H 0.97, O–H 0.97 | O–Cr 2.10, H–O 2.25 | 1.38 | 0.04 | yes |
| whole | whole | −490.3708 | −473.8175 | −1.251 | O–H 0.97, O–H 0.97 | O–Cr 2.10, H–O 2.26 | 1.38 | 0.04 | yes |
| whole | whole | −490.2995 | −473.8175 | −1.180 | O–H 0.96, O–H 0.97 | O–Ru 2.15, H–O 2.24 | 1.31 | 0.04 | yes |
| whole | whole | −490.2528 | −473.8175 | −1.133 | O–H 0.97, O–H 0.97 | O–Ga 2.08, H–O 2.15 | 1.32 | 0.11 | yes |
| whole | whole | −490.2525 | −473.8175 | −1.133 | O–H 0.97, O–H 0.97 | O–Ga 2.08, H–O 2.10 | 1.32 | 0.11 | yes |
| whole | whole | −490.2499 | −473.8175 | −1.130 | O–H 0.97, O–H 0.97 | O–Ga 2.08, H–O 2.28 | 1.34 | 0.10 | yes |
| whole | whole | −490.0539 | −473.8175 | −0.934 | O–H 0.97, O–H 0.97 | H–O 2.07, O–Ru 2.30 | 1.15 | 0.04 | yes |
| split | whole | −490.0538 | −473.8175 | −0.934 | O–H 0.97, O–H 0.97 | H–O 2.06, O–Ru 2.30 | 1.15 | 0.04 | yes |
| whole | whole | −490.0529 | −473.8175 | −0.933 | O–H 0.97, O–H 0.97 | H–O 2.07, O–Ru 2.30 | 1.15 | 0.05 | yes |
| split | whole | −490.0525 | −473.8175 | −0.933 | O–H 0.97, O–H 0.97 | H–O 2.13, O–Ru 2.31 | 1.16 | 0.04 | yes |
| split | split | −489.9657 | −473.8175 | −0.846 | O–H 0.96 | H–Ru 1.59, O–Ga 1.83 | 0.97 | 0.42 | yes |
| split | split | −489.8929 | −473.8175 | −0.773 | O–H 0.96 | H–O 0.97, O–Ga 1.83 | 1.06 | 0.38 | yes |
| split | split | −489.6487 | −473.8175 | −0.529 | O–H 0.96 | H–O 0.97, O–Cr 1.83 | 0.95 | 0.14 | yes |
| whole | whole | −489.4406 | −473.8175 | −0.321 | O–H 0.96, O–H 0.97 | H–O 1.94, O–O 2.88 | 2.34 | 0.01 | yes |
| split | split | −489.3648 | −473.8175 | −0.245 | O–H 0.96 | H–O 0.97, O–Ru 1.92 | 0.86 | 0.18 | yes |
| split | split | −488.6151 | −473.8175 | 0.504 | O–H 0.97 | H–Ru 1.67, O–Ga 1.79 | 0.81 | 0.45 | yes |
| split | split | −488.6148 | −473.8175 | 0.505 | O–H 0.97 | H–Ru 1.67, O–Ga 1.79 | 0.81 | 0.46 | yes |
| split | split | −488.5905 | −473.8175 | 0.529 | O–H 0.97 | H–Ru 1.70, O–Ru 1.87 | 0.58 | 0.09 | yes |
| split | split | −488.5426 | −473.8175 | 0.577 | O–H 0.96 | H–Ru 1.68, O–Ga 1.81 | 1.04 | 0.42 | yes |
| split | split | −488.3897 | −473.8175 | 0.730 | O–H 0.97 | H–Ru 1.71, O–Ru 1.90 | 0.85 | 0.11 | yes |
| split | split | −487.9588 | −473.8175 | 1.161 | O–H 0.96 | H–O 1.00, O–Ru 1.91 | −0.26 | 0.31 | yes |
| split | split | −486.1426 | −473.8175 | 2.977 | O–H 0.98 | H–Ru 1.57, O–O 2.50 | 1.61 | 0.13 | yes, though still falling |

#### CO₂

| Started | Ended | Energy (eV) | E_slab (eV) | Adsorption energy (eV) | Its bonds (Å) | Closest contacts (Å) | Height (Å) | Face's largest move (Å) | Counts |
| --- | --- | --- | --- | --- | --- | --- | --- | --- | --- |
| whole | whole | −499.5187 | −473.8175 | −0.944 | C–O 1.15, C–O 1.17 | O–Cr 2.22, C–O 2.91 | 2.01 | 0.03 | yes |
| whole | whole | −499.5069 | −473.8175 | −0.932 | C–O 1.15, C–O 1.17 | O–Cr 2.23, C–O 2.93 | 1.90 | 0.03 | yes |
| whole | whole | −499.5047 | −473.8175 | −0.930 | C–O 1.15, C–O 1.17 | O–Cr 2.23, C–O 2.94 | 1.89 | 0.03 | yes |
| whole | whole | −499.5004 | −473.8175 | −0.926 | C–O 1.15, C–O 1.17 | O–Cr 2.22, C–O 3.06 | 1.89 | 0.02 | yes |
| whole | whole | −499.4962 | −473.8175 | −0.922 | C–O 1.15, C–O 1.17 | O–Ru 2.22, C–O 2.62 | 1.70 | 0.06 | yes |
| whole | whole | −499.4960 | −473.8175 | −0.921 | C–O 1.15, C–O 1.17 | O–Ru 2.22, C–O 2.63 | 1.70 | 0.06 | yes |
| whole | whole | −499.4935 | −473.8175 | −0.919 | C–O 1.15, C–O 1.17 | O–Ru 2.23, C–O 2.75 | 1.67 | 0.07 | yes |
| whole | whole | −499.3924 | −473.8175 | −0.818 | C–O 1.15, C–O 1.17 | O–Ru 2.29, C–O 2.73 | 1.79 | 0.03 | yes |
| whole | whole | −499.3252 | −473.8175 | −0.751 | C–O 1.15, C–O 1.16 | O–Cr 2.20, C–Cr 3.29 | 1.94 | 0.02 | yes |
| whole | whole | −499.2887 | −473.8175 | −0.714 | C–O 1.15, C–O 1.17 | O–Ga 2.35, C–O 2.97 | 2.05 | 0.06 | yes |
| whole | whole | −499.2882 | −473.8175 | −0.714 | C–O 1.15, C–O 1.17 | O–Ga 2.34, C–O 2.86 | 2.02 | 0.05 | yes |
| whole | whole | −499.2765 | −473.8175 | −0.702 | C–O 1.15, C–O 1.17 | O–Ga 2.36, C–O 2.83 | 2.09 | 0.04 | yes |
| whole | whole | −499.2053 | −473.8175 | −0.631 | C–O 1.15, C–O 1.17 | O–Ru 2.55, C–O 2.84 | 1.90 | 0.03 | yes |
| whole | whole | −499.0388 | −473.8175 | −0.464 | C–O 1.16, C–O 1.16 | C–O 2.84, O–O 3.02 | 2.45 | 0.02 | yes |

#### CO

| Started | Ended | Energy (eV) | E_slab (eV) | Adsorption energy (eV) | Its bonds (Å) | Closest contacts (Å) | Height (Å) | Face's largest move (Å) | Counts |
| --- | --- | --- | --- | --- | --- | --- | --- | --- | --- |
| whole | whole | −491.9105 | −473.8175 | −2.054 | O–C 1.14 | C–Ru 1.86, O–Ru 3.00 | 1.48 | 0.22 | yes |
| whole | whole | −491.9101 | −473.8175 | −2.053 | O–C 1.14 | C–Ru 1.86, O–Ru 3.00 | 1.49 | 0.22 | yes |
| whole | whole | −491.8856 | −473.8175 | −2.029 | O–C 1.14 | C–Ru 1.86, O–Ru 3.00 | 1.39 | 0.23 | yes |
| whole | whole | −491.3285 | −473.8175 | −1.472 | O–C 1.14 | C–Cr 1.92, O–Cr 3.06 | 1.45 | 0.03 | yes |
| whole | whole | −491.3281 | −473.8175 | −1.471 | O–C 1.14 | C–Cr 1.92, O–Cr 3.06 | 1.46 | 0.03 | yes |
| whole | whole | −490.8247 | −473.8175 | −0.968 | O–C 1.14 | C–Ru 2.03, O–Ru 3.16 | 1.22 | 0.06 | yes |
| whole | whole | −490.3973 | −473.8175 | −0.540 | O–C 1.12 | C–Ga 2.20, O–Ga 3.32 | 1.73 | 0.10 | yes |
| whole | whole | −490.3821 | −473.8175 | −0.525 | O–C 1.12 | C–Ga 2.21, O–Ga 3.28 | 1.87 | 0.10 | yes |
| whole | whole | −490.3447 | −473.8175 | −0.488 | O–C 1.14 | O–Ru 2.16, C–O 3.10 | 1.51 | 0.07 | yes |
| whole | whole | −490.0660 | −473.8175 | −0.209 | O–C 1.13 | C–O 3.05, O–O 3.08 | 2.48 | 0.01 | yes |
| whole | whole | −490.0610 | −473.8175 | −0.204 | O–C 1.13 | O–O 3.07, C–O 3.37 | 2.49 | 0.01 | yes |
| whole | whole | −490.0392 | −473.8175 | −0.182 | O–C 1.13 | O–O 3.12, C–O 3.19 | 2.79 | 0.02 | yes |
| whole | whole | −490.0365 | −473.8175 | −0.180 | O–C 1.13 | O–O 3.34, C–O 3.37 | 2.85 | 0.01 | yes |
| whole | whole | −489.9940 | −473.8175 | −0.137 | O–C 1.13 | C–O 2.99, O–O 3.15 | 2.93 | 0.01 | yes |

#### NH₃

| Started | Ended | Energy (eV) | E_slab (eV) | Adsorption energy (eV) | Its bonds (Å) | Closest contacts (Å) | Height (Å) | Face's largest move (Å) | Counts |
| --- | --- | --- | --- | --- | --- | --- | --- | --- | --- |
| whole | whole | −496.4808 | −473.8175 | −1.887 | N–H 1.01, N–H 1.01, N–H 1.02 | H–O 1.84, N–Ru 2.11 | 1.17 | 0.08 | yes |
| whole | whole | −496.4273 | −473.8175 | −1.833 | N–H 1.01, N–H 1.01, N–H 1.02 | N–Ru 2.12, H–O 2.38 | 1.18 | 0.08 | yes |
| whole | whole | −496.4048 | −473.8175 | −1.810 | N–H 1.01, N–H 1.01, N–H 1.02 | H–O 1.91, N–Ru 2.10 | 1.25 | 0.06 | yes |
| whole | whole | −496.4042 | −473.8175 | −1.810 | N–H 1.01, N–H 1.01, N–H 1.02 | H–O 1.95, N–Ru 2.10 | 1.26 | 0.06 | yes |
| whole | whole | −496.1383 | −473.8175 | −1.544 | N–H 1.01, N–H 1.02, N–H 1.02 | N–Cr 2.13, H–O 2.37 | 1.43 | 0.02 | yes |
| whole | whole | −496.1378 | −473.8175 | −1.543 | N–H 1.02, N–H 1.02, N–H 1.02 | N–Cr 2.13, H–O 2.40 | 1.42 | 0.03 | yes |
| whole | whole | −496.1360 | −473.8175 | −1.542 | N–H 1.02, N–H 1.02, N–H 1.02 | N–Cr 2.13, H–O 2.40 | 1.43 | 0.03 | yes |
| whole | whole | −496.1113 | −473.8175 | −1.517 | N–H 1.01, N–H 1.02, N–H 1.02 | N–Cr 2.14, H–O 2.44 | 1.44 | 0.02 | yes |
| whole | whole | −496.0732 | −473.8175 | −1.479 | N–H 1.01, N–H 1.02, N–H 1.02 | N–Ga 2.08, H–O 2.44 | 1.48 | 0.15 | yes |
| whole | whole | −496.0729 | −473.8175 | −1.479 | N–H 1.01, N–H 1.01, N–H 1.02 | N–Ga 2.08, H–O 2.38 | 1.47 | 0.15 | yes |
| whole | whole | −496.0684 | −473.8175 | −1.474 | N–H 1.01, N–H 1.02, N–H 1.02 | N–Ga 2.08, H–Ga 2.51 | 1.45 | 0.15 | yes |
| whole | whole | −495.7172 | −473.8175 | −1.123 | N–H 1.01, N–H 1.01, N–H 1.01 | N–Ru 2.24, H–O 2.40 | 1.20 | 0.05 | yes |
| whole | whole | −495.1880 | −473.8175 | −0.594 | N–H 1.02, N–H 1.02, N–H 1.02 | H–O 2.23, N–O 2.77 | 2.09 | 0.09 | yes, though still falling |
| whole | whole | −494.9016 | −473.8175 | −0.307 | N–H 1.01, N–H 1.01, N–H 1.02 | H–O 2.05, N–O 3.02 | 2.29 | 0.02 | yes |

For the most strongly bound try, CO, E = −491.9105 − (−473.8175) − (−16.0395) = −2.054 eV. The whole search took 11 minutes on a machine with 60 CPU cores.

### The check in DFT

These lowest tries are run as they are in r²SCAN+rVV10+U, with a dipole correction, a 600 eV cutoff and a 3×2×1 mesh. Forces remain, since DFT relaxes nothing here and the held atoms never moved. Some spins start up and the others down, as in the lowest order that fits the crystal's cell. No other order or filling of the orbitals was tried in the slabs. U is 2.3 eV on Cr and 1.2 eV on Ru, as calculated for polymorph F2. The crystal's cell and atoms were relaxed without U, and are kept. For the clean slab VASP printed:

```
       N       E                     dE             d eps       ncg     rms          rms(c)
DAV:   1    -0.717698471108E+03   -0.71770E+03   -0.15032E+01  9105   0.263E+01    0.738E+00
DAV:   2    -0.717351086767E+03    0.34738E+00   -0.43481E+00  9510   0.160E+01    0.517E+00
DAV:   3    -0.717205477113E+03    0.14561E+00   -0.68412E-01  9720   0.563E+00    0.414E+00
DAV:   4    -0.717214266024E+03   -0.87889E-02   -0.22094E-01  9975   0.246E+00    0.394E+00
DAV:   5    -0.717228364644E+03   -0.14099E-01   -0.50888E-02 10200   0.925E-01    0.376E+00
DAV:   6    -0.717247563595E+03   -0.19199E-01   -0.55634E-02  9360   0.104E+00    0.219E+00
DAV:   7    -0.717256416174E+03   -0.88526E-02   -0.90909E-02  9585   0.136E+00    0.432E-01
DAV:   8    -0.717258553977E+03   -0.21378E-02   -0.23339E-02  9735   0.634E-01    0.558E-01
DAV:   9    -0.717260001201E+03   -0.14472E-02   -0.81222E-03 10275   0.281E-01    0.734E-01
DAV:  10    -0.717259578346E+03    0.42285E-03   -0.34337E-03  9360   0.198E-01    0.107E+00
DAV:  11    -0.717262371938E+03   -0.27936E-02   -0.15255E-02  8970   0.263E-01    0.719E-01
DAV:  12    -0.717264131774E+03   -0.17598E-02   -0.75797E-03  9900   0.179E-01    0.599E-01
DAV:  13    -0.717263958755E+03    0.17302E-03   -0.75093E-04  7590   0.107E-01    0.663E-01
DAV:  14    -0.717262510842E+03    0.14479E-02   -0.43786E-03  7980   0.123E-01    0.788E-01
DAV:  15    -0.717261488901E+03    0.10219E-02   -0.20628E-03  8340   0.903E-02    0.847E-01
DAV:  16    -0.717260300515E+03    0.11884E-02   -0.23279E-03  6765   0.834E-02    0.775E-01
DAV:  17    -0.717255126410E+03    0.51741E-02   -0.56098E-02  8955   0.349E-01    0.600E-01
DAV:  18    -0.717255130920E+03   -0.45104E-05   -0.29500E-03  8385   0.196E-01    0.615E-01
DAV:  19    -0.717255336274E+03   -0.20535E-03   -0.24663E-04  5460   0.548E-02    0.643E-01
DAV:  20    -0.717256940140E+03   -0.16039E-02   -0.43197E-03  8085   0.115E-01    0.692E-01
DAV:  21    -0.717258945395E+03   -0.20053E-02   -0.61644E-03  8970   0.152E-01    0.674E-01
DAV:  22    -0.717260410742E+03   -0.14653E-02   -0.70586E-03  9225   0.169E-01    0.553E-01
DAV:  23    -0.717263490054E+03   -0.30793E-02   -0.20479E-02  9300   0.266E-01    0.227E-01
DAV:  24    -0.717262353706E+03    0.11363E-02   -0.47194E-03  9135   0.180E-01    0.127E-01
DAV:  25    -0.717261926845E+03    0.42686E-03   -0.66306E-03  8850   0.129E-01    0.138E-01
DAV:  26    -0.717261570199E+03    0.35665E-03   -0.62057E-03  9135   0.120E-01    0.208E-01
DAV:  27    -0.717261508913E+03    0.61286E-04   -0.36035E-04  6420   0.728E-02    0.203E-01
DAV:  28    -0.717260975997E+03    0.53292E-03   -0.24274E-03  6150   0.809E-02    0.185E-01
DAV:  29    -0.717260406330E+03    0.56967E-03   -0.13065E-02  8790   0.156E-01    0.173E-01
DAV:  30    -0.717260698236E+03   -0.29191E-03   -0.80121E-04  7815   0.913E-02    0.151E-01
DAV:  31    -0.717260703521E+03   -0.52848E-05   -0.43114E-04  5355   0.433E-02
   1 F= -.71726070E+03 E0= -.71726068E+03  d E =-.429791E-04  mag=     8.0008

  FREE ENERGIE OF THE ION-ELECTRON SYSTEM (eV)
  ---------------------------------------------------
  free  energy   TOTEN  =      -717.26070352 eV

  energy  without entropy=     -717.26066054  energy(sigma->0) =     -717.26068203

 dipolmoment           0.000000      0.000000     -0.341411 electrons x Angstroem
```

With CO:

```
       N       E                     dE             d eps       ncg     rms          rms(c)
DAV:   1    -0.736450177788E+03   -0.73645E+03   -0.16589E+01  9600   0.342E+01    0.133E+01
DAV:   2    -0.734816940263E+03    0.16332E+01   -0.14861E+01 10140   0.224E+01    0.663E+00
DAV:   3    -0.734949380654E+03   -0.13244E+00   -0.76599E-01 10245   0.689E+00    0.522E+00
DAV:   4    -0.734961723530E+03   -0.12343E-01   -0.17566E-01 10350   0.249E+00    0.450E+00
DAV:   5    -0.735006032300E+03   -0.44309E-01   -0.87603E-02 10365   0.170E+00    0.407E+00
DAV:   6    -0.735058601472E+03   -0.52569E-01   -0.10259E-01 10035   0.136E+00    0.291E+00
DAV:   7    -0.735088836028E+03   -0.30235E-01   -0.21609E-01  9960   0.197E+00    0.896E-01
DAV:   8    -0.735093735040E+03   -0.48990E-02   -0.62438E-02 10455   0.112E+00    0.722E-01
DAV:   9    -0.735097117159E+03   -0.33821E-02   -0.16889E-02 10395   0.444E-01    0.724E-01
DAV:  10    -0.735098520728E+03   -0.14036E-02   -0.55736E-03 10890   0.245E-01    0.750E-01
DAV:  11    -0.735098010309E+03    0.51042E-03   -0.21326E-03  9615   0.171E-01    0.104E+00
DAV:  12    -0.735102349517E+03   -0.43392E-02   -0.16941E-02  9345   0.431E-01    0.351E-01
DAV:  13    -0.735103302012E+03   -0.95250E-03   -0.65733E-03 10515   0.258E-01    0.199E-01
DAV:  14    -0.735103793766E+03   -0.49175E-03   -0.18002E-03 10005   0.138E-01    0.193E-01
DAV:  15    -0.735104597489E+03   -0.80372E-03   -0.28428E-03  7485   0.199E-01    0.914E-02
DAV:  16    -0.735105042504E+03   -0.44501E-03   -0.12590E-03  9930   0.110E-01    0.112E-01
DAV:  17    -0.735105397198E+03   -0.35469E-03   -0.45977E-04  5925   0.622E-02    0.109E-01
DAV:  18    -0.735106232992E+03   -0.83579E-03   -0.27565E-03  8670   0.107E-01    0.835E-02
DAV:  19    -0.735106285804E+03   -0.52812E-04   -0.28724E-04  7020   0.629E-02
   1 F= -.73510629E+03 E0= -.73510391E+03  d E =-.475426E-02  mag=     6.5425

  FREE ENERGIE OF THE ION-ELECTRON SYSTEM (eV)
  ---------------------------------------------------
  free  energy   TOTEN  =      -735.10628580 eV

  energy  without entropy=     -735.10153154  energy(sigma->0) =     -735.10390867

 dipolmoment           0.000000      0.000000     -0.040425 electrons x Angstroem

 POSITION                                       TOTAL-FORCE (eV/Angst)
 -----------------------------------------------------------------------------------
      3.30538      6.20685     17.35576         0.091770     -0.070823     -0.239419
     -0.26750      1.57784      7.30791        -0.088660      0.061861      0.307572
      0.46207      3.92558      7.57149         0.064385     -0.369791     -0.207436
      3.87436      1.01208      7.59231         0.074709      0.002099     -0.114807
      4.81905      4.22083      7.24328        -0.213735     -0.500940      0.295189
     -0.54594      6.77262      7.76435        -0.291675     -0.130461     -0.279964
     -2.61774      7.96979      8.54089         0.097813      0.015194      0.243304
      2.89258      5.04434      8.64317         0.304605     -0.116220      0.065656
      1.82977      2.15822      8.65244         0.048725     -0.164170      0.041828
      1.77506      7.38670      8.81365         0.012351     -0.083879     -0.106502
      5.45734      0.82161      9.78746         0.486798     -0.112954     -0.512771
      4.12866      3.12546      9.93764         0.303158      0.079343     -0.336494
     -1.56698      6.17469      9.98455        -0.380694      0.154638     -0.039242
      2.89271      0.23481     10.11482         0.037844      0.115430      0.067746
      1.98519      4.32808     11.00684        -0.065053      0.117685      0.023425
      0.74684      1.48695     11.06924         0.280582      0.054276      0.033630
      3.41545      7.19602     11.12192         0.041991     -0.011191     -0.195250
     -0.42250      4.28512     11.15843         0.229708      0.145784     -0.507809
      0.71643      6.48083     11.24592        -0.101318     -0.057466     -0.093885
      1.36420      8.70379     12.39789        -0.055386      0.161238      0.069934
      5.29125      2.21777     12.41742        -0.175144     -0.234142      0.588430
     -1.43661      8.08462     12.48834         0.376076      0.249761     -0.217510
      2.76477      2.30478     12.53654         0.039641     -0.016047      0.032719
      4.13061      5.10447     12.53587         0.342761     -0.238131     -0.067755
      2.03066      6.30125     13.53900         0.761702      0.540060      0.033395
      0.58545      3.32808     13.57082        -0.003167     -0.267264     -0.588946
      6.46373      0.45965     13.60584        -0.105874      0.155899      0.061955
     -0.60207      5.70793     13.79263        -0.433486     -0.117945      0.490017
      0.12927      7.85217     14.77939         0.549835      0.456079      0.253036
      1.70052      1.40636     14.93009         0.217653      0.116935      0.186650
      3.10390      4.50402     14.93902         0.445269      0.415454      0.340317
     -2.43238      7.27793     15.18382         0.676769      0.270622     -0.499735
     -0.28649      2.60940     15.93370         0.173392     -0.377241      0.037814
      2.46230      8.50980     16.06312         0.146036      0.476160     -0.047583
      1.13067      5.50856     15.94733        -1.589896     -0.773080      0.414484
      4.31581      2.58244     16.08902        -0.374560     -0.403623      0.337571
     -1.51825      4.77281     16.42665         0.075531     -0.915245     -0.978386
      3.56500      6.09231     18.46216         0.007293      0.018323      0.186741
      0.26188      2.60017      8.33907        -0.062517      0.567624     -0.008558
      0.65809      5.16152     10.43128         0.022946     -0.448817      0.858753
      4.91296      1.03406     13.37888         0.186925      0.248849     -1.047583
      5.43121      3.48291     15.52286         0.293400      1.335473      0.307616
      5.63428      0.14519      8.02615        -0.177651      0.250230      0.534260
      1.69737      8.04952     10.58370         0.247319     -0.058724     -0.836924
      0.29452      7.15830     13.02076         0.021883     -0.241656      1.046595
     -0.61662      6.29434     15.59107        -0.420231     -0.302838     -0.599250
      3.83770      2.87267      8.01987        -0.143523      0.274175      0.028273
      2.61587      2.15119     10.67441        -0.273581      0.354867     -0.316766
      1.22172      1.33806     12.99374         0.104933     -0.130801     -0.031207
      0.04894      0.48925     15.50361         0.155429      0.215250     -0.119000
      4.69369      5.88216      8.20030         0.406910     -0.071925      0.096068
      2.17968      0.04710      8.27004         0.339793      0.284610      0.403774
      1.01498      5.64552      8.33889         0.308204      0.720979      0.154468
      6.17458      2.49550     10.36041        -0.188008     -1.013513     -0.658112
      3.78665      5.20857     10.43089        -0.735512     -0.030903     -0.004311
     -1.87448      8.12732     10.45019        -0.591334     -0.005249      0.167853
      2.37507      4.30774     13.13371        -0.561028     -0.393108     -0.301852
      3.86987      7.11134     13.12298        -0.005577      0.255026     -0.023326
     -1.25157      3.99176     13.22869         0.443597      0.979823      1.026893
      3.87788      0.83776     15.26751        -0.563461     -0.734558      0.191923
      1.41198      3.56884     15.30878        -0.373627     -0.261905     -0.054306
      2.80064      6.42342     15.58089        -0.443039     -0.439136      0.106796
 -----------------------------------------------------------------------------------
    total drift:                                0.006148      0.026119     -0.034694
```

For CO alone:

```
  FREE ENERGIE OF THE ION-ELECTRON SYSTEM (eV)
  ---------------------------------------------------
  free  energy   TOTEN  =       -16.20059487 eV

  energy  without entropy=      -16.20059487  energy(sigma->0) =      -16.20059487
```

So E = −735.1039 − (−717.2607) − (−16.2006) = −1.643 eV, against PET-MAD's −2.054. The largest force on the molecule's atoms is 0.27 eV/Å.

With H₂O:

```
       N       E                     dE             d eps       ncg     rms          rms(c)
DAV:   1    -0.734377286951E+03   -0.73438E+03   -0.14975E+01  9600   0.255E+01    0.631E+00
DAV:   2    -0.733915769996E+03    0.46152E+00   -0.18302E+00 10500   0.134E+01    0.419E+00
DAV:   3    -0.733892815921E+03    0.22954E-01   -0.56530E-01 10440   0.576E+00    0.376E+00
DAV:   4    -0.733911676192E+03   -0.18860E-01   -0.10266E-01 10875   0.137E+00    0.358E+00
DAV:   5    -0.733919575349E+03   -0.78992E-02   -0.38138E-02 10380   0.937E-01    0.297E+00
DAV:   6    -0.733932273535E+03   -0.12698E-01   -0.94327E-02  9660   0.144E+00    0.673E-01
DAV:   7    -0.733935255109E+03   -0.29816E-02   -0.33612E-02 10395   0.793E-01    0.672E-01
DAV:   8    -0.733936344067E+03   -0.10890E-02   -0.87044E-03 10545   0.281E-01    0.923E-01
DAV:   9    -0.733935996380E+03    0.34769E-03   -0.39695E-03  9870   0.228E-01    0.139E+00
DAV:  10    -0.733938285632E+03   -0.22893E-02   -0.13045E-02  9615   0.306E-01    0.906E-01
DAV:  11    -0.733939989740E+03   -0.17041E-02   -0.91457E-03 10485   0.206E-01    0.580E-01
DAV:  12    -0.733940228176E+03   -0.23844E-03   -0.13106E-03  9705   0.111E-01    0.580E-01
DAV:  13    -0.733941616676E+03   -0.13885E-02   -0.52331E-03  9015   0.142E-01    0.325E-01
DAV:  14    -0.733943975822E+03   -0.23591E-02   -0.15518E-02 10125   0.235E-01    0.228E-01
DAV:  15    -0.733944195065E+03   -0.21924E-03   -0.18981E-03  9645   0.124E-01    0.216E-01
DAV:  16    -0.733944790087E+03   -0.59502E-03   -0.98819E-04  6630   0.673E-02    0.225E-01
DAV:  17    -0.733947792878E+03   -0.30028E-02   -0.13655E-02  8970   0.206E-01    0.147E-01
DAV:  18    -0.733946926571E+03    0.86631E-03   -0.12995E-03  8145   0.121E-01    0.122E-01
DAV:  19    -0.733946500306E+03    0.42626E-03   -0.26419E-04  5640   0.484E-02    0.154E-01
DAV:  20    -0.733944486232E+03    0.20141E-02   -0.45270E-03  8550   0.123E-01    0.272E-01
DAV:  21    -0.733943157747E+03    0.13285E-02   -0.30559E-03  8850   0.965E-02    0.340E-01
DAV:  22    -0.733944370964E+03   -0.12132E-02   -0.16116E-03  6960   0.987E-02    0.339E-01
DAV:  23    -0.733943506491E+03    0.86447E-03   -0.68513E-04  5610   0.671E-02    0.342E-01
DAV:  24    -0.733943524830E+03   -0.18339E-04   -0.51838E-05  4800   0.369E-02
   1 F= -.73394352E+03 E0= -.73394352E+03  d E =-.659930E-05  mag=     7.9997

  FREE ENERGIE OF THE ION-ELECTRON SYSTEM (eV)
  ---------------------------------------------------
  free  energy   TOTEN  =      -733.94352483 eV

  energy  without entropy=     -733.94351823  energy(sigma->0) =     -733.94352153

 dipolmoment           0.000000      0.000000     -0.530169 electrons x Angstroem

 POSITION                                       TOTAL-FORCE (eV/Angst)
 -----------------------------------------------------------------------------------
      2.21070      4.11301     17.77472        -0.036512      0.155686     -0.020005
      3.19284      3.09967     17.00870        -0.069635      0.061261      0.039727
     -0.26750      1.57784      7.30791        -0.102628      0.074503      0.366465
      0.46207      3.92558      7.57149         0.018918     -0.462961     -0.157038
      3.87436      1.01208      7.59231         0.091416     -0.007972     -0.095757
      4.81905      4.22083      7.24328        -0.197941     -0.658791      0.236772
     -0.54594      6.77262      7.76435        -0.156194     -0.210921     -0.359857
     -2.61774      7.96979      8.54089         0.099505      0.050902      0.260148
      2.89258      5.04434      8.64317         0.352875     -0.216369      0.048408
      1.82977      2.15822      8.65244         0.010339     -0.146252      0.132425
      1.77506      7.38670      8.81365         0.034726      0.027547      0.035875
      5.45734      0.82161      9.78746         0.492067     -0.101174     -0.442883
      4.12866      3.12546      9.93764         0.315721      0.071673     -0.214432
     -1.56698      6.17469      9.98455        -0.342498      0.235909     -0.024070
      2.89271      0.23481     10.11482         0.083290      0.136991      0.154500
      1.98519      4.32808     11.00684        -0.070602      0.033553      0.107245
      0.74684      1.48695     11.06924         0.287849      0.102384      0.142530
      3.41545      7.19602     11.12192        -0.008467     -0.052054      0.282784
     -0.42250      4.28512     11.15843         0.161789      0.136763     -0.280418
      0.71643      6.48083     11.24592        -0.051124      0.059442      0.291169
      1.36420      8.70379     12.39789        -0.022088      0.191822      0.366709
      5.29125      2.21777     12.41742        -0.201788     -0.245848      0.747416
     -1.43661      8.08462     12.48834         0.261146      0.100070      0.116179
      2.76185      2.30480     12.53817         0.089469     -0.041356      0.189248
      4.13061      5.10447     12.53587         0.231902     -0.188849      0.168233
      2.03066      6.30125     13.53900         0.400306      0.172210      0.028784
      0.58545      3.32808     13.57082        -0.005886     -0.252097     -0.481180
      6.46531      0.46892     13.61423        -0.159517      0.087276      0.067869
     -0.60207      5.70793     13.79263        -0.277645     -0.062883      0.560302
      0.12927      7.85217     14.77939         0.549777      0.597423      0.227164
      1.69714      1.40188     14.93488         0.304792      0.105831      0.105949
      3.09666      4.49628     14.90404         0.586087      0.114985      0.412546
     -2.43238      7.27793     15.18382         0.166847      0.051818      0.228691
     -0.31191      2.57844     15.91782         0.179465     -0.291303      0.150858
      2.46230      8.50980     16.06312         0.157869      0.144802     -0.265786
      1.13067      5.50856     15.94733        -0.110555      0.270336      0.199689
      4.31581      2.58244     16.08902         0.102213     -0.020621      0.406603
     -1.51825      4.77281     16.42665        -0.105657     -1.094056     -0.853983
      2.23859      3.28867     17.27823        -0.136094     -0.102920      0.000464
      0.26188      2.60017      8.33907         0.016780      0.630894     -0.175755
      0.65809      5.16152     10.43128        -0.010306     -0.519921      0.456338
      4.91296      1.03406     13.37888         0.213671      0.340147     -1.323502
      5.44188      3.49203     15.49803         0.253770      1.285979      0.290210
      5.63428      0.14519      8.02615        -0.161696      0.197016      0.475568
      1.69737      8.04952     10.58370         0.258127     -0.046590     -1.176387
      0.29452      7.15830     13.02076        -0.474778      0.061803      0.641481
     -0.61662      6.29434     15.59107        -0.258957     -0.283073     -0.657698
      3.83770      2.87267      8.01987        -0.146937      0.398386     -0.128072
      2.61587      2.15119     10.67441        -0.256338      0.312100     -0.614503
      1.19544      1.37272     12.99143         0.146481     -0.224064     -0.207681
      0.03297      0.52607     15.51091         0.158059      0.121329     -0.126763
      4.69369      5.88216      8.20030         0.202403      0.068979      0.257516
      2.17968      0.04710      8.27004         0.303359      0.221909      0.356733
      1.01498      5.64552      8.33889         0.289031      0.762496      0.269920
      6.17458      2.49550     10.36041        -0.249370     -1.001343     -0.798238
      3.78665      5.20857     10.43089        -0.668077     -0.071245     -0.125845
     -1.87448      8.12732     10.45019        -0.566658     -0.081787      0.034990
      2.35934      4.28312     13.12097        -0.610814     -0.413732     -0.503894
      3.88328      7.11539     13.14942        -0.094172      0.118500     -0.020690
     -1.25157      3.99176     13.22869         0.332572      0.922677      0.747888
      3.87788      0.83776     15.26751        -0.954532     -1.158779      0.169809
      1.42827      3.51669     15.34694        -0.048578     -0.126028     -0.154299
      2.76863      6.45772     15.35918        -0.596576     -0.342417     -0.566470
 -----------------------------------------------------------------------------------
    total drift:                               -0.002668     -0.006514     -0.021694
```

For H₂O alone:

```
  FREE ENERGIE OF THE ION-ELECTRON SYSTEM (eV)
  ---------------------------------------------------
  free  energy   TOTEN  =       -15.06444121 eV

  energy  without entropy=      -15.06444121  energy(sigma->0) =      -15.06444121
```

So E = −733.9435 − (−717.2607) − (−15.0644) = −1.618 eV, against PET-MAD's −1.577. The largest force on the molecule's atoms is 0.17 eV/Å.

With H₂O, split:

```
       N       E                     dE             d eps       ncg     rms          rms(c)
DAV:   1    -0.743526909405E+03   -0.74353E+03   -0.59609E+01  9825   0.399E+01    0.336E+01
DAV:   2    -0.779509320599E+03   -0.35982E+02   -0.20594E+02  9240   0.688E+01    0.615E+01
DAV:   3    -0.732104704601E+03    0.47405E+02   -0.12893E+02  9810   0.774E+01    0.173E+01
DAV:   4    -0.731553216240E+03    0.55149E+00   -0.17611E+01 10020   0.140E+01    0.110E+01
DAV:   5    -0.732288574265E+03   -0.73536E+00   -0.10346E+00 10440   0.542E+00    0.867E+00
DAV:   6    -0.732544551352E+03   -0.25598E+00   -0.22451E-01 10455   0.251E+00    0.740E+00
DAV:   7    -0.732658561149E+03   -0.11401E+00   -0.86047E-02 10485   0.136E+00    0.687E+00
DAV:   8    -0.732668745716E+03   -0.10185E-01   -0.20599E-02 10440   0.634E-01    0.664E+00
DAV:   9    -0.732674330818E+03   -0.55851E-02   -0.25128E-02 10350   0.679E-01    0.633E+00
DAV:  10    -0.732838063657E+03   -0.16373E+00   -0.76896E-01  9330   0.499E+00    0.252E+00
DAV:  11    -0.732898587213E+03   -0.60524E-01   -0.32870E-01 10305   0.248E+00    0.265E+00
DAV:  12    -0.732867004564E+03    0.31583E-01   -0.46908E-02 10185   0.910E-01    0.243E+00
DAV:  13    -0.732871430719E+03   -0.44262E-02   -0.16153E-02 10680   0.465E-01    0.270E+00
DAV:  14    -0.732864201550E+03    0.72292E-02   -0.11574E-02  9990   0.244E-01    0.229E+00
DAV:  15    -0.732888593033E+03   -0.24391E-01   -0.52225E-02  9285   0.101E+00    0.200E+00
DAV:  16    -0.732912451571E+03   -0.23859E-01   -0.48981E-02 10215   0.110E+00    0.157E+00
DAV:  17    -0.732908504212E+03    0.39474E-02   -0.27615E-02  9945   0.601E-01    0.961E-01
DAV:  18    -0.732912980593E+03   -0.44764E-02   -0.73817E-03 10230   0.478E-01    0.694E-01
DAV:  19    -0.732916530663E+03   -0.35501E-02   -0.11404E-02  9855   0.612E-01    0.411E-01
DAV:  20    -0.732919723719E+03   -0.31931E-02   -0.11085E-02 10305   0.487E-01    0.292E-01
DAV:  21    -0.732921846402E+03   -0.21227E-02   -0.69680E-03 10395   0.259E-01    0.284E-01
DAV:  22    -0.732923968204E+03   -0.21218E-02   -0.66174E-03  9495   0.210E-01    0.225E-01
DAV:  23    -0.732925081217E+03   -0.11130E-02   -0.47738E-03  9960   0.328E-01    0.189E-01
DAV:  24    -0.732926475728E+03   -0.13945E-02   -0.56054E-03  8850   0.176E-01    0.136E-01
DAV:  25    -0.732926777338E+03   -0.30161E-03   -0.11016E-03  8925   0.139E-01    0.126E-01
DAV:  26    -0.732927610125E+03   -0.83279E-03   -0.29383E-03  7905   0.162E-01    0.923E-02
DAV:  27    -0.732927986179E+03   -0.37605E-03   -0.17231E-03  9240   0.998E-02    0.848E-02
DAV:  28    -0.732928136567E+03   -0.15039E-03   -0.67061E-04  6480   0.710E-02    0.607E-02
DAV:  29    -0.732928364915E+03   -0.22835E-03   -0.12091E-03  8205   0.889E-02    0.636E-02
DAV:  30    -0.732928467268E+03   -0.10235E-03   -0.25830E-04  5955   0.695E-02    0.503E-02
DAV:  31    -0.732928602481E+03   -0.13521E-03   -0.30710E-04  5805   0.595E-02    0.377E-02
DAV:  32    -0.732928823604E+03   -0.22112E-03   -0.72873E-04  6705   0.808E-02    0.314E-02
DAV:  33    -0.732928888252E+03   -0.64649E-04   -0.19307E-04  5235   0.651E-02    0.292E-02
DAV:  34    -0.732928953308E+03   -0.65056E-04   -0.13574E-04  4170   0.558E-02    0.268E-02
DAV:  35    -0.732929164692E+03   -0.21138E-03   -0.88908E-04  7665   0.750E-02    0.348E-02
DAV:  36    -0.732929074549E+03    0.90143E-04   -0.11497E-04  4440   0.575E-02    0.320E-02
DAV:  37    -0.732928974084E+03    0.10046E-03   -0.25373E-04  5415   0.470E-02    0.312E-02
DAV:  38    -0.732928874113E+03    0.99972E-04   -0.16441E-04  4755   0.429E-02    0.336E-02
DAV:  39    -0.732928791185E+03    0.82928E-04   -0.14671E-04  4650   0.425E-02    0.359E-02
DAV:  40    -0.732928959264E+03   -0.16808E-03   -0.45064E-04  4740   0.648E-02    0.327E-02
DAV:  41    -0.732928975366E+03   -0.16102E-04   -0.41750E-05  4155   0.233E-02
   1 F= -.73292898E+03 E0= -.73292519E+03  d E =-.757002E-02  mag=     7.5251

  FREE ENERGIE OF THE ION-ELECTRON SYSTEM (eV)
  ---------------------------------------------------
  free  energy   TOTEN  =      -732.92897537 eV

  energy  without entropy=     -732.92140535  energy(sigma->0) =     -732.92519036

 dipolmoment           0.000000      0.000000      0.287746 electrons x Angstroem

 POSITION                                       TOTAL-FORCE (eV/Angst)
 -----------------------------------------------------------------------------------
      1.20873      0.43468     18.08830         0.043374      0.007238      0.095133
      2.04612      3.30540     16.85448         0.181445     -0.072521      0.156436
     -0.26750      1.57784      7.30791        -0.069096      0.041986      0.218937
      0.46207      3.92558      7.57149         0.122137     -0.248970     -0.289451
      3.87436      1.01208      7.59231         0.085984      0.038430     -0.154869
      4.81905      4.22083      7.24328        -0.279076     -0.223184      0.411611
     -0.54594      6.77262      7.76435        -0.483589     -0.119257     -0.193542
     -2.61774      7.96979      8.54089         0.056780     -0.068474      0.165836
      2.89258      5.04434      8.64317         0.246824     -0.008805      0.075691
      1.82977      2.15822      8.65244         0.122956     -0.168717     -0.103676
      1.77506      7.38670      8.81365        -0.014499     -0.236399     -0.306357
      5.45734      0.82161      9.78746         0.465444     -0.133580     -0.603103
      4.12866      3.12546      9.93764         0.263100      0.126151     -0.513041
     -1.56698      6.17469      9.98455        -0.431280      0.018492     -0.055238
      2.89271      0.23481     10.11482         0.014833      0.088223      0.008779
      1.98519      4.32808     11.00684        -0.008730      0.218813     -0.189406
      0.74684      1.48695     11.06924         0.206465      0.008434     -0.042783
      3.41545      7.19602     11.12192         0.243529      0.073679     -0.008488
     -0.42250      4.28512     11.15843         0.303490      0.209317     -0.765755
      0.71643      6.48083     11.24592        -0.014297     -0.155162     -0.275641
      1.36420      8.70379     12.39789        -0.237733     -0.131901     -0.440351
      5.29125      2.21777     12.41742        -0.217376      0.100593      0.189902
     -1.43661      8.08462     12.48834         0.141966      0.166945     -0.269555
      2.74626      2.31156     12.52846         0.037311      0.018132     -0.040466
      4.13061      5.10447     12.53587         0.161458     -0.266924     -0.202577
      2.03066      6.30125     13.53900         0.595430      0.131000      0.197715
      0.58545      3.32808     13.57082        -0.318606     -0.135929     -1.086635
      6.45083      0.46964     13.61765         0.203069      0.023344     -0.039894
     -0.60207      5.70793     13.79263        -0.233428     -0.204037      0.450014
      0.12927      7.85217     14.77939         0.416849      0.192346     -0.310430
      1.77777      1.47427     14.90887         0.078504      0.301098      0.051343
      3.11240      4.53442     14.93233         0.636354      0.135447      0.251354
     -2.43238      7.27793     15.18382        -0.107007     -0.223126     -0.858317
     -0.26789      2.59985     15.98591         0.355340     -0.208235      0.037595
      2.46230      8.50980     16.06312         0.493704      0.113239     -0.677858
      1.13067      5.50856     15.94733         0.112159     -0.100526      0.001535
      4.31581      2.58244     16.08902         0.190954     -0.334782      0.032182
     -1.51825      4.77281     16.42665         0.139582     -0.917245     -1.065362
     -1.62115      8.69863     17.25266         0.013373      0.038401      0.017231
      0.26188      2.60017      8.33907        -0.155893      0.480177      0.233856
      0.65809      5.16152     10.43128         0.068362     -0.583942      1.237337
      4.91296      1.03406     13.37888         0.968077     -0.076291     -0.042902
      5.46697      3.45889     15.55646        -0.149283      1.320538      0.393360
      5.63428      0.14519      8.02615        -0.209498      0.345731      0.613749
      1.69737      8.04952     10.58370         0.294331      0.030486     -0.430181
      0.29452      7.15830     13.02076        -0.573473      0.287547      1.315465
     -0.61662      6.29434     15.59107        -0.874984      0.209418      0.235434
      3.83770      2.87267      8.01987        -0.147175      0.055292      0.267025
      2.61587      2.15119     10.67441        -0.453237      0.240252      0.080383
      1.15703      1.39617     13.06297         0.042279     -0.413581      0.059030
      0.23340      0.49417     15.88392        -0.163111     -0.084438     -0.083910
      4.69369      5.88216      8.20030         0.789484     -0.221093     -0.195281
      2.17968      0.04710      8.27004         0.345958      0.417957      0.441508
      1.01498      5.64552      8.33889         0.289438      0.711691      0.023778
      6.17458      2.49550     10.36041        -0.041696     -1.099999     -0.480262
      3.78665      5.20857     10.43089        -0.754914      0.113581      0.509850
     -1.87448      8.12732     10.45019        -0.681041      0.133261      0.591836
      2.36354      4.26341     13.15067        -0.800396     -0.190542     -0.325228
      3.88537      7.14103     13.18499        -0.251829      0.078555      0.240791
     -1.25157      3.99176     13.22869         0.617856      0.787412      1.339606
      3.87788      0.83776     15.26751        -0.802508     -0.503070      0.726863
      1.46355      3.56429     15.39719        -0.514724      0.130627     -0.255797
      2.77023      6.50653     15.36798        -0.359719     -0.263099     -0.364808
 -----------------------------------------------------------------------------------
    total drift:                                0.014563      0.032916      0.014915
```

So E = −732.9252 − (−717.2607) − (−15.0644) = −0.600 eV, against PET-MAD's −0.846. The largest force on the molecule's atoms is 0.25 eV/Å.

### Result

| Molecule | PET-MAD (eV) | DFT at that geometry, where checked (eV) | Closest contacts (Å) |
| --- | --- | --- | --- |
| CO | −2.05 | −1.64 | C–Ru 1.86, O–Ru 3.00 |
| NH₃ | −1.89 |  | H–O 1.84, N–Ru 2.11 |
| H₂O | −1.58 | −1.62 | H–O 1.54, O–Ru 2.11 |
| CO₂ | −0.94 |  | O–Cr 2.22, C–O 2.91 |
| H₂O, split | −0.85 | −0.60 | H–Ru 1.59, O–Ga 1.83 |

DFT differs from PET-MAD by +0.41, −0.04 and +0.25 eV. The largest in size, 0.41 eV, is taken as PET-MAD's error bar for the molecules that were checked.

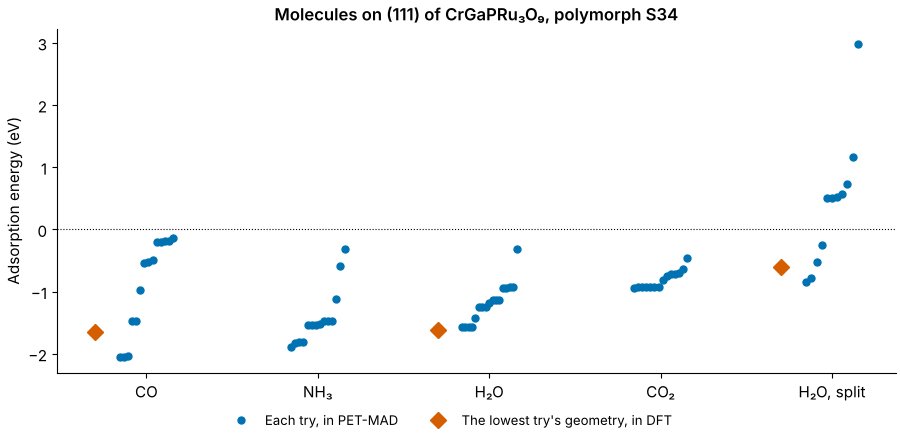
The adsorption energy at the end of each try that counts. Below zero the molecule is bound.

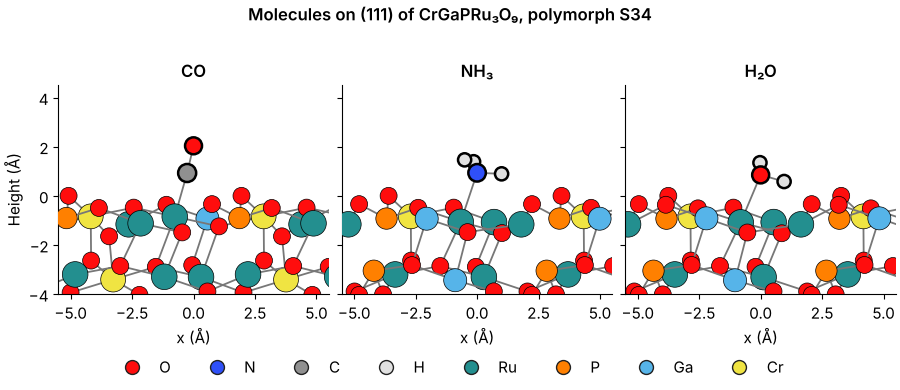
The geometries of the most strongly bound molecules in PET-MAD, seen along y, with a slice of the slab 7.2 Å deep. The molecule's atoms have heavy outlines and are drawn in front, and heights are from the face's outermost atom, which can lie outside the slice.

### Limits

These are static energies at 0 K for one molecule in each cell, with no zero-point energy or entropy. No barrier to splitting was calculated, and a search from random starts can miss the lowest site. Molecules with a spin, such as O₂, were left out, as PET-MAD has none. CO₂ was only started straight, and its lowest try stayed nearly so. Bent and bonded to the face, it might bind far more strongly.
